# Simulated properties of ScTl8FeBr12Cl2, polymorph F2 (part 3 of 4)

The nominal charges in ScTl8FeBr12Cl2 are Sc +3, Tl +1, Fe +3, Br -1 and Cl -1. A structure search gave the polymorphs and their orderings their names. “The learned potential” is the interatomic potential of that search. PET-MAD and PET-OMat are open learned potentials, and are named wherever they're used. Our DFT code, like VASP, is a plane-wave DFT code. These logs supplement a report on the compound, whose other calculations supply the inputs that aren't derived here.

## Molecular dynamics of ScTl8FeBr12Cl2, polymorph F2

Classical molecular dynamics in a learned interatomic potential, by velocity Verlet with stochastic rescaling of the velocities and of the cell, which sample the constant-temperature, constant-pressure ensemble. It asks whether the structure survives heat, where it melts, and how its atoms move. The nuclei are classical, which overstates the heat capacity and the expansion of light or stiffly bound atoms near room temperature, and understates their motion. The potential has no explicit electrons or spins. The runs last tens of picoseconds in small boxes, so surviving them shows that nothing happens quickly, and says nothing of slow decomposition.

Polymorph F2 has several orderings. Those run were F2-121 (51%) and F2-1 (39%), with the shares that they stand for at 300 K, by which the averages are weighted. No run is long enough for the orderings to come to equilibrium, so each keeps the one that it began with unless atoms are seen to move.

### Ordering F2-121

#### The box

Relaxed again in the learned potential, the cell has 48 atoms, with a = 9.205, b = 11.952 and c = 14.371 Å, α = 70.8°, β = 90.0° and γ = 89.9°. Its volume is 31.103 Å³ per atom, 1.3% less than in r²SCAN+rVV10. This is the smallest cell with its shortest edges, and all directions below refer to it.

| Atom | Element | x | y | z |
| --- | --- | --- | --- | --- |
| 1 | Cl | 0.5664 | 0.8966 | 0.8800 |
| 2 | Cl | 0.2494 | 0.9106 | 0.0087 |
| 3 | Cl | 0.5642 | 0.0948 | 0.6172 |
| 4 | Cl | 0.0652 | 0.3940 | 0.3823 |
| 5 | Sc | 0.4971 | 0.9958 | 0.9969 |
| 6 | Sc | 0.0022 | 0.4981 | 0.4968 |
| 7 | Fe | 0.0000 | 0.5003 | 0.9996 |
| 8 | Fe | 0.5012 | 0.0018 | 0.5024 |
| 9 | Br | 0.0681 | 0.5994 | 0.1237 |
| 10 | Br | 0.4319 | 0.1068 | 0.1223 |
| 11 | Br | 0.9332 | 0.4002 | 0.8775 |
| 12 | Br | 0.0905 | 0.3121 | 0.6444 |
| 13 | Br | 0.9141 | 0.3165 | 0.1381 |
| 14 | Br | 0.7425 | 0.5908 | 0.9924 |
| 15 | Br | 0.7619 | 0.0912 | 0.9885 |
| 16 | Br | 0.2580 | 0.4112 | 0.0085 |
| 17 | Br | 0.9104 | 0.6864 | 0.3528 |
| 18 | Br | 0.0866 | 0.6840 | 0.8619 |
| 19 | Br | 0.0738 | 0.0012 | 0.2469 |
| 20 | Br | 0.9239 | 0.9990 | 0.7500 |
| 21 | Br | 0.9345 | 0.6082 | 0.6221 |
| 22 | Br | 0.5924 | 0.8112 | 0.1435 |
| 23 | Br | 0.4145 | 0.8165 | 0.6399 |
| 24 | Br | 0.2405 | 0.0886 | 0.4938 |
| 25 | Br | 0.2655 | 0.5915 | 0.4872 |
| 26 | Br | 0.7584 | 0.9122 | 0.5090 |
| 27 | Br | 0.7351 | 0.4081 | 0.5085 |
| 28 | Br | 0.4333 | 0.9016 | 0.3793 |
| 29 | Br | 0.4078 | 0.1865 | 0.8527 |
| 30 | Br | 0.5852 | 0.1843 | 0.3625 |
| 31 | Br | 0.5754 | 0.5000 | 0.7485 |
| 32 | Br | 0.4238 | 0.4989 | 0.2516 |
| 33 | Tl | 0.2517 | 0.7556 | 0.2465 |
| 34 | Tl | 0.2453 | 0.2548 | 0.2508 |
| 35 | Tl | 0.7670 | 0.4940 | 0.2505 |
| 36 | Tl | 0.2340 | 0.5020 | 0.7505 |
| 37 | Tl | 0.8912 | 0.1539 | 0.5251 |
| 38 | Tl | 0.1084 | 0.1565 | 0.0204 |
| 39 | Tl | 0.1065 | 0.8465 | 0.4736 |
| 40 | Tl | 0.9007 | 0.8425 | 0.9774 |
| 41 | Tl | 0.7450 | 0.2454 | 0.7486 |
| 42 | Tl | 0.7458 | 0.7538 | 0.7514 |
| 43 | Tl | 0.2727 | 0.9975 | 0.7476 |
| 44 | Tl | 0.7315 | 0.0023 | 0.2503 |
| 45 | Tl | 0.3927 | 0.6553 | 0.0248 |
| 46 | Tl | 0.6082 | 0.6596 | 0.5225 |
| 47 | Tl | 0.6070 | 0.3464 | 0.9743 |
| 48 | Tl | 0.3930 | 0.3386 | 0.4787 |

It was repeated 2×2×2 times, which gives 384 atoms and a box 18.4 Å wide at its narrowest. The time step was 3 fs, set by the lightest atom.

#### Heating until it flows

Three independent runs began at 100 K and were heated at 20 K/ps at zero pressure, with the cell free to change size and shape. The first run's table has every element. Each row is a mean over 2 ps. An element's order is the projection of its 20 strongest Bragg amplitudes on those of the crystal at rest, Re Σ F(hkl) F₀(hkl)* / Σ |F₀(hkl)|². Vibration lowers it gently, and melting takes it to 0. Its move is the mean squared shift, in Å², of its atoms' mean positions since two rows before. The order counts as lost from where its mean over the atoms stays under 0.25, which sliding layers or turning groups can bring about too. The box flows from where every element's move stays over 1.5 Å².

| T (K) | Enthalpy (meV/atom) | V (Å³/atom) | Cl order | Sc order | Fe order | Br order | Tl order | Mean order | Cl move | Sc move | Fe move | Br move | Tl move |
| --- | --- | --- | --- | --- | --- | --- | --- | --- | --- | --- | --- | --- | --- |
| 120 | 0.0 | 31.443 | 0.98 | 1.00 | 0.99 | 0.96 | 0.95 | 0.96 | 0.00 | 0.00 | 0.00 | 0.00 | 0.00 |
| 160 | 10.8 | 31.643 | 0.98 | 0.99 | 0.99 | 0.95 | 0.94 | 0.95 | 0.00 | 0.00 | 0.00 | 0.00 | 0.01 |
| 199 | 21.2 | 31.813 | 0.97 | 0.99 | 0.99 | 0.92 | 0.92 | 0.93 | 0.00 | 0.00 | 0.00 | 0.00 | 0.01 |
| 239 | 30.5 | 31.870 | 0.96 | 0.99 | 0.99 | 0.91 | 0.91 | 0.92 | 0.00 | 0.00 | 0.00 | 0.01 | 0.01 |
| 279 | 41.7 | 31.935 | 0.95 | 0.99 | 0.99 | 0.90 | 0.90 | 0.91 | 0.01 | 0.01 | 0.01 | 0.01 | 0.02 |
| 319 | 51.4 | 32.082 | 0.94 | 0.99 | 0.99 | 0.87 | 0.87 | 0.89 | 0.01 | 0.00 | 0.00 | 0.01 | 0.02 |
| 358 | 62.5 | 32.414 | 0.93 | 0.98 | 0.98 | 0.86 | 0.85 | 0.87 | 0.01 | 0.01 | 0.01 | 0.02 | 0.03 |
| 398 | 76.8 | 32.673 | 0.91 | 0.98 | 0.98 | 0.82 | 0.80 | 0.84 | 0.02 | 0.02 | 0.01 | 0.03 | 0.05 |
| 438 | 83.3 | 32.736 | 0.91 | 0.98 | 0.98 | 0.83 | 0.82 | 0.85 | 0.02 | 0.01 | 0.02 | 0.03 | 0.05 |
| 478 | 95.1 | 32.754 | 0.91 | 0.98 | 0.98 | 0.80 | 0.80 | 0.82 | 0.03 | 0.02 | 0.02 | 0.04 | 0.07 |
| 518 | 109.2 | 33.243 | 0.89 | 0.98 | 0.97 | 0.77 | 0.77 | 0.80 | 0.02 | 0.02 | 0.02 | 0.04 | 0.08 |
| 557 | 125.1 | 33.695 | 0.88 | 0.97 | 0.97 | 0.72 | 0.72 | 0.76 | 0.03 | 0.03 | 0.02 | 0.06 | 0.09 |
| 597 | 136.3 | 33.733 | 0.88 | 0.97 | 0.96 | 0.70 | 0.71 | 0.74 | 0.07 | 0.05 | 0.06 | 0.12 | 0.20 |
| 637 | 150.9 | 33.971 | 0.83 | 0.96 | 0.95 | 0.67 | 0.67 | 0.71 | 0.07 | 0.05 | 0.04 | 0.12 | 0.19 |
| 677 | 163.5 | 34.355 | 0.83 | 0.96 | 0.95 | 0.66 | 0.66 | 0.70 | 0.11 | 0.07 | 0.10 | 0.19 | 0.36 |
| 716 | 186.0 | 35.249 | 0.79 | 0.95 | 0.92 | 0.59 | 0.58 | 0.63 | 0.14 | 0.12 | 0.20 | 0.32 | 0.47 |
| 756 | 192.4 | 35.205 | 0.77 | 0.95 | 0.91 | 0.56 | 0.55 | 0.61 | 0.15 | 0.10 | 0.27 | 0.36 | 0.68 |
| 796 | 203.7 | 35.164 | 0.78 | 0.95 | 0.88 | 0.51 | 0.52 | 0.57 | 0.19 | 0.15 | 0.33 | 0.41 | 0.76 |
| 836 | 219.1 | 35.755 | 0.73 | 0.93 | 0.84 | 0.48 | 0.49 | 0.54 | 0.35 | 0.23 | 0.59 | 0.69 | 1.23 |
| 876 | 238.6 | 36.144 | 0.68 | 0.92 | 0.80 | 0.41 | 0.41 | 0.47 | 0.44 | 0.20 | 0.76 | 1.03 | 1.01 |
| 915 | 265.0 | 36.808 | 0.53 | 0.86 | 0.73 | 0.27 | 0.31 | 0.34 | 0.96 | 0.60 | 1.31 | 1.83 | 2.10 |
| 955 | 287.6 | 38.198 | 0.26 | 0.76 | 0.62 | 0.13 | 0.17 | 0.20 | 2.87 | 0.96 | 1.75 | 2.45 | 2.98 |
| 995 | 301.6 | 39.579 | 0.10 | 0.57 | 0.60 | 0.03 | 0.04 | 0.09 | 4.30 | 2.44 | 2.44 | 5.16 | 5.89 |
| 1035 | 321.7 | 40.655 | 0.03 | 0.40 | 0.46 | 0.02 | 0.00 | 0.05 | 4.34 | 2.90 | 2.81 | 7.12 | 8.31 |
| 1074 | 346.0 | 41.597 | 0.03 | 0.21 | 0.27 | 0.01 | 0.01 | 0.03 | 5.45 | 3.33 | 6.19 | 8.80 | 9.82 |
| 1114 | 352.5 | 42.611 | 0.02 | 0.17 | 0.17 | 0.01 | 0.00 | 0.02 | 7.56 | 4.05 | 6.18 | 9.48 | 10.73 |
| 1154 | 385.6 | 43.669 | 0.01 | 0.18 | 0.27 | 0.02 | -0.01 | 0.02 | 8.28 | 4.89 | 5.26 | 11.24 | 12.01 |
| 1194 | 386.6 | 44.015 | 0.04 | 0.14 | 0.18 | 0.00 | -0.01 | 0.01 | 11.46 | 4.89 | 7.86 | 12.75 | 12.71 |
| 1234 | 404.4 | 44.379 | 0.00 | 0.05 | 0.14 | -0.01 | 0.00 | 0.00 | 9.64 | 3.89 | 6.74 | 11.92 | 13.73 |
| 1273 | 418.0 | 44.866 | -0.01 | 0.08 | 0.10 | -0.01 | 0.01 | 0.01 | 12.50 | 8.59 | 8.45 | 14.92 | 14.94 |
| 1313 | 426.1 | 45.285 | 0.01 | 0.06 | 0.00 | -0.01 | -0.02 | -0.01 | 16.26 | 11.61 | 10.63 | 16.29 | 16.33 |
| 1353 | 446.4 | 45.682 | 0.02 | 0.01 | -0.02 | 0.00 | 0.00 | 0.00 | 21.10 | 12.39 | 10.15 | 18.03 | 18.01 |

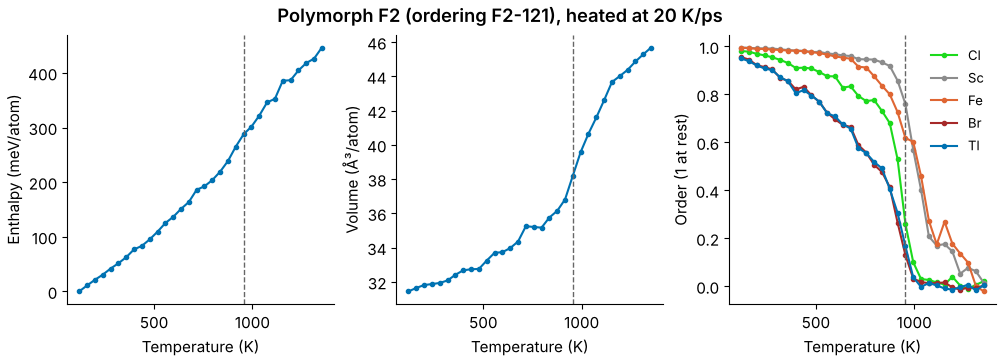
The enthalpy (from the first point), volume and each element's order as polymorph F2 (ordering F2-121) is heated at 20 K/ps in the learned potential. The dashed line, at 955 K, is where the order's mean over the atoms falls under 0.25 for good.

Heated at 20 K/ps, the crystal lost its order at about 955 K, and all its atoms flowed from about 995 K. A perfect crystal with no surface superheats at this rate, so it would melt below where it flowed.

Another run, with the order's mean over the atoms, and the least move among the elements:

| T (K) | Enthalpy (meV/atom) | V (Å³/atom) | Mean order | Move |
| --- | --- | --- | --- | --- |
| 120 | 0.0 | 31.495 | 0.96 | 0.00 |
| 160 | 9.9 | 31.618 | 0.96 | 0.00 |
| 199 | 20.4 | 31.911 | 0.94 | 0.00 |
| 239 | 31.9 | 31.922 | 0.93 | 0.00 |
| 279 | 42.7 | 31.937 | 0.92 | 0.00 |
| 319 | 51.6 | 32.120 | 0.91 | 0.00 |
| 358 | 63.5 | 32.485 | 0.89 | 0.01 |
| 398 | 80.2 | 32.813 | 0.86 | 0.00 |
| 438 | 84.8 | 32.793 | 0.85 | 0.01 |
| 478 | 98.3 | 32.682 | 0.82 | 0.02 |
| 518 | 109.6 | 33.143 | 0.79 | 0.02 |
| 557 | 123.9 | 33.428 | 0.77 | 0.03 |
| 597 | 134.3 | 33.510 | 0.77 | 0.03 |
| 637 | 141.2 | 34.006 | 0.73 | 0.06 |
| 677 | 161.6 | 34.687 | 0.71 | 0.05 |
| 716 | 179.4 | 35.080 | 0.65 | 0.06 |
| 756 | 194.9 | 35.236 | 0.61 | 0.14 |
| 796 | 208.7 | 35.612 | 0.52 | 0.11 |
| 836 | 221.7 | 36.313 | 0.51 | 0.29 |
| 876 | 245.4 | 37.051 | 0.41 | 0.54 |
| 915 | 260.4 | 37.271 | 0.29 | 0.68 |
| 955 | 288.3 | 38.035 | 0.14 | 1.25 |
| 995 | 303.3 | 39.467 | 0.10 | 1.25 |
| 1035 | 329.7 | 40.248 | 0.08 | 2.48 |
| 1074 | 336.2 | 41.114 | 0.03 | 3.41 |
| 1114 | 354.1 | 41.893 | 0.02 | 3.98 |
| 1154 | 373.1 | 42.054 | 0.02 | 4.56 |
| 1194 | 373.2 | 42.358 | 0.02 | 5.77 |
| 1234 | 386.5 | 43.495 | 0.00 | 9.72 |
| 1273 | 406.8 | 43.374 | 0.01 | 10.49 |

Another run, with the order's mean over the atoms, and the least move among the elements:

| T (K) | Enthalpy (meV/atom) | V (Å³/atom) | Mean order | Move |
| --- | --- | --- | --- | --- |
| 120 | 0.0 | 31.442 | 0.96 | 0.00 |
| 160 | 9.5 | 31.439 | 0.95 | 0.00 |
| 199 | 19.8 | 31.782 | 0.94 | 0.00 |
| 239 | 31.2 | 32.149 | 0.92 | 0.00 |
| 279 | 43.2 | 32.130 | 0.90 | 0.00 |
| 319 | 52.1 | 32.141 | 0.89 | 0.01 |
| 358 | 66.9 | 32.329 | 0.88 | 0.01 |
| 398 | 75.1 | 32.495 | 0.86 | 0.01 |
| 438 | 87.3 | 32.956 | 0.85 | 0.01 |
| 478 | 99.0 | 33.343 | 0.81 | 0.02 |
| 518 | 108.1 | 33.066 | 0.81 | 0.02 |
| 557 | 124.4 | 33.036 | 0.78 | 0.03 |
| 597 | 134.8 | 33.545 | 0.76 | 0.02 |
| 637 | 152.0 | 33.702 | 0.74 | 0.05 |
| 677 | 160.5 | 33.822 | 0.72 | 0.04 |
| 716 | 169.1 | 33.917 | 0.71 | 0.05 |
| 756 | 181.0 | 34.704 | 0.67 | 0.10 |
| 796 | 199.6 | 34.856 | 0.64 | 0.08 |
| 836 | 208.6 | 35.158 | 0.62 | 0.22 |
| 876 | 224.8 | 35.388 | 0.60 | 0.12 |
| 915 | 244.7 | 36.250 | 0.51 | 0.27 |
| 955 | 256.3 | 36.552 | 0.42 | 0.41 |
| 995 | 282.7 | 37.403 | 0.28 | 0.93 |
| 1035 | 294.9 | 37.987 | 0.20 | 1.55 |
| 1074 | 324.7 | 39.621 | 0.12 | 1.71 |
| 1114 | 338.3 | 40.568 | 0.06 | 3.12 |
| 1154 | 354.3 | 41.636 | 0.03 | 3.57 |
| 1194 | 374.7 | 41.773 | 0.01 | 3.10 |
| 1234 | 390.3 | 42.038 | 0.00 | 3.77 |
| 1273 | 404.3 | 43.079 | 0.00 | 5.68 |
| 1313 | 424.2 | 44.685 | 0.00 | 8.78 |
| 1353 | 441.0 | 45.724 | -0.01 | 8.92 |
| 1393 | 449.7 | 46.941 | 0.00 | 13.38 |

Read in the same way, the runs give:

| Run | Order lost (K) | Flows (K) |
| --- | --- | --- |
| 1 | 955 | 995 |
| 2 | 955 | 1035 |
| 3 | 1035 | 1035 |

Over 3 independent heating runs the order was lost at 982 ± 27 K. That error is the runs' scatter, and leaves out the potential's own. It is the standard error of the mean, or half the step between rows if that is larger.

#### The crystal beside its own melt

A second copy of the box was melted, and cooled to 840 K. That melt and the crystal were each followed there for 8 ps at zero pressure. The enthalpy is from the crystal at rest. Errors are from five blocks, and are doubled, since blocks so short are correlated.

|  | Enthalpy (meV/atom) | V (Å³/atom) |
| --- | --- | --- |
| Crystal | 270.6 ± 11.9 | 37.268 ± 0.566 |
| Melt | 313.2 ± 3.3 | 40.619 ± 0.400 |

So the heat of melting at that temperature is 313.2 − 270.6 = 43 ± 12 meV per atom, and the volume changes by 40.619/37.268 − 1 = 9%. A melt that is thick at that temperature may not have had time to settle, which those errors leave out.

A surface takes away the barrier to melting, so such a melt was stacked on a slab of the crystal 37.9 Å thick, cut across the a axis where that leaves the least dipole. That gave 1152 atoms, 60.3 Å long, with two interfaces of 724 Å². Copies settled for 4 ps at each temperature and then ran for 40 ps at zero pressure. Melting takes up heat and freezing gives it out, so the enthalpy shows which side grows. The table has it in meV per atom, from the mean of each run's first three values.

| Time (ps) | 420 K | 500 K | 580 K | 670 K | 750 K | 840 K | 920 K | 1000 K | 1090 K |
| --- | --- | --- | --- | --- | --- | --- | --- | --- | --- |
| 1 | 3.3 | 2.8 | 1.3 | -0.5 | 0.0 | -1.8 | -1.7 | -7.9 | -3.7 |
| 3 | 0.3 | 0.1 | 1.3 | 1.1 | 0.6 | 1.1 | -1.0 | 1.1 | -0.7 |
| 5 | -3.6 | -2.8 | -2.6 | -0.6 | -0.6 | 0.8 | 2.7 | 6.8 | 4.4 |
| 7 | -3.1 | -3.5 | -2.4 | 0.4 | -0.8 | 2.1 | 7.7 | 6.0 | 6.8 |
| 9 | -3.9 | -4.8 | -3.1 | -0.4 | 4.8 | 5.4 | 9.7 | 10.7 | 9.6 |
| 11 | -8.4 | -1.8 | -3.2 | 1.2 | 3.6 | 3.2 | 7.8 | 13.0 | 4.5 |
| 13 | -6.5 | -4.6 | -4.6 | -0.8 | 3.5 | 3.1 | 9.3 | 15.9 | 2.9 |
| 15 | -7.7 | -6.3 | -0.3 | 1.5 | 5.5 | 1.3 | 17.2 | 15.3 | 10.8 |
| 17 | -8.9 | -2.9 | -6.2 | 0.3 | 7.7 | 2.0 | 14.7 | 9.0 | 9.3 |
| 19 | -11.4 | -3.8 | -5.8 | -2.3 | 9.2 | 0.2 | 12.0 | 11.7 | 14.1 |
| 21 | -10.5 | -6.2 | -4.4 | -1.4 | 6.9 | 6.0 | 18.2 | 18.8 | 10.6 |
| 23 | -9.4 | -5.4 | -1.4 | 1.4 | 5.4 | 6.7 | 17.4 | 27.2 | 10.9 |
| 25 | -10.4 | -5.6 | -1.9 | 5.0 | 9.8 | 4.9 | 15.1 | 23.1 | 17.0 |
| 27 | -12.2 | -5.7 | -1.6 | 2.6 | 11.8 | 8.1 | 13.6 | 20.6 | 15.2 |
| 29 | -10.7 | -4.4 | -2.5 | 3.9 | 6.3 | 8.8 | 11.8 | 28.9 | 19.0 |
| 31 | -13.3 | -5.1 | -1.9 | 7.0 | 10.5 | 9.6 | 13.3 | 23.3 | 14.8 |
| 33 | -11.9 | -8.4 | -1.2 | 4.1 | 10.2 | 7.0 | 19.1 | 24.4 | 13.1 |
| 35 | -14.1 | -10.1 | -1.2 | 9.2 | 12.1 | 11.0 | 17.5 | 28.8 | 15.3 |
| 37 | -12.1 | -9.7 | -1.0 | 4.7 | 7.8 | 6.3 | 12.8 | 21.0 | 22.3 |
| 39 | -14.9 | -8.4 | -3.9 | 13.0 | 8.4 | 7.0 | 7.8 | 20.5 | 18.9 |

The mean of the last three values, over the heat of melting of 43 meV per atom, is the run's rise, which is about the share of the box that melted between those times. It misses what melted sooner, so it can be small in a hot run whose slab has gone. Its error is from the scatter between successive values, taken 1.6 times since they are correlated. The table also gives the share of each element's atoms in the slab that ended within 1.5 Å of where they began, and the share of the melt's atoms within 0.7 Å of the crystal's lattice, carried on beyond its faces, at the start and at the end. A run melts if its rise is over 6% and over twice its error. If instead no element kept 30% of its places, its slab counts as gone, by melting while it settled, provided that a colder run melted. Otherwise it has only left its places, as sliding would do too. It grows if half the melt ends on the lattice, or if the enthalpy fell by 6% and the share on the lattice rose by 10 points, since a cold melt also gives out heat by relaxing.

| T (K) | Rise (%) | Cl kept (%) | Sc kept (%) | Fe kept (%) | Br kept (%) | Tl kept (%) | Melt on the lattice (%) | Verdict |
| --- | --- | --- | --- | --- | --- | --- | --- | --- |
| 420 | -32 ± 4 | 98 | 100 | 94 | 92 | 91 | 2 to 5 | steady |
| 500 | -22 ± 4 | 95 | 97 | 84 | 88 | 91 | 3 to 3 | steady |
| 580 | -5 ± 5 | 86 | 94 | 84 | 76 | 71 | 3 to 1 | steady |
| 670 | 21 ± 7 | 58 | 69 | 44 | 43 | 37 | 2 to 1 | melts |
| 750 | 22 ± 6 | 8 | 19 | 3 | 4 | 4 | 3 to 2 | melts |
| 840 | 19 ± 6 | 3 | 12 | 3 | 2 | 2 | 3 to 1 | melts |
| 920 | 30 ± 8 | 3 | 3 | 0 | 1 | 0 | 1 to 1 | melts |
| 1000 | 55 ± 11 | 0 | 0 | 0 | 1 | 0 | 1 to 1 | melts |
| 1090 | 44 ± 9 | 2 | 0 | 0 | 0 | 0 | 1 to 2 | melts |

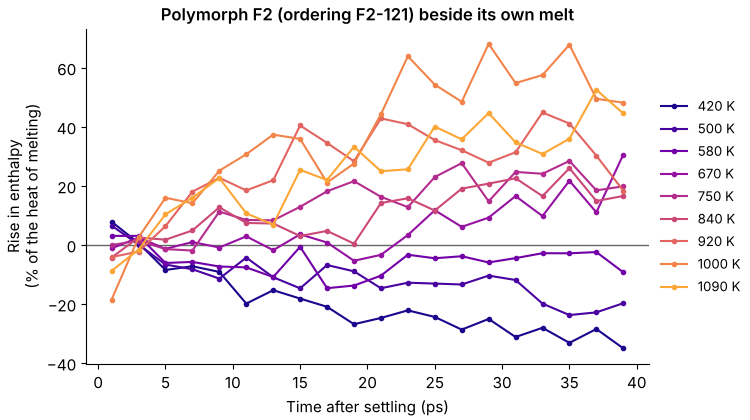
The enthalpy of a box of polymorph F2 (ordering F2-121) and its melt against time, at 9 temperatures, from each run's start and as a share of the heat of melting. A rising line is melting, and a falling one is growth or a relaxing melt. A level line is a slab that neither melts nor grows, or one that has already gone.

Beside its own melt it melted from 670 K, and at 580 K did not clearly melt in 40 ps. It was never seen to grow, so the melting point may be well below 670 K, and below runs in which the slab stood. A complex crystal grows far more slowly than it melts, and a slab this thin can melt a little below the bulk. This is melting to a liquid of the same composition, and a real sample may first split into other compounds, which takes longer than any of these runs.

#### Runs at fixed temperatures

Independent runs began from the crystal at rest. Each settled for 10 ps and was measured for 20 ps at zero pressure, and then ran for 20 ps in its mean cell with a weak thermostat, so that the vibrations are undisturbed. The temperatures were chosen from the runs above. The enthalpy is measured from the crystal at rest, and errors are from five blocks.

| T set (K) | T found (K) | Enthalpy (meV/atom) | V (Å³/atom) | a (Å) | b (Å) | c (Å) | α (°) | β (°) | γ (°) |
| --- | --- | --- | --- | --- | --- | --- | --- | --- | --- |
| 300 | 303 | 81.1 ± 0.6 | 32.275 ± 0.072 | 9.274 ± 0.007 | 12.130 ± 0.008 | 14.588 ± 0.020 | 70.75 ± 0.08 | 90.13 ± 0.13 | 90.14 ± 0.19 |
| 375 | 372 | 100.5 ± 0.4 | 32.626 ± 0.022 | 9.325 ± 0.008 | 12.071 ± 0.017 | 14.674 ± 0.019 | 71.49 ± 0.09 | 89.69 ± 0.23 | 90.15 ± 0.15 |
| 450 | 446 | 122.4 ± 0.9 | 33.092 ± 0.072 | 9.319 ± 0.016 | 12.223 ± 0.024 | 14.786 ± 0.023 | 70.60 ± 0.21 | 90.05 ± 0.23 | 90.25 ± 0.25 |
| 550 | 555 | 155.3 ± 0.9 | 33.602 ± 0.104 | 9.463 ± 0.020 | 12.146 ± 0.012 | 14.853 ± 0.043 | 70.92 ± 0.32 | 90.06 ± 0.28 | 90.05 ± 0.28 |
| 625 | 624 | 177.9 ± 1.0 | 34.124 ± 0.051 | 9.438 ± 0.020 | 12.393 ± 0.028 | 14.883 ± 0.040 | 70.24 ± 0.26 | 89.48 ± 0.15 | 89.50 ± 0.26 |

A run that is still changing shows a drift. These are successive tenths of each measured stretch, as the enthalpy in meV per atom and V in Å³ per atom.

| Tenth | 300 K | 375 K | 450 K | 550 K | 625 K |
| --- | --- | --- | --- | --- | --- |
| 1 | 79.1, 32.353 | 99.4, 32.692 | 122.5, 33.189 | 154.6, 33.406 | 185.3, 34.068 |
| 2 | 81.0, 32.333 | 100.6, 32.627 | 123.0, 33.015 | 152.3, 33.224 | 177.9, 34.147 |
| 3 | 82.1, 32.407 | 99.3, 32.512 | 124.6, 33.037 | 152.1, 33.356 | 176.9, 34.209 |
| 4 | 80.8, 32.346 | 101.0, 32.594 | 125.0, 32.932 | 155.7, 33.556 | 176.2, 34.357 |
| 5 | 84.1, 32.168 | 99.2, 32.510 | 120.0, 32.936 | 158.0, 33.898 | 176.9, 34.148 |
| 6 | 82.7, 32.151 | 104.8, 32.763 | 118.9, 33.026 | 157.7, 33.879 | 175.5, 34.190 |
| 7 | 84.1, 32.390 | 101.4, 32.707 | 122.0, 33.304 | 160.1, 33.897 | 178.5, 33.980 |
| 8 | 77.6, 32.495 | 98.0, 32.505 | 122.4, 33.432 | 154.4, 33.644 | 177.6, 33.960 |
| 9 | 80.8, 32.062 | 98.4, 32.561 | 121.2, 33.251 | 153.3, 33.625 | 179.8, 33.994 |
| 10 | 78.9, 32.047 | 103.1, 32.791 | 124.5, 32.796 | 154.5, 33.534 | 174.2, 34.183 |

Straight lines were put through the runs at 300, 375, 450, 550 and 625 K. They take the two coldest runs, and further ones for as long as the framework stands, no element diffuses and the relaxed frame stays within 3 meV per atom of the coldest's (below). A line's slope is Σ (T − T̄) y / Σ (T − T̄)², where T is the temperature found and Σ (T − T̄)² = 68510 K². With y = ln V, the volume's expansion is 11.658/68510 = 170 ± 8 × 10⁻⁶/K. The same for a, b and c gives 62 ± 14, 58 ± 30 and 63 ± 8 × 10⁻⁶/K. With y the enthalpy in meV, the heat capacity is 20626/68510 = 0.3011 meV/K per atom, or 3.49 ± 0.05 k. The errors are from the blocks' errors, or from the points' scatter about the line where that is larger. These are means over that range with classical nuclei, and a classical harmonic crystal has exactly 3 k.

#### Whether it survives

The last frame of each run was relaxed at 0 K, cell and all. A crystal that only vibrated returns to its starting energy, one that gathered defects ends above it, and an end below it is a lower structure or distortion that this box can hold. The framework counts as standing if the order's mean over the atoms is over 0.2 and some element's is over 0.3.

| T (K) | Cl order | Sc order | Fe order | Br order | Tl order | Mean order | Relaxed energy (meV/atom) | Relaxed V (Å³/atom) | Atoms off their sites |
| --- | --- | --- | --- | --- | --- | --- | --- | --- | --- |
| 300 | 0.95 | 0.99 | 0.99 | 0.90 | 0.88 | 0.90 | 0.0 | 31.099 | 0 |
| 375 | 0.93 | 0.98 | 0.98 | 0.86 | 0.85 | 0.87 | 0.0 | 31.110 | 0 |
| 450 | 0.92 | 0.98 | 0.97 | 0.82 | 0.81 | 0.84 | 0.0 | 31.102 | 0 |
| 550 | 0.88 | 0.97 | 0.97 | 0.75 | 0.74 | 0.77 | 0.0 | 31.103 | 0 |
| 625 | 0.84 | 0.97 | 0.95 | 0.69 | 0.68 | 0.72 | 0.0 | 31.101 | 0 |

The framework stood for 50 ps at 300, 375, 450, 550 and 625 K. Relaxed at 0 K, the last frame from 300, 375, 450, 550 and 625 K returned to the starting structure. Most Tl atoms were at some time over 1 Å from their first site at 625 K, though no D was resolved. Wide swings, groups that turn or tilt, and a few hops can each do that. No element's own diffusion was resolved while the framework stood.

#### Thermal motion

The atoms' paths were followed over the last 40 ps of each run.

The mean squared displacement of Cl, in Å²:

| Time (ps) | 300 K | 375 K | 450 K | 550 K | 625 K |
| --- | --- | --- | --- | --- | --- |
| 0.05 | 0.046 | 0.055 | 0.067 | 0.084 | 0.094 |
| 0.10 | 0.117 | 0.138 | 0.169 | 0.215 | 0.242 |
| 0.15 | 0.154 | 0.182 | 0.223 | 0.290 | 0.329 |
| 0.26 | 0.156 | 0.192 | 0.238 | 0.321 | 0.376 |
| 0.46 | 0.173 | 0.221 | 0.278 | 0.397 | 0.484 |
| 0.77 | 0.205 | 0.252 | 0.310 | 0.441 | 0.542 |
| 1.33 | 0.211 | 0.254 | 0.331 | 0.480 | 0.599 |
| 2.29 | 0.184 | 0.230 | 0.306 | 0.463 | 0.568 |
| 3.98 | 0.190 | 0.228 | 0.300 | 0.443 | 0.547 |
| 6.02 | 0.181 | 0.224 | 0.301 | 0.460 | 0.560 |
| 8.01 | 0.198 | 0.232 | 0.311 | 0.451 | 0.547 |
| 10.00 | 0.190 | 0.240 | 0.303 | 0.445 | 0.597 |
| 11.98 | 0.186 | 0.228 | 0.328 | 0.453 | 0.579 |
| 13.97 | 0.208 | 0.245 | 0.303 | 0.441 | 0.562 |
| 16.01 | 0.189 | 0.241 | 0.306 | 0.452 | 0.550 |

The mean squared displacement of Sc, in Å²:

| Time (ps) | 300 K | 375 K | 450 K | 550 K | 625 K |
| --- | --- | --- | --- | --- | --- |
| 0.05 | 0.028 | 0.036 | 0.043 | 0.054 | 0.060 |
| 0.10 | 0.042 | 0.053 | 0.063 | 0.081 | 0.094 |
| 0.15 | 0.058 | 0.070 | 0.083 | 0.106 | 0.123 |
| 0.26 | 0.088 | 0.109 | 0.128 | 0.168 | 0.195 |
| 0.46 | 0.121 | 0.153 | 0.179 | 0.241 | 0.287 |
| 0.77 | 0.135 | 0.172 | 0.206 | 0.287 | 0.340 |
| 1.33 | 0.131 | 0.157 | 0.198 | 0.289 | 0.356 |
| 2.29 | 0.105 | 0.139 | 0.182 | 0.280 | 0.343 |
| 3.98 | 0.121 | 0.144 | 0.173 | 0.255 | 0.321 |
| 6.02 | 0.107 | 0.138 | 0.179 | 0.272 | 0.323 |
| 8.01 | 0.121 | 0.146 | 0.177 | 0.264 | 0.335 |
| 10.00 | 0.115 | 0.148 | 0.172 | 0.244 | 0.327 |
| 11.98 | 0.112 | 0.144 | 0.192 | 0.263 | 0.325 |
| 13.97 | 0.126 | 0.146 | 0.183 | 0.260 | 0.338 |
| 16.01 | 0.113 | 0.138 | 0.186 | 0.251 | 0.307 |

The mean squared displacement of Fe, in Å²:

| Time (ps) | 300 K | 375 K | 450 K | 550 K | 625 K |
| --- | --- | --- | --- | --- | --- |
| 0.05 | 0.028 | 0.034 | 0.042 | 0.050 | 0.059 |
| 0.10 | 0.059 | 0.073 | 0.089 | 0.109 | 0.129 |
| 0.15 | 0.065 | 0.083 | 0.101 | 0.130 | 0.160 |
| 0.26 | 0.106 | 0.131 | 0.159 | 0.205 | 0.257 |
| 0.46 | 0.145 | 0.183 | 0.231 | 0.307 | 0.399 |
| 0.77 | 0.155 | 0.193 | 0.257 | 0.356 | 0.491 |
| 1.33 | 0.156 | 0.185 | 0.249 | 0.361 | 0.504 |
| 2.29 | 0.132 | 0.163 | 0.228 | 0.348 | 0.505 |
| 3.98 | 0.140 | 0.164 | 0.217 | 0.314 | 0.478 |
| 6.02 | 0.126 | 0.160 | 0.219 | 0.343 | 0.490 |
| 8.01 | 0.145 | 0.185 | 0.233 | 0.345 | 0.467 |
| 10.00 | 0.136 | 0.178 | 0.238 | 0.333 | 0.488 |
| 11.98 | 0.137 | 0.160 | 0.253 | 0.337 | 0.493 |
| 13.97 | 0.144 | 0.185 | 0.240 | 0.313 | 0.521 |
| 16.01 | 0.134 | 0.156 | 0.230 | 0.337 | 0.477 |

The mean squared displacement of Br, in Å²:

| Time (ps) | 300 K | 375 K | 450 K | 550 K | 625 K |
| --- | --- | --- | --- | --- | --- |
| 0.05 | 0.023 | 0.028 | 0.034 | 0.042 | 0.048 |
| 0.10 | 0.075 | 0.092 | 0.110 | 0.138 | 0.159 |
| 0.15 | 0.127 | 0.156 | 0.188 | 0.237 | 0.274 |
| 0.26 | 0.178 | 0.222 | 0.273 | 0.358 | 0.418 |
| 0.46 | 0.207 | 0.267 | 0.337 | 0.470 | 0.562 |
| 0.77 | 0.232 | 0.290 | 0.372 | 0.537 | 0.656 |
| 1.33 | 0.237 | 0.294 | 0.389 | 0.594 | 0.729 |
| 2.29 | 0.204 | 0.267 | 0.356 | 0.578 | 0.717 |
| 3.98 | 0.218 | 0.264 | 0.346 | 0.546 | 0.690 |
| 6.02 | 0.202 | 0.261 | 0.355 | 0.562 | 0.719 |
| 8.01 | 0.214 | 0.278 | 0.367 | 0.564 | 0.685 |
| 10.00 | 0.216 | 0.279 | 0.363 | 0.544 | 0.713 |
| 11.98 | 0.209 | 0.258 | 0.380 | 0.576 | 0.712 |
| 13.97 | 0.226 | 0.286 | 0.363 | 0.547 | 0.698 |
| 16.01 | 0.211 | 0.263 | 0.361 | 0.556 | 0.681 |

The mean squared displacement of Tl, in Å²:

| Time (ps) | 300 K | 375 K | 450 K | 550 K | 625 K |
| --- | --- | --- | --- | --- | --- |
| 0.05 | 0.010 | 0.012 | 0.014 | 0.018 | 0.020 |
| 0.10 | 0.037 | 0.045 | 0.054 | 0.068 | 0.076 |
| 0.15 | 0.079 | 0.095 | 0.113 | 0.143 | 0.160 |
| 0.26 | 0.182 | 0.219 | 0.262 | 0.335 | 0.375 |
| 0.46 | 0.350 | 0.429 | 0.521 | 0.683 | 0.776 |
| 0.77 | 0.396 | 0.496 | 0.624 | 0.861 | 1.016 |
| 1.33 | 0.354 | 0.425 | 0.568 | 0.849 | 1.050 |
| 2.29 | 0.307 | 0.398 | 0.518 | 0.810 | 0.996 |
| 3.98 | 0.317 | 0.390 | 0.503 | 0.776 | 0.982 |
| 6.02 | 0.303 | 0.378 | 0.517 | 0.794 | 0.996 |
| 8.01 | 0.326 | 0.399 | 0.529 | 0.798 | 0.966 |
| 10.00 | 0.320 | 0.399 | 0.539 | 0.783 | 0.981 |
| 11.98 | 0.316 | 0.383 | 0.546 | 0.805 | 1.005 |
| 13.97 | 0.331 | 0.406 | 0.540 | 0.770 | 0.965 |
| 16.01 | 0.302 | 0.387 | 0.533 | 0.779 | 0.990 |

U is the variance of an atom's position along one direction, for the atoms that kept to one site, with their mean position over each picosecond within 1 Å of it, and B = 8π²U is the thermal factor that diffraction would measure. Their errors are from the scatter among copies of one site, and from how far the run was off its temperature, and are doubled, since the copies don't move independently. The counts and the furthest move compare an atom's mean position in the last picosecond with that in the first, so they leave out vibration and fast turning. D is a sixth of the slope of the mean squared displacement, between a tenth and four tenths of the run. It is resolved if it's over three times its error, from resampling the atoms, and ten atoms went beyond 2 Å, or if it's over twice its error and five went beyond 6 Å. The element then diffuses if two went beyond 6 Å, and otherwise D is an upper limit. Short of that, it changes place if any atom went beyond 2 Å, and strays if over a quarter of its atoms didn't keep to one site. Otherwise it vibrates, off its site if half its atoms ended over 0.5 Å from any.

| T (K) | Element | Atoms | Kept one site | Median from a site (Å) | U (Å²) | B (Å²) | Over 2 Å | Over 6 Å | Furthest (Å) | D (cm²/s) | Verdict |
| --- | --- | --- | --- | --- | --- | --- | --- | --- | --- | --- | --- |
| 300 | Cl | 32 | 32 | 0.12 | 0.0316 ± 0.0010 | 2.49 ± 0.08 | 0 | 0 | 0.4 | not resolved | vibrates |
| 300 | Sc | 16 | 16 | 0.09 | 0.0189 ± 0.0009 | 1.49 ± 0.07 | 0 | 0 | 0.3 | not resolved | vibrates |
| 300 | Fe | 16 | 16 | 0.12 | 0.0227 ± 0.0010 | 1.80 ± 0.08 | 0 | 0 | 0.4 | not resolved | vibrates |
| 300 | Br | 192 | 190 | 0.13 | 0.0348 ± 0.0009 | 2.75 ± 0.07 | 0 | 0 | 0.8 | not resolved | vibrates |
| 300 | Tl | 128 | 128 | 0.16 | 0.0519 ± 0.0016 | 4.10 ± 0.12 | 0 | 0 | 0.7 | not resolved | vibrates |
| 375 | Cl | 32 | 32 | 0.16 | 0.0389 ± 0.0012 | 3.07 ± 0.10 | 0 | 0 | 0.4 | not resolved | vibrates |
| 375 | Sc | 16 | 16 | 0.12 | 0.0239 ± 0.0009 | 1.89 ± 0.07 | 0 | 0 | 0.3 | not resolved | vibrates |
| 375 | Fe | 16 | 16 | 0.13 | 0.0279 ± 0.0011 | 2.20 ± 0.09 | 0 | 0 | 0.2 | not resolved | vibrates |
| 375 | Br | 192 | 190 | 0.15 | 0.0441 ± 0.0010 | 3.48 ± 0.08 | 0 | 0 | 0.9 | not resolved | vibrates |
| 375 | Tl | 128 | 123 | 0.21 | 0.0646 ± 0.0018 | 5.10 ± 0.14 | 0 | 0 | 1.2 | not resolved | vibrates |
| 450 | Cl | 32 | 32 | 0.15 | 0.0504 ± 0.0015 | 3.98 ± 0.12 | 0 | 0 | 0.5 | not resolved | vibrates |
| 450 | Sc | 16 | 16 | 0.13 | 0.0301 ± 0.0013 | 2.37 ± 0.10 | 0 | 0 | 0.4 | not resolved | vibrates |
| 450 | Fe | 16 | 16 | 0.15 | 0.0378 ± 0.0018 | 2.99 ± 0.15 | 0 | 0 | 0.4 | not resolved | vibrates |
| 450 | Br | 192 | 180 | 0.16 | 0.0559 ± 0.0013 | 4.42 ± 0.10 | 0 | 0 | 0.8 | not resolved | vibrates |
| 450 | Tl | 128 | 114 | 0.20 | 0.0837 ± 0.0023 | 6.61 ± 0.18 | 0 | 0 | 1.0 | not resolved | vibrates |
| 550 | Cl | 32 | 32 | 0.22 | 0.0742 ± 0.0023 | 5.86 ± 0.19 | 0 | 0 | 0.7 | not resolved | vibrates |
| 550 | Sc | 16 | 16 | 0.17 | 0.0438 ± 0.0019 | 3.46 ± 0.15 | 0 | 0 | 0.4 | not resolved | vibrates |
| 550 | Fe | 16 | 16 | 0.24 | 0.0553 ± 0.0030 | 4.36 ± 0.24 | 0 | 0 | 0.6 | not resolved | vibrates |
| 550 | Br | 192 | 162 | 0.23 | 0.0762 ± 0.0018 | 6.01 ± 0.14 | 0 | 0 | 1.6 | not resolved | vibrates |
| 550 | Tl | 128 | 80 | 0.30 | 0.1227 ± 0.0035 | 9.68 ± 0.27 | 1 | 0 | 2.2 | not resolved | changes place |
| 625 | Cl | 32 | 32 | 0.28 | 0.0930 ± 0.0028 | 7.34 ± 0.22 | 0 | 0 | 0.9 | not resolved | vibrates |
| 625 | Sc | 16 | 16 | 0.19 | 0.0545 ± 0.0018 | 4.30 ± 0.14 | 0 | 0 | 0.6 | not resolved | vibrates |
| 625 | Fe | 16 | 15 | 0.31 | 0.0767 ± 0.0039 | 6.05 ± 0.31 | 0 | 0 | 0.7 | not resolved | vibrates |
| 625 | Br | 192 | 149 | 0.29 | 0.0926 ± 0.0015 | 7.31 ± 0.12 | 1 | 0 | 2.0 | not resolved | changes place |
| 625 | Tl | 128 | 52 | 0.41 | 0.1443 ± 0.0044 | 11.39 ± 0.34 | 0 | 0 | 2.0 | not resolved | strays |

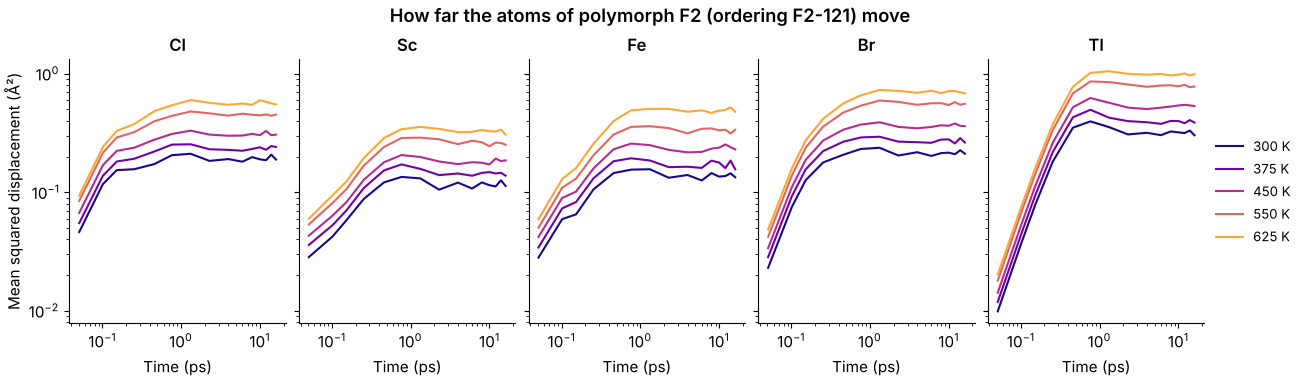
Each element's mean squared displacement against time in polymorph F2 (ordering F2-121), with no defects put in. A level line is bounded motion, such as vibration or a group's turning, and one that keeps rising is hopping, diffusion or the sliding of layers or chains.

#### Radial distributions

g(r) is the density of one element's atoms at a distance r from another's, over their mean density. It was gathered in the mean cell in steps of 0.05 Å, and is printed in steps of 0.1 Å from the first that isn't empty.

At 300 K:

| r (Å) | Cl–Cl | Cl–Sc | Cl–Fe | Cl–Br | Cl–Tl | Sc–Sc | Sc–Fe | Sc–Br | Sc–Tl | Fe–Fe | Fe–Br | Fe–Tl | Br–Br | Br–Tl | Tl–Tl |
| --- | --- | --- | --- | --- | --- | --- | --- | --- | --- | --- | --- | --- | --- | --- | --- |
| 2.15 | 0 | 0 | 0.42 | 0 | 0 | 0 | 0 | 0 | 0 | 0 | 0 | 0 | 0 | 0 | 0 |
| 2.25 | 0 | 0.38 | 6.75 | 0 | 0 | 0 | 0 | 0 | 0 | 0 | 0.03 | 0 | 0 | 0 | 0 |
| 2.35 | 0 | 16.46 | 13.56 | 0 | 0 | 0 | 0 | 0 | 0 | 0 | 1.51 | 0 | 0 | 0 | 0 |
| 2.45 | 0 | 39.27 | 6.13 | 0 | 0 | 0 | 0 | 0.51 | 0 | 0 | 9.87 | 0 | 0 | 0 | 0 |
| 2.55 | 0 | 17.99 | 0.91 | 0 | 0 | 0 | 0 | 7.11 | 0 | 0 | 16.28 | 0 | 0 | 0 | 0 |
| 2.65 | 0 | 2.04 | 0.05 | 0 | 0 | 0 | 0 | 14.97 | 0 | 0 | 10.34 | 0 | 0 | 0 | 0 |
| 2.75 | 0 | 0.26 | 0 | 0 | 0 | 0 | 0 | 8.21 | 0 | 0 | 3.22 | 0 | 0 | 0.01 | 0 |
| 2.85 | 0 | 0 | 0 | 0 | 0.17 | 0 | 0 | 1.56 | 0 | 0 | 1.10 | 0 | 0 | 0.10 | 0 |
| 2.95 | 0 | 0 | 0 | 0 | 0.75 | 0 | 0 | 0.21 | 0 | 0 | 0.23 | 0 | 0 | 0.61 | 0 |
| 3.05 | 0 | 0 | 0 | 0 | 2.21 | 0 | 0 | 0.01 | 0 | 0 | 0.07 | 0 | 0 | 1.79 | 0 |
| 3.15 | 0.12 | 0 | 0 | 0.02 | 3.84 | 0 | 0 | 0 | 0 | 0 | 0.02 | 0 | 0 | 3.50 | 0 |
| 3.25 | 0.63 | 0 | 0 | 0.23 | 4.78 | 0 | 0 | 0.01 | 0 | 0 | 0.01 | 0 | 0.05 | 4.77 | 0 |
| 3.35 | 2.30 | 0 | 0 | 1.01 | 5.11 | 0 | 0 | 0 | 0 | 0 | 0 | 0 | 0.27 | 5.19 | 0 |
| 3.45 | 5.38 | 0 | 0 | 2.44 | 4.08 | 0 | 0 | 0 | 0 | 0 | 0.01 | 0 | 1.15 | 4.57 | 0.02 |
| 3.55 | 3.89 | 0 | 0 | 3.76 | 3.03 | 0 | 0 | 0 | 0 | 0 | 0 | 0.01 | 2.57 | 3.55 | 0.05 |
| 3.65 | 3.28 | 0 | 0 | 4.16 | 2.06 | 0 | 0 | 0 | 0.01 | 0 | 0 | 0.05 | 3.39 | 2.43 | 0.14 |
| 3.75 | 2.40 | 0 | 0 | 3.35 | 1.30 | 0 | 0 | 0 | 0.15 | 0 | 0 | 0.29 | 3.11 | 1.61 | 0.34 |
| 3.85 | 2.12 | 0 | 0 | 2.42 | 0.89 | 0 | 0 | 0 | 0.72 | 0 | 0 | 0.90 | 2.54 | 1.09 | 0.57 |
| 3.95 | 1.44 | 0 | 0 | 1.80 | 0.63 | 0 | 0 | 0 | 1.97 | 0 | 0 | 2.62 | 2.04 | 0.74 | 0.70 |
| 4.05 | 0.81 | 0 | 0 | 1.30 | 0.45 | 0 | 0 | 0 | 4.00 | 0 | 0 | 5.03 | 1.54 | 0.53 | 0.87 |
| 4.15 | 0.48 | 0 | 0 | 1.13 | 0.33 | 0 | 0 | 0 | 5.56 | 0 | 0 | 6.04 | 1.31 | 0.40 | 0.93 |
| 4.25 | 0.24 | 0 | 0 | 0.97 | 0.38 | 0 | 0 | 0 | 6.25 | 0 | 0 | 5.62 | 1.15 | 0.31 | 1.01 |
| 4.35 | 0.10 | 0 | 0 | 0.67 | 0.36 | 0 | 0 | 0 | 5.17 | 0 | 0 | 4.57 | 1.00 | 0.26 | 1.10 |
| 4.45 | 0.06 | 0 | 0 | 0.53 | 0.32 | 0 | 0 | 0 | 3.84 | 0 | 0 | 3.31 | 0.77 | 0.21 | 1.16 |
| 4.55 | 0.04 | 0 | 0 | 0.41 | 0.33 | 0 | 0 | 0 | 2.37 | 0 | 0 | 2.07 | 0.67 | 0.19 | 1.38 |
| 4.65 | 0 | 0 | 0 | 0.30 | 0.22 | 0 | 0 | 0 | 1.57 | 0 | 0 | 1.41 | 0.49 | 0.17 | 1.63 |
| 4.75 | 0 | 0.03 | 0.07 | 0.35 | 0.18 | 0 | 0 | 0.01 | 0.89 | 0 | 0.02 | 0.89 | 0.44 | 0.15 | 1.94 |
| 4.85 | 0 | 0.05 | 0.20 | 0.45 | 0.10 | 0 | 0 | 0.10 | 0.46 | 0 | 0.06 | 0.56 | 0.43 | 0.17 | 2.20 |
| 4.95 | 0 | 0.22 | 0.43 | 0.65 | 0.09 | 0 | 0 | 0.21 | 0.28 | 0 | 0.16 | 0.24 | 0.48 | 0.17 | 2.39 |
| 5.05 | 0 | 0.60 | 1.02 | 0.93 | 0.05 | 0 | 0 | 0.53 | 0.11 | 0 | 0.38 | 0.13 | 0.62 | 0.18 | 2.53 |
| 5.15 | 0 | 0.68 | 1.54 | 0.99 | 0.03 | 0 | 0 | 1.05 | 0.03 | 0 | 0.75 | 0.05 | 0.78 | 0.20 | 2.45 |
| 5.25 | 0 | 1.18 | 2.39 | 0.75 | 0.02 | 0 | 0 | 1.32 | 0.04 | 0 | 1.10 | 0.02 | 0.94 | 0.21 | 2.12 |
| 5.35 | 0 | 0.89 | 2.90 | 0.66 | 0.07 | 0 | 0 | 1.59 | 0.07 | 0 | 1.44 | 0.06 | 0.94 | 0.22 | 1.78 |
| 5.45 | 0.01 | 0.76 | 2.62 | 0.66 | 0.15 | 0 | 0 | 1.63 | 0.20 | 0 | 1.38 | 0.18 | 0.87 | 0.22 | 1.44 |
| 5.55 | 0.05 | 0.63 | 2.17 | 0.77 | 0.39 | 0 | 0 | 1.50 | 0.37 | 0 | 1.21 | 0.33 | 0.87 | 0.28 | 1.18 |
| 5.65 | 0.22 | 0.30 | 1.55 | 0.88 | 0.72 | 0 | 0 | 1.17 | 0.74 | 0 | 1.04 | 0.69 | 0.90 | 0.42 | 0.93 |
| 5.75 | 0.51 | 0.24 | 1.49 | 0.95 | 1.06 | 0 | 0 | 0.93 | 1.06 | 0 | 0.87 | 1.10 | 0.95 | 0.70 | 0.75 |
| 5.85 | 0.85 | 0.26 | 1.24 | 0.98 | 1.63 | 0 | 0 | 1.08 | 1.39 | 0 | 1.08 | 1.61 | 1.09 | 1.09 | 0.61 |
| 5.95 | 1.44 | 0.42 | 1.54 | 1.15 | 1.97 | 0 | 0 | 1.35 | 1.60 | 0 | 1.32 | 1.78 | 1.24 | 1.50 | 0.52 |

At 375 K:

| r (Å) | Cl–Cl | Cl–Sc | Cl–Fe | Cl–Br | Cl–Tl | Sc–Sc | Sc–Fe | Sc–Br | Sc–Tl | Fe–Fe | Fe–Br | Fe–Tl | Br–Br | Br–Tl | Tl–Tl |
| --- | --- | --- | --- | --- | --- | --- | --- | --- | --- | --- | --- | --- | --- | --- | --- |
| 2.15 | 0 | 0 | 1.18 | 0 | 0 | 0 | 0 | 0 | 0 | 0 | 0 | 0 | 0 | 0 | 0 |
| 2.25 | 0 | 1.39 | 7.34 | 0 | 0 | 0 | 0 | 0 | 0 | 0 | 0.01 | 0 | 0 | 0 | 0 |
| 2.35 | 0 | 18.83 | 10.89 | 0 | 0 | 0 | 0 | 0.04 | 0 | 0 | 1.96 | 0 | 0 | 0 | 0 |
| 2.45 | 0 | 33.08 | 5.86 | 0 | 0 | 0 | 0 | 0.93 | 0 | 0 | 10.74 | 0 | 0 | 0 | 0 |
| 2.55 | 0 | 19.19 | 2.09 | 0 | 0 | 0 | 0 | 7.83 | 0 | 0 | 15.16 | 0 | 0 | 0 | 0 |
| 2.65 | 0 | 4.28 | 0.51 | 0 | 0 | 0 | 0 | 13.36 | 0 | 0 | 9.25 | 0 | 0 | 0 | 0 |
| 2.75 | 0 | 0.37 | 0.05 | 0 | 0.03 | 0 | 0 | 7.66 | 0 | 0 | 3.92 | 0 | 0 | 0.01 | 0 |
| 2.85 | 0 | 0.05 | 0 | 0 | 0.34 | 0 | 0 | 2.36 | 0 | 0 | 1.41 | 0 | 0 | 0.18 | 0 |
| 2.95 | 0 | 0 | 0.05 | 0 | 0.96 | 0 | 0 | 0.52 | 0 | 0 | 0.45 | 0 | 0 | 0.82 | 0 |
| 3.05 | 0 | 0 | 0 | 0.01 | 2.24 | 0 | 0 | 0.14 | 0 | 0 | 0.11 | 0 | 0 | 1.89 | 0 |
| 3.15 | 0.36 | 0 | 0 | 0.03 | 3.51 | 0 | 0 | 0.01 | 0 | 0 | 0.04 | 0 | 0.01 | 3.45 | 0 |
| 3.25 | 0.82 | 0 | 0 | 0.31 | 4.27 | 0 | 0 | 0 | 0 | 0 | 0.03 | 0 | 0.08 | 4.54 | 0 |
| 3.35 | 2.47 | 0 | 0 | 1.07 | 4.71 | 0 | 0 | 0 | 0 | 0 | 0 | 0 | 0.38 | 4.88 | 0.01 |
| 3.45 | 3.54 | 0 | 0 | 2.38 | 4.19 | 0 | 0 | 0 | 0 | 0 | 0 | 0 | 1.30 | 4.33 | 0.02 |
| 3.55 | 4.44 | 0 | 0 | 3.64 | 2.93 | 0 | 0 | 0 | 0 | 0 | 0.01 | 0 | 2.42 | 3.39 | 0.07 |
| 3.65 | 3.31 | 0 | 0 | 3.96 | 2.35 | 0 | 0 | 0 | 0.04 | 0 | 0 | 0.09 | 3.13 | 2.50 | 0.21 |
| 3.75 | 2.55 | 0 | 0 | 3.28 | 1.54 | 0 | 0 | 0 | 0.16 | 0 | 0 | 0.38 | 3.04 | 1.70 | 0.31 |
| 3.85 | 1.85 | 0 | 0 | 2.52 | 1.06 | 0 | 0 | 0 | 0.61 | 0 | 0 | 1.18 | 2.55 | 1.20 | 0.62 |
| 3.95 | 1.51 | 0 | 0 | 1.84 | 0.64 | 0 | 0 | 0 | 2.11 | 0 | 0 | 2.61 | 2.01 | 0.84 | 0.68 |
| 4.05 | 1.14 | 0 | 0 | 1.38 | 0.51 | 0 | 0 | 0 | 3.70 | 0 | 0 | 4.34 | 1.57 | 0.61 | 0.87 |
| 4.15 | 0.76 | 0 | 0 | 1.10 | 0.44 | 0 | 0 | 0 | 5.33 | 0 | 0 | 5.59 | 1.35 | 0.48 | 0.99 |
| 4.25 | 0.40 | 0 | 0 | 0.92 | 0.36 | 0 | 0 | 0 | 5.76 | 0 | 0 | 5.42 | 1.19 | 0.35 | 0.98 |
| 4.35 | 0.10 | 0 | 0 | 0.74 | 0.33 | 0 | 0 | 0 | 5.03 | 0 | 0 | 4.49 | 0.97 | 0.30 | 1.12 |
| 4.45 | 0.04 | 0 | 0 | 0.50 | 0.35 | 0 | 0 | 0 | 3.81 | 0 | 0 | 3.38 | 0.82 | 0.27 | 1.21 |
| 4.55 | 0.02 | 0 | 0 | 0.43 | 0.30 | 0 | 0 | 0 | 2.65 | 0 | 0 | 2.24 | 0.65 | 0.20 | 1.40 |
| 4.65 | 0.02 | 0 | 0.02 | 0.35 | 0.22 | 0 | 0 | 0 | 1.81 | 0 | 0 | 1.58 | 0.56 | 0.18 | 1.49 |
| 4.75 | 0 | 0.05 | 0.03 | 0.40 | 0.19 | 0 | 0 | 0.04 | 1.00 | 0 | 0.02 | 0.93 | 0.45 | 0.18 | 1.71 |
| 4.85 | 0 | 0.03 | 0.10 | 0.47 | 0.12 | 0 | 0 | 0.11 | 0.66 | 0 | 0.04 | 0.73 | 0.46 | 0.16 | 2.14 |
| 4.95 | 0 | 0.24 | 0.65 | 0.74 | 0.10 | 0 | 0 | 0.25 | 0.43 | 0 | 0.19 | 0.43 | 0.54 | 0.15 | 2.28 |
| 5.05 | 0 | 0.36 | 0.73 | 0.90 | 0.06 | 0 | 0 | 0.41 | 0.19 | 0 | 0.41 | 0.22 | 0.66 | 0.17 | 2.40 |
| 5.15 | 0 | 0.69 | 1.36 | 0.94 | 0.02 | 0 | 0 | 0.86 | 0.10 | 0 | 0.68 | 0.13 | 0.81 | 0.20 | 2.29 |
| 5.25 | 0 | 0.95 | 2.12 | 0.77 | 0.04 | 0 | 0 | 1.14 | 0.09 | 0 | 1.02 | 0.10 | 0.89 | 0.19 | 2.19 |
| 5.35 | 0 | 1.05 | 2.87 | 0.70 | 0.07 | 0 | 0 | 1.55 | 0.08 | 0 | 1.33 | 0.11 | 0.91 | 0.20 | 1.89 |
| 5.45 | 0.03 | 0.90 | 2.92 | 0.68 | 0.18 | 0 | 0 | 1.72 | 0.25 | 0 | 1.35 | 0.20 | 0.85 | 0.23 | 1.59 |
| 5.55 | 0.06 | 0.45 | 2.16 | 0.77 | 0.35 | 0 | 0 | 1.54 | 0.49 | 0 | 1.32 | 0.42 | 0.84 | 0.33 | 1.30 |
| 5.65 | 0.22 | 0.37 | 1.88 | 0.83 | 0.68 | 0 | 0 | 1.33 | 0.76 | 0 | 1.06 | 0.74 | 0.84 | 0.46 | 1.02 |
| 5.75 | 0.46 | 0.39 | 1.40 | 0.96 | 1.05 | 0 | 0 | 1.01 | 1.07 | 0 | 0.96 | 1.21 | 0.92 | 0.70 | 0.82 |
| 5.85 | 0.93 | 0.33 | 1.37 | 0.98 | 1.45 | 0 | 0 | 1.18 | 1.34 | 0 | 1.08 | 1.52 | 1.05 | 1.07 | 0.66 |
| 5.95 | 1.24 | 0.43 | 1.43 | 1.13 | 1.93 | 0 | 0 | 1.40 | 1.53 | 0 | 1.22 | 1.65 | 1.22 | 1.43 | 0.57 |

At 450 K:

| r (Å) | Cl–Cl | Cl–Sc | Cl–Fe | Cl–Br | Cl–Tl | Sc–Sc | Sc–Fe | Sc–Br | Sc–Tl | Fe–Fe | Fe–Br | Fe–Tl | Br–Br | Br–Tl | Tl–Tl |
| --- | --- | --- | --- | --- | --- | --- | --- | --- | --- | --- | --- | --- | --- | --- | --- |
| 2.05 | 0 | 0 | 0.09 | 0 | 0 | 0 | 0 | 0 | 0 | 0 | 0 | 0 | 0 | 0 | 0 |
| 2.15 | 0 | 0 | 1.54 | 0 | 0 | 0 | 0 | 0 | 0 | 0 | 0 | 0 | 0 | 0 | 0 |
| 2.25 | 0 | 1.80 | 7.60 | 0 | 0 | 0 | 0 | 0 | 0 | 0 | 0.09 | 0 | 0 | 0 | 0 |
| 2.35 | 0 | 17.73 | 11.09 | 0 | 0 | 0 | 0 | 0.01 | 0 | 0 | 3.15 | 0 | 0 | 0 | 0 |
| 2.45 | 0 | 33.51 | 5.72 | 0 | 0 | 0 | 0 | 1.19 | 0 | 0 | 10.60 | 0 | 0 | 0 | 0 |
| 2.55 | 0 | 18.84 | 2.06 | 0 | 0 | 0 | 0 | 8.01 | 0 | 0 | 13.69 | 0 | 0 | 0 | 0 |
| 2.65 | 0 | 5.33 | 0.29 | 0 | 0.01 | 0 | 0 | 12.42 | 0 | 0 | 8.94 | 0 | 0 | 0 | 0 |
| 2.75 | 0 | 0.49 | 0.11 | 0 | 0.08 | 0 | 0 | 7.83 | 0 | 0 | 4.03 | 0 | 0 | 0.04 | 0 |
| 2.85 | 0 | 0.15 | 0 | 0 | 0.39 | 0 | 0 | 2.89 | 0 | 0 | 1.83 | 0 | 0 | 0.30 | 0 |
| 2.95 | 0 | 0.09 | 0 | 0 | 1.24 | 0 | 0 | 0.71 | 0 | 0 | 0.64 | 0 | 0 | 1.03 | 0 |
| 3.05 | 0 | 0 | 0 | 0.01 | 2.44 | 0 | 0 | 0.14 | 0 | 0 | 0.25 | 0 | 0 | 2.11 | 0 |
| 3.15 | 0.32 | 0 | 0 | 0.11 | 3.58 | 0 | 0 | 0.03 | 0 | 0 | 0.12 | 0 | 0.02 | 3.33 | 0 |
| 3.25 | 0.91 | 0 | 0 | 0.48 | 3.85 | 0 | 0 | 0 | 0 | 0 | 0.05 | 0 | 0.12 | 4.23 | 0 |
| 3.35 | 2.00 | 0 | 0 | 1.30 | 4.08 | 0 | 0 | 0 | 0 | 0 | 0.05 | 0 | 0.50 | 4.44 | 0.01 |
| 3.45 | 3.45 | 0 | 0 | 2.41 | 3.61 | 0 | 0 | 0 | 0 | 0 | 0.01 | 0 | 1.32 | 3.97 | 0.03 |
| 3.55 | 3.97 | 0 | 0 | 3.35 | 3.04 | 0 | 0 | 0 | 0.01 | 0 | 0.02 | 0 | 2.34 | 3.24 | 0.10 |
| 3.65 | 3.21 | 0 | 0 | 3.64 | 2.36 | 0 | 0 | 0 | 0.04 | 0 | 0.03 | 0.13 | 2.91 | 2.51 | 0.17 |
| 3.75 | 2.50 | 0 | 0 | 2.95 | 1.63 | 0 | 0 | 0 | 0.23 | 0 | 0.01 | 0.53 | 3.00 | 1.88 | 0.28 |
| 3.85 | 1.96 | 0 | 0 | 2.48 | 1.27 | 0 | 0 | 0 | 0.75 | 0 | 0 | 1.31 | 2.43 | 1.33 | 0.43 |
| 3.95 | 1.73 | 0 | 0 | 1.80 | 0.91 | 0 | 0 | 0 | 1.93 | 0 | 0 | 2.38 | 1.94 | 1.03 | 0.68 |
| 4.05 | 1.21 | 0 | 0 | 1.48 | 0.67 | 0 | 0 | 0 | 3.52 | 0 | 0 | 4.01 | 1.57 | 0.77 | 0.84 |
| 4.15 | 0.89 | 0 | 0 | 1.24 | 0.52 | 0 | 0 | 0 | 4.97 | 0 | 0 | 4.78 | 1.33 | 0.54 | 0.92 |
| 4.25 | 0.56 | 0 | 0 | 0.97 | 0.42 | 0 | 0 | 0 | 5.15 | 0 | 0 | 5.34 | 1.19 | 0.45 | 1.02 |
| 4.35 | 0.26 | 0 | 0 | 0.79 | 0.41 | 0 | 0 | 0 | 4.91 | 0 | 0 | 4.67 | 1.00 | 0.34 | 1.17 |
| 4.45 | 0.16 | 0 | 0 | 0.61 | 0.28 | 0 | 0 | 0 | 3.96 | 0 | 0 | 3.60 | 0.89 | 0.25 | 1.34 |
| 4.55 | 0.06 | 0 | 0 | 0.49 | 0.26 | 0 | 0 | 0 | 3.04 | 0 | 0 | 2.49 | 0.76 | 0.23 | 1.48 |
| 4.65 | 0.04 | 0 | 0.04 | 0.44 | 0.24 | 0 | 0 | 0.01 | 2.07 | 0 | 0.01 | 1.84 | 0.60 | 0.21 | 1.61 |
| 4.75 | 0.02 | 0.04 | 0.04 | 0.42 | 0.21 | 0 | 0 | 0.03 | 1.26 | 0 | 0.04 | 1.17 | 0.52 | 0.17 | 1.82 |
| 4.85 | 0 | 0 | 0.15 | 0.56 | 0.15 | 0 | 0 | 0.10 | 0.77 | 0 | 0.06 | 0.75 | 0.55 | 0.17 | 2.06 |
| 4.95 | 0.02 | 0.13 | 0.33 | 0.70 | 0.11 | 0 | 0 | 0.19 | 0.47 | 0 | 0.21 | 0.45 | 0.56 | 0.17 | 2.20 |
| 5.05 | 0 | 0.33 | 0.92 | 0.90 | 0.08 | 0 | 0 | 0.38 | 0.23 | 0 | 0.30 | 0.26 | 0.66 | 0.17 | 2.19 |
| 5.15 | 0 | 0.45 | 1.21 | 0.91 | 0.06 | 0 | 0 | 0.70 | 0.13 | 0 | 0.63 | 0.19 | 0.76 | 0.19 | 2.23 |
| 5.25 | 0 | 0.59 | 1.69 | 0.75 | 0.08 | 0 | 0 | 0.98 | 0.12 | 0 | 0.93 | 0.12 | 0.89 | 0.19 | 1.98 |
| 5.35 | 0.07 | 1.00 | 2.17 | 0.65 | 0.15 | 0 | 0 | 1.43 | 0.13 | 0 | 1.07 | 0.13 | 0.85 | 0.21 | 1.87 |
| 5.45 | 0.05 | 0.99 | 2.28 | 0.62 | 0.23 | 0 | 0 | 1.50 | 0.21 | 0 | 1.23 | 0.20 | 0.83 | 0.25 | 1.58 |
| 5.55 | 0.12 | 0.81 | 2.58 | 0.69 | 0.43 | 0 | 0 | 1.65 | 0.53 | 0 | 1.24 | 0.46 | 0.82 | 0.35 | 1.30 |
| 5.65 | 0.23 | 0.57 | 2.01 | 0.83 | 0.69 | 0 | 0 | 1.35 | 0.70 | 0 | 1.23 | 0.75 | 0.84 | 0.52 | 1.12 |
| 5.75 | 0.45 | 0.48 | 1.68 | 0.93 | 1.03 | 0 | 0 | 1.23 | 1.01 | 0 | 1.13 | 1.02 | 0.93 | 0.75 | 0.94 |
| 5.85 | 0.77 | 0.38 | 1.60 | 1.01 | 1.40 | 0 | 0 | 1.28 | 1.29 | 0 | 1.15 | 1.39 | 1.03 | 1.05 | 0.71 |
| 5.95 | 1.15 | 0.53 | 1.48 | 1.11 | 1.78 | 0 | 0 | 1.35 | 1.45 | 0 | 1.28 | 1.51 | 1.17 | 1.35 | 0.60 |

At 550 K:

| r (Å) | Cl–Cl | Cl–Sc | Cl–Fe | Cl–Br | Cl–Tl | Sc–Sc | Sc–Fe | Sc–Br | Sc–Tl | Fe–Fe | Fe–Br | Fe–Tl | Br–Br | Br–Tl | Tl–Tl |
| --- | --- | --- | --- | --- | --- | --- | --- | --- | --- | --- | --- | --- | --- | --- | --- |
| 2.15 | 0 | 0 | 2.00 | 0 | 0 | 0 | 0 | 0 | 0 | 0 | 0 | 0 | 0 | 0 | 0 |
| 2.25 | 0 | 2.62 | 8.39 | 0 | 0 | 0 | 0 | 0 | 0 | 0 | 0.38 | 0 | 0 | 0 | 0 |
| 2.35 | 0 | 18.14 | 9.64 | 0 | 0 | 0 | 0 | 0.07 | 0 | 0 | 3.79 | 0 | 0 | 0 | 0 |
| 2.45 | 0 | 31.57 | 5.34 | 0 | 0 | 0 | 0 | 1.90 | 0 | 0 | 11.11 | 0 | 0 | 0 | 0 |
| 2.55 | 0 | 18.99 | 2.99 | 0 | 0.01 | 0 | 0 | 7.72 | 0 | 0 | 11.95 | 0 | 0 | 0 | 0 |
| 2.65 | 0 | 6.27 | 0.47 | 0 | 0.03 | 0 | 0 | 11.28 | 0 | 0 | 8.38 | 0 | 0 | 0.01 | 0 |
| 2.75 | 0 | 1.14 | 0.11 | 0 | 0.23 | 0 | 0 | 7.82 | 0 | 0 | 4.37 | 0 | 0 | 0.11 | 0 |
| 2.85 | 0 | 0.31 | 0 | 0 | 0.57 | 0 | 0 | 3.47 | 0 | 0 | 1.94 | 0 | 0 | 0.47 | 0 |
| 2.95 | 0 | 0 | 0 | 0 | 1.63 | 0 | 0 | 0.95 | 0 | 0 | 0.91 | 0 | 0 | 1.18 | 0 |
| 3.05 | 0.17 | 0 | 0 | 0.02 | 2.44 | 0 | 0 | 0.30 | 0 | 0 | 0.39 | 0 | 0.01 | 2.24 | 0 |
| 3.15 | 0.57 | 0 | 0 | 0.14 | 3.23 | 0 | 0 | 0.08 | 0 | 0 | 0.22 | 0 | 0.04 | 3.32 | 0 |
| 3.25 | 1.20 | 0 | 0 | 0.61 | 3.58 | 0 | 0 | 0.01 | 0 | 0 | 0.12 | 0 | 0.19 | 3.88 | 0 |
| 3.35 | 2.59 | 0 | 0 | 1.45 | 3.55 | 0 | 0 | 0 | 0 | 0 | 0.06 | 0.01 | 0.60 | 3.94 | 0.03 |
| 3.45 | 3.22 | 0 | 0 | 2.52 | 3.19 | 0 | 0 | 0.01 | 0 | 0 | 0.08 | 0.01 | 1.44 | 3.69 | 0.03 |
| 3.55 | 3.70 | 0 | 0 | 3.24 | 2.78 | 0 | 0 | 0 | 0.02 | 0 | 0.07 | 0.08 | 2.36 | 2.99 | 0.10 |
| 3.65 | 3.13 | 0 | 0 | 3.52 | 2.27 | 0 | 0 | 0 | 0.09 | 0 | 0.04 | 0.19 | 2.66 | 2.40 | 0.24 |
| 3.75 | 2.45 | 0 | 0 | 2.94 | 1.81 | 0 | 0 | 0 | 0.46 | 0 | 0.01 | 0.58 | 2.83 | 1.91 | 0.37 |
| 3.85 | 1.77 | 0 | 0 | 2.20 | 1.46 | 0 | 0 | 0 | 1.01 | 0 | 0.01 | 1.45 | 2.43 | 1.53 | 0.52 |
| 3.95 | 1.15 | 0 | 0 | 1.85 | 1.17 | 0 | 0 | 0 | 1.89 | 0 | 0.01 | 2.41 | 2.04 | 1.15 | 0.68 |
| 4.05 | 1.19 | 0 | 0 | 1.45 | 0.82 | 0 | 0 | 0 | 3.11 | 0 | 0 | 3.61 | 1.62 | 0.90 | 0.83 |
| 4.15 | 1.00 | 0 | 0 | 1.21 | 0.65 | 0 | 0 | 0 | 4.17 | 0 | 0 | 4.16 | 1.30 | 0.69 | 1.02 |
| 4.25 | 0.54 | 0 | 0 | 0.93 | 0.54 | 0 | 0 | 0 | 4.44 | 0 | 0.01 | 4.54 | 1.09 | 0.59 | 1.07 |
| 4.35 | 0.54 | 0 | 0 | 0.81 | 0.43 | 0 | 0 | 0 | 4.38 | 0 | 0.01 | 4.24 | 0.94 | 0.43 | 1.25 |
| 4.45 | 0.21 | 0 | 0 | 0.61 | 0.37 | 0 | 0 | 0 | 4.04 | 0 | 0.01 | 3.81 | 0.87 | 0.34 | 1.38 |
| 4.55 | 0.24 | 0 | 0.02 | 0.55 | 0.29 | 0 | 0 | 0.01 | 3.15 | 0 | 0.02 | 2.62 | 0.72 | 0.32 | 1.56 |
| 4.65 | 0 | 0 | 0.04 | 0.50 | 0.22 | 0 | 0 | 0.02 | 2.23 | 0 | 0.02 | 2.04 | 0.65 | 0.27 | 1.63 |
| 4.75 | 0.02 | 0.02 | 0.09 | 0.53 | 0.19 | 0 | 0 | 0.05 | 1.57 | 0 | 0.07 | 1.43 | 0.56 | 0.23 | 1.81 |
| 4.85 | 0 | 0.10 | 0.19 | 0.55 | 0.18 | 0 | 0 | 0.10 | 1.09 | 0 | 0.11 | 1.00 | 0.57 | 0.20 | 1.80 |
| 4.95 | 0 | 0.08 | 0.63 | 0.66 | 0.11 | 0 | 0 | 0.27 | 0.74 | 0 | 0.25 | 0.65 | 0.64 | 0.18 | 1.92 |
| 5.05 | 0 | 0.18 | 0.72 | 0.85 | 0.12 | 0 | 0 | 0.46 | 0.45 | 0 | 0.37 | 0.47 | 0.69 | 0.17 | 1.97 |
| 5.15 | 0.02 | 0.51 | 1.52 | 0.93 | 0.09 | 0 | 0 | 0.70 | 0.35 | 0 | 0.58 | 0.36 | 0.76 | 0.18 | 1.93 |
| 5.25 | 0.01 | 0.86 | 1.95 | 0.78 | 0.12 | 0 | 0 | 0.99 | 0.26 | 0 | 0.81 | 0.29 | 0.87 | 0.19 | 1.89 |
| 5.35 | 0.03 | 0.77 | 2.02 | 0.71 | 0.18 | 0 | 0 | 1.16 | 0.26 | 0 | 1.02 | 0.24 | 0.85 | 0.22 | 1.72 |
| 5.45 | 0.03 | 0.67 | 1.99 | 0.70 | 0.34 | 0 | 0 | 1.37 | 0.42 | 0 | 1.11 | 0.36 | 0.83 | 0.29 | 1.55 |
| 5.55 | 0.15 | 0.81 | 2.13 | 0.74 | 0.49 | 0 | 0 | 1.43 | 0.55 | 0 | 1.25 | 0.57 | 0.81 | 0.37 | 1.36 |
| 5.65 | 0.27 | 0.50 | 2.12 | 0.82 | 0.76 | 0 | 0 | 1.42 | 0.72 | 0 | 1.23 | 0.81 | 0.84 | 0.56 | 1.21 |
| 5.75 | 0.43 | 0.68 | 1.78 | 0.86 | 1.07 | 0 | 0 | 1.40 | 0.93 | 0 | 1.22 | 0.92 | 0.92 | 0.77 | 1.01 |
| 5.85 | 0.74 | 0.41 | 1.80 | 1.01 | 1.38 | 0 | 0 | 1.42 | 1.16 | 0 | 1.27 | 1.26 | 1.00 | 1.03 | 0.89 |
| 5.95 | 1.04 | 0.62 | 1.54 | 1.08 | 1.53 | 0 | 0 | 1.34 | 1.18 | 0 | 1.32 | 1.32 | 1.12 | 1.26 | 0.73 |

At 625 K:

| r (Å) | Cl–Cl | Cl–Sc | Cl–Fe | Cl–Br | Cl–Tl | Sc–Sc | Sc–Fe | Sc–Br | Sc–Tl | Fe–Fe | Fe–Br | Fe–Tl | Br–Br | Br–Tl | Tl–Tl |
| --- | --- | --- | --- | --- | --- | --- | --- | --- | --- | --- | --- | --- | --- | --- | --- |
| 2.05 | 0 | 0 | 0.29 | 0 | 0 | 0 | 0 | 0 | 0 | 0 | 0 | 0 | 0 | 0 | 0 |
| 2.15 | 0 | 0 | 2.94 | 0 | 0 | 0 | 0 | 0 | 0 | 0 | 0.07 | 0 | 0 | 0 | 0 |
| 2.25 | 0 | 3.25 | 8.31 | 0 | 0 | 0 | 0 | 0 | 0 | 0 | 1.07 | 0 | 0 | 0 | 0 |
| 2.35 | 0 | 20.51 | 9.30 | 0 | 0 | 0 | 0 | 0.11 | 0 | 0 | 5.32 | 0 | 0 | 0 | 0 |
| 2.45 | 0 | 29.31 | 5.49 | 0 | 0 | 0 | 0 | 2.17 | 0 | 0 | 10.21 | 0 | 0 | 0 | 0 |
| 2.55 | 0 | 18.11 | 2.01 | 0 | 0.01 | 0 | 0 | 7.75 | 0 | 0 | 11.03 | 0 | 0 | 0 | 0 |
| 2.65 | 0 | 6.67 | 0.71 | 0 | 0.04 | 0 | 0 | 10.61 | 0 | 0 | 7.20 | 0 | 0 | 0.02 | 0 |
| 2.75 | 0 | 1.99 | 0.22 | 0 | 0.23 | 0 | 0 | 7.95 | 0 | 0 | 4.30 | 0 | 0 | 0.17 | 0 |
| 2.85 | 0 | 0.41 | 0.05 | 0 | 0.66 | 0 | 0 | 3.44 | 0 | 0 | 2.19 | 0 | 0 | 0.61 | 0 |
| 2.95 | 0 | 0.05 | 0 | 0 | 1.56 | 0 | 0 | 1.25 | 0 | 0 | 0.97 | 0 | 0 | 1.40 | 0 |
| 3.05 | 0.27 | 0 | 0.04 | 0.06 | 2.53 | 0 | 0 | 0.44 | 0 | 0 | 0.51 | 0 | 0.01 | 2.33 | 0 |
| 3.15 | 0.50 | 0 | 0.08 | 0.21 | 3.09 | 0 | 0 | 0.20 | 0.01 | 0 | 0.30 | 0 | 0.07 | 3.14 | 0.01 |
| 3.25 | 1.37 | 0 | 0 | 0.64 | 3.47 | 0 | 0 | 0.04 | 0 | 0 | 0.23 | 0 | 0.23 | 3.63 | 0.01 |
| 3.35 | 2.63 | 0 | 0 | 1.54 | 3.19 | 0 | 0 | 0.01 | 0 | 0 | 0.17 | 0 | 0.74 | 3.65 | 0.02 |
| 3.45 | 3.53 | 0 | 0 | 2.55 | 2.98 | 0 | 0 | 0.01 | 0.03 | 0 | 0.15 | 0.03 | 1.45 | 3.37 | 0.11 |
| 3.55 | 3.86 | 0 | 0 | 3.20 | 2.81 | 0 | 0 | 0.01 | 0.02 | 0 | 0.10 | 0.12 | 2.07 | 2.92 | 0.16 |
| 3.65 | 2.97 | 0 | 0 | 3.04 | 2.16 | 0 | 0 | 0.01 | 0.09 | 0 | 0.09 | 0.30 | 2.59 | 2.45 | 0.26 |
| 3.75 | 2.23 | 0 | 0.03 | 2.94 | 1.85 | 0 | 0 | 0 | 0.47 | 0 | 0.07 | 0.77 | 2.59 | 1.96 | 0.35 |
| 3.85 | 1.68 | 0 | 0 | 2.42 | 1.51 | 0 | 0 | 0 | 0.94 | 0 | 0.05 | 1.46 | 2.34 | 1.53 | 0.47 |
| 3.95 | 1.22 | 0 | 0 | 1.72 | 1.19 | 0 | 0 | 0 | 2.00 | 0 | 0.07 | 2.21 | 1.96 | 1.22 | 0.68 |
| 4.05 | 1.34 | 0 | 0 | 1.29 | 0.91 | 0 | 0 | 0 | 2.69 | 0 | 0.03 | 3.23 | 1.60 | 0.98 | 0.74 |
| 4.15 | 0.68 | 0 | 0 | 1.18 | 0.82 | 0 | 0 | 0 | 3.71 | 0 | 0.02 | 4.06 | 1.39 | 0.75 | 0.96 |
| 4.25 | 0.50 | 0.02 | 0 | 0.88 | 0.52 | 0 | 0 | 0 | 4.33 | 0 | 0.02 | 4.04 | 1.20 | 0.60 | 1.19 |
| 4.35 | 0.57 | 0 | 0 | 0.81 | 0.53 | 0 | 0 | 0 | 4.06 | 0 | 0.01 | 4.15 | 1.04 | 0.54 | 1.16 |
| 4.45 | 0.19 | 0 | 0.02 | 0.69 | 0.36 | 0 | 0 | 0 | 3.84 | 0 | 0.02 | 3.42 | 0.92 | 0.41 | 1.40 |
| 4.55 | 0.14 | 0 | 0.10 | 0.63 | 0.32 | 0 | 0 | 0.01 | 3.29 | 0 | 0.04 | 2.83 | 0.81 | 0.35 | 1.51 |
| 4.65 | 0.15 | 0 | 0.08 | 0.66 | 0.29 | 0 | 0 | 0.01 | 2.49 | 0 | 0.04 | 2.17 | 0.70 | 0.30 | 1.66 |
| 4.75 | 0.09 | 0.04 | 0.28 | 0.54 | 0.21 | 0 | 0 | 0.06 | 1.78 | 0 | 0.08 | 1.59 | 0.64 | 0.27 | 1.77 |
| 4.85 | 0.09 | 0.14 | 0.51 | 0.62 | 0.21 | 0 | 0 | 0.13 | 1.33 | 0 | 0.14 | 1.26 | 0.61 | 0.23 | 1.83 |
| 4.95 | 0.02 | 0.20 | 0.56 | 0.75 | 0.18 | 0 | 0 | 0.28 | 0.97 | 0 | 0.22 | 0.82 | 0.65 | 0.24 | 1.94 |
| 5.05 | 0.03 | 0.31 | 0.99 | 0.93 | 0.16 | 0 | 0 | 0.45 | 0.56 | 0 | 0.42 | 0.58 | 0.66 | 0.19 | 1.92 |
| 5.15 | 0 | 0.39 | 1.24 | 0.85 | 0.16 | 0 | 0 | 0.55 | 0.42 | 0 | 0.49 | 0.48 | 0.76 | 0.21 | 1.82 |
| 5.25 | 0.05 | 0.59 | 1.30 | 0.77 | 0.18 | 0 | 0 | 0.78 | 0.40 | 0 | 0.65 | 0.37 | 0.82 | 0.21 | 1.69 |
| 5.35 | 0.04 | 0.74 | 1.62 | 0.71 | 0.28 | 0 | 0 | 1.05 | 0.36 | 0 | 0.96 | 0.35 | 0.84 | 0.26 | 1.72 |
| 5.45 | 0.24 | 0.48 | 1.85 | 0.64 | 0.37 | 0 | 0 | 1.23 | 0.48 | 0 | 1.02 | 0.44 | 0.84 | 0.34 | 1.52 |
| 5.55 | 0.20 | 0.65 | 1.84 | 0.73 | 0.50 | 0 | 0 | 1.37 | 0.49 | 0 | 1.16 | 0.59 | 0.84 | 0.41 | 1.36 |
| 5.65 | 0.43 | 0.71 | 1.95 | 0.82 | 0.77 | 0 | 0 | 1.44 | 0.74 | 0 | 1.20 | 0.77 | 0.86 | 0.58 | 1.18 |
| 5.75 | 0.63 | 0.55 | 1.90 | 0.83 | 1.09 | 0 | 0 | 1.47 | 0.92 | 0 | 1.27 | 0.91 | 0.91 | 0.77 | 1.07 |
| 5.85 | 0.62 | 0.56 | 2.02 | 0.94 | 1.25 | 0 | 0 | 1.34 | 1.06 | 0 | 1.32 | 1.01 | 1.01 | 1.00 | 0.98 |
| 5.95 | 0.99 | 0.79 | 1.55 | 0.97 | 1.44 | 0 | 0 | 1.34 | 1.22 | 0 | 1.44 | 1.22 | 1.08 | 1.21 | 0.76 |

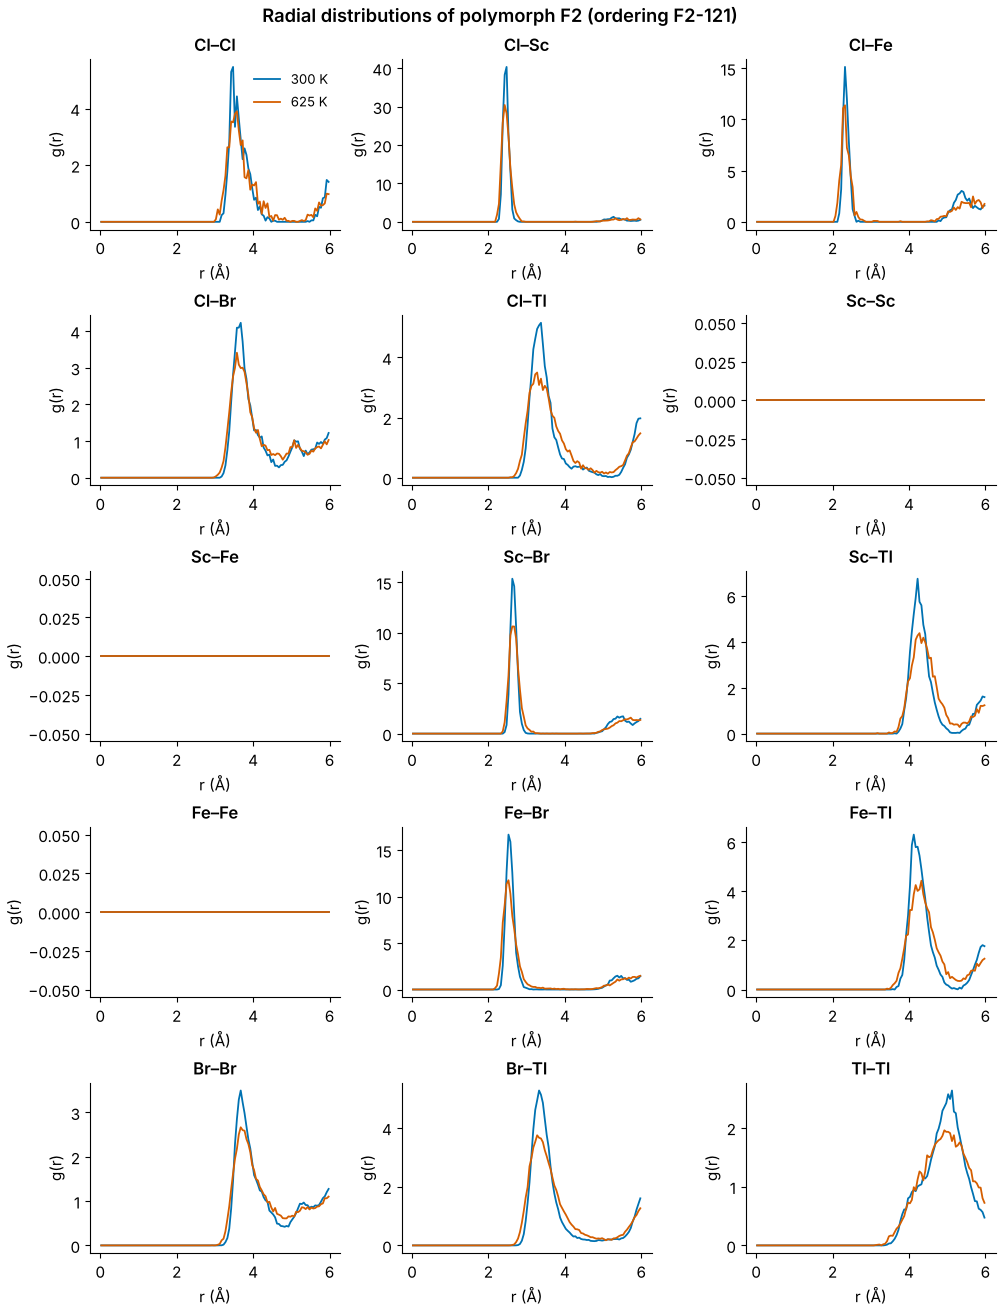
The radial distribution of each pair of elements in polymorph F2 (ordering F2-121), at 300 and 625 K.

The number of neighbours is the integral of 4πr²ρ g(r) out to the minimum after the first peak, on the finer steps. A peak under 0.8 doesn't count, and a pair is left out unless g(r), smoothed, then falls to under 1 and under 0.6 of the peak within the range gathered.

| T (K) | Pair | Peak (Å) | Height | Minimum (Å) | Of the second round the first | Of the first round the second |
| --- | --- | --- | --- | --- | --- | --- |
| 300 | Cl–Cl | 3.48 | 5.5 | 4.75 | 1.00 | 1.00 |
| 375 | Cl–Cl | 3.58 | 4.8 | 4.85 | 1.00 | 1.00 |
| 450 | Cl–Cl | 3.53 | 4.0 | 5.15 | 1.00 | 1.00 |
| 550 | Cl–Cl | 3.48 | 3.9 | 4.90 | 1.00 | 1.00 |
| 625 | Cl–Cl | 3.58 | 3.9 | 5.15 | 1.00 | 1.00 |
| 300 | Cl–Sc | 2.48 | 40.3 | 2.95 | 0.75 | 1.50 |
| 375 | Cl–Sc | 2.43 | 35.4 | 3.00 | 0.75 | 1.50 |
| 450 | Cl–Sc | 2.48 | 36.7 | 3.10 | 0.75 | 1.50 |
| 550 | Cl–Sc | 2.48 | 31.7 | 3.05 | 0.75 | 1.50 |
| 625 | Cl–Sc | 2.43 | 30.4 | 3.10 | 0.75 | 1.50 |
| 300 | Cl–Fe | 2.33 | 15.1 | 2.85 | 0.25 | 0.50 |
| 375 | Cl–Fe | 2.33 | 12.1 | 3.10 | 0.25 | 0.50 |
| 450 | Cl–Fe | 2.33 | 11.2 | 2.95 | 0.25 | 0.50 |
| 550 | Cl–Fe | 2.33 | 9.8 | 2.95 | 0.25 | 0.50 |
| 625 | Cl–Fe | 2.33 | 11.4 | 3.35 | 0.25 | 0.50 |
| 300 | Cl–Br | 3.68 | 4.2 | 4.70 | 6.88 | 1.15 |
| 375 | Cl–Br | 3.68 | 4.0 | 4.70 | 6.81 | 1.14 |
| 450 | Cl–Br | 3.68 | 3.8 | 4.70 | 6.77 | 1.13 |
| 550 | Cl–Br | 3.68 | 3.6 | 4.75 | 6.76 | 1.13 |
| 625 | Cl–Br | 3.58 | 3.4 | 4.80 | 6.77 | 1.13 |
| 300 | Cl–Tl | 3.38 | 5.2 | 5.20 | 5.00 | 1.25 |
| 375 | Cl–Tl | 3.33 | 4.8 | 5.20 | 4.99 | 1.25 |
| 450 | Cl–Tl | 3.33 | 4.1 | 5.20 | 4.99 | 1.25 |
| 550 | Cl–Tl | 3.33 | 3.7 | 5.20 | 4.97 | 1.24 |
| 625 | Cl–Tl | 3.28 | 3.5 | 5.15 | 4.94 | 1.23 |
| 300 | Sc–Br | 2.62 | 15.3 | 3.45 | 4.50 | 0.38 |
| 375 | Sc–Br | 2.68 | 13.5 | 3.30 | 4.50 | 0.37 |
| 450 | Sc–Br | 2.62 | 12.5 | 3.35 | 4.50 | 0.38 |
| 550 | Sc–Br | 2.62 | 12.1 | 3.65 | 4.50 | 0.38 |
| 625 | Sc–Br | 2.62 | 10.6 | 3.95 | 4.50 | 0.38 |
| 300 | Sc–Tl | 4.23 | 6.7 | 5.25 | 8.00 | 1.00 |
| 375 | Sc–Tl | 4.23 | 5.9 | 5.25 | 7.99 | 1.00 |
| 450 | Sc–Tl | 4.23 | 5.3 | 5.30 | 7.99 | 1.00 |
| 550 | Sc–Tl | 4.28 | 4.6 | 5.35 | 8.01 | 1.00 |
| 625 | Sc–Tl | 4.28 | 4.4 | 5.30 | 7.93 | 0.99 |
| 300 | Fe–Br | 2.53 | 16.7 | 3.65 | 5.50 | 0.46 |
| 375 | Fe–Br | 2.53 | 15.9 | 3.45 | 5.50 | 0.46 |
| 450 | Fe–Br | 2.53 | 13.9 | 4.05 | 5.50 | 0.46 |
| 550 | Fe–Br | 2.53 | 12.7 | 4.20 | 5.49 | 0.46 |
| 625 | Fe–Br | 2.53 | 11.8 | 4.40 | 5.48 | 0.46 |
| 300 | Fe–Tl | 4.12 | 6.3 | 5.30 | 8.00 | 1.00 |
| 375 | Fe–Tl | 4.23 | 5.8 | 5.30 | 8.00 | 1.00 |
| 450 | Fe–Tl | 4.23 | 5.5 | 5.30 | 7.99 | 1.00 |
| 550 | Fe–Tl | 4.28 | 4.8 | 5.35 | 8.00 | 1.00 |
| 625 | Fe–Tl | 4.33 | 4.4 | 5.35 | 7.96 | 1.00 |
| 300 | Br–Br | 3.68 | 3.5 | 4.85 | 6.81 | 6.81 |
| 375 | Br–Br | 3.62 | 3.1 | 4.80 | 6.65 | 6.65 |
| 450 | Br–Br | 3.73 | 3.1 | 4.80 | 6.59 | 6.59 |
| 550 | Br–Br | 3.73 | 2.8 | 4.85 | 6.56 | 6.56 |
| 625 | Br–Br | 3.68 | 2.7 | 4.85 | 6.52 | 6.52 |
| 300 | Br–Tl | 3.33 | 5.3 | 4.80 | 5.05 | 7.58 |
| 375 | Br–Tl | 3.33 | 5.0 | 4.95 | 5.12 | 7.68 |
| 450 | Br–Tl | 3.33 | 4.5 | 5.00 | 5.13 | 7.70 |
| 550 | Br–Tl | 3.38 | 4.0 | 5.10 | 5.21 | 7.82 |
| 625 | Br–Tl | 3.28 | 3.7 | 5.15 | 5.24 | 7.85 |

#### Vibrational spectra

Each element's spectrum is the power of the Fourier transform of its velocities, in overlapping windows of 4 ps, with the frequencies corrected for the time step. For comparison the 1152 harmonic modes of the same box were found at 0 K by finite displacements, up to 9.5 THz, and none is imaginary beyond 0.3i THz. The difference between the two is from expansion and anharmonic motion.

The spectrum of Cl in 1/THz, smoothed by a Gaussian of σ = 0.15 THz, up to 10.9 THz and without the empty rows:

| THz | Harmonic | 300 K | 375 K | 450 K | 550 K | 625 K |
| --- | --- | --- | --- | --- | --- | --- |
| 0.12 | 0.003 | 0.005 | 0.006 | 0.006 | 0.010 | 0.011 |
| 0.38 | 0.011 | 0.016 | 0.017 | 0.017 | 0.024 | 0.027 |
| 0.62 | 0.021 | 0.029 | 0.029 | 0.029 | 0.041 | 0.045 |
| 0.88 | 0.028 | 0.039 | 0.039 | 0.042 | 0.057 | 0.062 |
| 1.12 | 0.030 | 0.054 | 0.059 | 0.064 | 0.077 | 0.080 |
| 1.38 | 0.047 | 0.086 | 0.094 | 0.097 | 0.103 | 0.098 |
| 1.62 | 0.101 | 0.120 | 0.118 | 0.118 | 0.119 | 0.112 |
| 1.88 | 0.128 | 0.130 | 0.121 | 0.118 | 0.122 | 0.121 |
| 2.12 | 0.111 | 0.134 | 0.119 | 0.118 | 0.122 | 0.122 |
| 2.38 | 0.132 | 0.134 | 0.117 | 0.121 | 0.118 | 0.122 |
| 2.62 | 0.134 | 0.121 | 0.110 | 0.115 | 0.111 | 0.117 |
| 2.88 | 0.101 | 0.112 | 0.109 | 0.110 | 0.113 | 0.121 |
| 3.12 | 0.080 | 0.133 | 0.140 | 0.136 | 0.142 | 0.154 |
| 3.38 | 0.181 | 0.202 | 0.208 | 0.203 | 0.205 | 0.216 |
| 3.62 | 0.291 | 0.290 | 0.291 | 0.291 | 0.290 | 0.280 |
| 3.88 | 0.409 | 0.357 | 0.345 | 0.360 | 0.352 | 0.327 |
| 4.12 | 0.500 | 0.380 | 0.342 | 0.368 | 0.336 | 0.317 |
| 4.38 | 0.417 | 0.314 | 0.275 | 0.296 | 0.253 | 0.241 |
| 4.62 | 0.180 | 0.194 | 0.184 | 0.191 | 0.172 | 0.172 |
| 4.88 | 0.066 | 0.119 | 0.124 | 0.121 | 0.124 | 0.128 |
| 5.12 | 0.097 | 0.083 | 0.085 | 0.087 | 0.093 | 0.094 |
| 5.38 | 0.032 | 0.063 | 0.061 | 0.073 | 0.078 | 0.078 |
| 5.62 | 0.046 | 0.065 | 0.069 | 0.075 | 0.080 | 0.079 |
| 5.88 | 0.062 | 0.078 | 0.089 | 0.077 | 0.085 | 0.080 |
| 6.12 | 0.105 | 0.073 | 0.082 | 0.065 | 0.070 | 0.066 |
| 6.38 | 0.070 | 0.043 | 0.049 | 0.042 | 0.045 | 0.047 |
| 6.62 | 0.008 | 0.020 | 0.028 | 0.027 | 0.032 | 0.035 |
| 6.88 | 0.001 | 0.015 | 0.026 | 0.024 | 0.028 | 0.029 |
| 7.12 | 0.006 | 0.017 | 0.030 | 0.027 | 0.029 | 0.030 |
| 7.38 | 0.011 | 0.021 | 0.037 | 0.033 | 0.033 | 0.035 |
| 7.62 | 0.013 | 0.035 | 0.048 | 0.042 | 0.040 | 0.043 |
| 7.88 | 0.072 | 0.060 | 0.054 | 0.052 | 0.048 | 0.048 |
| 8.12 | 0.099 | 0.077 | 0.056 | 0.061 | 0.058 | 0.057 |
| 8.38 | 0.074 | 0.065 | 0.063 | 0.066 | 0.070 | 0.069 |
| 8.62 | 0.048 | 0.056 | 0.086 | 0.075 | 0.077 | 0.075 |
| 8.88 | 0.018 | 0.081 | 0.104 | 0.081 | 0.069 | 0.068 |
| 9.12 | 0.127 | 0.080 | 0.076 | 0.061 | 0.050 | 0.049 |
| 9.38 | 0.119 | 0.041 | 0.036 | 0.033 | 0.033 | 0.034 |
| 9.62 | 0.018 | 0.015 | 0.018 | 0.018 | 0.020 | 0.024 |
| 9.88 | 0.001 | 0.009 | 0.011 | 0.011 | 0.013 | 0.016 |
| 10.12 | 0.000 | 0.006 | 0.008 | 0.007 | 0.009 | 0.010 |
| 10.38 | 0.000 | 0.004 | 0.005 | 0.005 | 0.006 | 0.007 |
| 10.62 | 0.000 | 0.002 | 0.003 | 0.004 | 0.004 | 0.006 |
| 10.88 | 0.000 | 0.002 | 0.002 | 0.003 | 0.003 | 0.004 |

The spectrum of Sc in 1/THz, smoothed by a Gaussian of σ = 0.15 THz, up to 10.9 THz and without the empty rows:

| THz | Harmonic | 300 K | 375 K | 450 K | 550 K | 625 K |
| --- | --- | --- | --- | --- | --- | --- |
| 0.12 | 0.004 | 0.005 | 0.006 | 0.006 | 0.009 | 0.010 |
| 0.38 | 0.012 | 0.015 | 0.017 | 0.017 | 0.023 | 0.024 |
| 0.62 | 0.024 | 0.033 | 0.033 | 0.032 | 0.042 | 0.041 |
| 0.88 | 0.045 | 0.050 | 0.044 | 0.043 | 0.052 | 0.051 |
| 1.12 | 0.047 | 0.057 | 0.050 | 0.049 | 0.053 | 0.053 |
| 1.38 | 0.049 | 0.063 | 0.060 | 0.058 | 0.059 | 0.053 |
| 1.62 | 0.073 | 0.070 | 0.064 | 0.062 | 0.063 | 0.055 |
| 1.88 | 0.083 | 0.065 | 0.052 | 0.054 | 0.057 | 0.050 |
| 2.12 | 0.051 | 0.049 | 0.040 | 0.044 | 0.049 | 0.042 |
| 2.38 | 0.031 | 0.042 | 0.038 | 0.042 | 0.044 | 0.042 |
| 2.62 | 0.045 | 0.046 | 0.042 | 0.047 | 0.044 | 0.045 |
| 2.88 | 0.061 | 0.054 | 0.047 | 0.056 | 0.051 | 0.050 |
| 3.12 | 0.049 | 0.067 | 0.057 | 0.067 | 0.061 | 0.060 |
| 3.38 | 0.074 | 0.076 | 0.069 | 0.072 | 0.063 | 0.065 |
| 3.62 | 0.071 | 0.062 | 0.058 | 0.057 | 0.054 | 0.060 |
| 3.88 | 0.032 | 0.038 | 0.039 | 0.040 | 0.045 | 0.054 |
| 4.12 | 0.017 | 0.032 | 0.033 | 0.037 | 0.042 | 0.048 |
| 4.38 | 0.025 | 0.032 | 0.035 | 0.039 | 0.046 | 0.046 |
| 4.62 | 0.012 | 0.039 | 0.049 | 0.044 | 0.052 | 0.051 |
| 4.88 | 0.045 | 0.052 | 0.060 | 0.050 | 0.052 | 0.052 |
| 5.12 | 0.077 | 0.043 | 0.046 | 0.046 | 0.049 | 0.052 |
| 5.38 | 0.014 | 0.033 | 0.036 | 0.047 | 0.055 | 0.061 |
| 5.62 | 0.011 | 0.053 | 0.059 | 0.070 | 0.081 | 0.083 |
| 5.88 | 0.070 | 0.088 | 0.097 | 0.093 | 0.110 | 0.108 |
| 6.12 | 0.132 | 0.097 | 0.105 | 0.095 | 0.119 | 0.127 |
| 6.38 | 0.092 | 0.077 | 0.088 | 0.098 | 0.124 | 0.156 |
| 6.62 | 0.010 | 0.103 | 0.129 | 0.166 | 0.178 | 0.211 |
| 6.88 | 0.043 | 0.247 | 0.303 | 0.324 | 0.277 | 0.270 |
| 7.12 | 0.419 | 0.407 | 0.434 | 0.404 | 0.331 | 0.287 |
| 7.38 | 0.651 | 0.380 | 0.340 | 0.306 | 0.280 | 0.243 |
| 7.62 | 0.402 | 0.217 | 0.177 | 0.180 | 0.185 | 0.175 |
| 7.88 | 0.074 | 0.143 | 0.109 | 0.133 | 0.134 | 0.134 |
| 8.12 | 0.068 | 0.168 | 0.111 | 0.139 | 0.132 | 0.138 |
| 8.38 | 0.191 | 0.156 | 0.136 | 0.149 | 0.154 | 0.168 |
| 8.62 | 0.137 | 0.141 | 0.195 | 0.174 | 0.176 | 0.181 |
| 8.88 | 0.050 | 0.205 | 0.246 | 0.198 | 0.165 | 0.159 |
| 9.12 | 0.338 | 0.204 | 0.185 | 0.152 | 0.127 | 0.114 |
| 9.38 | 0.318 | 0.105 | 0.090 | 0.082 | 0.087 | 0.079 |
| 9.62 | 0.049 | 0.041 | 0.047 | 0.047 | 0.056 | 0.060 |
| 9.88 | 0.002 | 0.025 | 0.031 | 0.031 | 0.037 | 0.042 |
| 10.12 | 0.000 | 0.018 | 0.022 | 0.021 | 0.027 | 0.031 |
| 10.38 | 0.000 | 0.013 | 0.017 | 0.018 | 0.022 | 0.024 |
| 10.62 | 0.000 | 0.012 | 0.016 | 0.016 | 0.018 | 0.020 |
| 10.88 | 0.000 | 0.012 | 0.015 | 0.014 | 0.016 | 0.017 |

The spectrum of Fe in 1/THz, smoothed by a Gaussian of σ = 0.15 THz, up to 10.9 THz and without the empty rows:

| THz | Harmonic | 300 K | 375 K | 450 K | 550 K | 625 K |
| --- | --- | --- | --- | --- | --- | --- |
| 0.12 | 0.005 | 0.009 | 0.009 | 0.010 | 0.015 | 0.018 |
| 0.38 | 0.016 | 0.026 | 0.025 | 0.029 | 0.041 | 0.044 |
| 0.62 | 0.035 | 0.050 | 0.048 | 0.052 | 0.071 | 0.071 |
| 0.88 | 0.062 | 0.071 | 0.069 | 0.066 | 0.086 | 0.082 |
| 1.12 | 0.065 | 0.077 | 0.081 | 0.072 | 0.085 | 0.082 |
| 1.38 | 0.073 | 0.086 | 0.091 | 0.078 | 0.084 | 0.083 |
| 1.62 | 0.102 | 0.095 | 0.090 | 0.080 | 0.080 | 0.084 |
| 1.88 | 0.094 | 0.079 | 0.072 | 0.070 | 0.072 | 0.077 |
| 2.12 | 0.048 | 0.057 | 0.060 | 0.061 | 0.064 | 0.069 |
| 2.38 | 0.035 | 0.052 | 0.058 | 0.060 | 0.059 | 0.067 |
| 2.62 | 0.051 | 0.057 | 0.060 | 0.060 | 0.061 | 0.071 |
| 2.88 | 0.063 | 0.065 | 0.068 | 0.065 | 0.074 | 0.084 |
| 3.12 | 0.063 | 0.085 | 0.090 | 0.087 | 0.107 | 0.108 |
| 3.38 | 0.090 | 0.113 | 0.119 | 0.116 | 0.136 | 0.125 |
| 3.62 | 0.118 | 0.130 | 0.129 | 0.126 | 0.139 | 0.121 |
| 3.88 | 0.112 | 0.113 | 0.112 | 0.113 | 0.119 | 0.102 |
| 4.12 | 0.050 | 0.083 | 0.086 | 0.101 | 0.097 | 0.087 |
| 4.38 | 0.022 | 0.079 | 0.081 | 0.104 | 0.094 | 0.094 |
| 4.62 | 0.009 | 0.105 | 0.113 | 0.134 | 0.111 | 0.120 |
| 4.88 | 0.033 | 0.166 | 0.186 | 0.204 | 0.151 | 0.156 |
| 5.12 | 0.307 | 0.288 | 0.277 | 0.282 | 0.216 | 0.209 |
| 5.38 | 0.519 | 0.390 | 0.345 | 0.328 | 0.279 | 0.246 |
| 5.62 | 0.530 | 0.382 | 0.356 | 0.313 | 0.305 | 0.244 |
| 5.88 | 0.520 | 0.299 | 0.300 | 0.257 | 0.273 | 0.233 |
| 6.12 | 0.250 | 0.235 | 0.220 | 0.211 | 0.213 | 0.217 |
| 6.38 | 0.294 | 0.190 | 0.155 | 0.165 | 0.165 | 0.181 |
| 6.62 | 0.135 | 0.124 | 0.105 | 0.113 | 0.127 | 0.139 |
| 6.88 | 0.007 | 0.070 | 0.073 | 0.080 | 0.098 | 0.109 |
| 7.12 | 0.005 | 0.047 | 0.062 | 0.065 | 0.080 | 0.092 |
| 7.38 | 0.012 | 0.042 | 0.064 | 0.064 | 0.067 | 0.083 |
| 7.62 | 0.018 | 0.051 | 0.071 | 0.069 | 0.063 | 0.076 |
| 7.88 | 0.105 | 0.062 | 0.068 | 0.067 | 0.061 | 0.067 |
| 8.12 | 0.127 | 0.055 | 0.053 | 0.056 | 0.054 | 0.057 |
| 8.38 | 0.015 | 0.038 | 0.040 | 0.045 | 0.047 | 0.048 |
| 8.62 | 0.002 | 0.027 | 0.033 | 0.037 | 0.039 | 0.041 |
| 8.88 | 0.000 | 0.022 | 0.027 | 0.031 | 0.031 | 0.036 |
| 9.12 | 0.002 | 0.018 | 0.021 | 0.025 | 0.024 | 0.030 |
| 9.38 | 0.002 | 0.013 | 0.014 | 0.018 | 0.019 | 0.023 |
| 9.62 | 0.000 | 0.009 | 0.010 | 0.013 | 0.015 | 0.018 |
| 9.88 | 0.000 | 0.006 | 0.008 | 0.010 | 0.011 | 0.014 |
| 10.12 | 0.000 | 0.004 | 0.006 | 0.008 | 0.009 | 0.011 |
| 10.38 | 0.000 | 0.003 | 0.005 | 0.007 | 0.007 | 0.010 |
| 10.62 | 0.000 | 0.003 | 0.004 | 0.006 | 0.006 | 0.009 |
| 10.88 | 0.000 | 0.003 | 0.004 | 0.005 | 0.005 | 0.008 |

The spectrum of Br in 1/THz, smoothed by a Gaussian of σ = 0.15 THz, up to 10.9 THz and without the empty rows:

| THz | Harmonic | 300 K | 375 K | 450 K | 550 K | 625 K |
| --- | --- | --- | --- | --- | --- | --- |
| 0.12 | 0.008 | 0.018 | 0.021 | 0.023 | 0.033 | 0.035 |
| 0.38 | 0.034 | 0.052 | 0.055 | 0.061 | 0.080 | 0.081 |
| 0.62 | 0.064 | 0.093 | 0.097 | 0.104 | 0.133 | 0.133 |
| 0.88 | 0.087 | 0.131 | 0.138 | 0.145 | 0.180 | 0.181 |
| 1.12 | 0.114 | 0.178 | 0.190 | 0.202 | 0.228 | 0.231 |
| 1.38 | 0.202 | 0.259 | 0.261 | 0.271 | 0.270 | 0.270 |
| 1.62 | 0.359 | 0.313 | 0.297 | 0.301 | 0.284 | 0.283 |
| 1.88 | 0.329 | 0.305 | 0.287 | 0.292 | 0.282 | 0.282 |
| 2.12 | 0.295 | 0.297 | 0.283 | 0.290 | 0.283 | 0.284 |
| 2.38 | 0.327 | 0.299 | 0.292 | 0.298 | 0.283 | 0.287 |
| 2.62 | 0.303 | 0.299 | 0.300 | 0.299 | 0.277 | 0.280 |
| 2.88 | 0.334 | 0.305 | 0.302 | 0.295 | 0.276 | 0.274 |
| 3.12 | 0.303 | 0.301 | 0.306 | 0.293 | 0.280 | 0.278 |
| 3.38 | 0.326 | 0.280 | 0.292 | 0.276 | 0.265 | 0.264 |
| 3.62 | 0.279 | 0.237 | 0.244 | 0.225 | 0.218 | 0.208 |
| 3.88 | 0.184 | 0.167 | 0.167 | 0.155 | 0.151 | 0.139 |
| 4.12 | 0.104 | 0.104 | 0.102 | 0.098 | 0.093 | 0.091 |
| 4.38 | 0.066 | 0.065 | 0.064 | 0.064 | 0.061 | 0.061 |
| 4.62 | 0.028 | 0.043 | 0.045 | 0.044 | 0.045 | 0.044 |
| 4.88 | 0.026 | 0.037 | 0.039 | 0.039 | 0.038 | 0.038 |
| 5.12 | 0.050 | 0.034 | 0.033 | 0.036 | 0.034 | 0.035 |
| 5.38 | 0.025 | 0.031 | 0.027 | 0.032 | 0.031 | 0.032 |
| 5.62 | 0.033 | 0.029 | 0.028 | 0.029 | 0.030 | 0.030 |
| 5.88 | 0.030 | 0.027 | 0.028 | 0.025 | 0.027 | 0.027 |
| 6.12 | 0.028 | 0.021 | 0.022 | 0.019 | 0.021 | 0.022 |
| 6.38 | 0.020 | 0.014 | 0.014 | 0.013 | 0.015 | 0.017 |
| 6.62 | 0.005 | 0.008 | 0.009 | 0.010 | 0.011 | 0.013 |
| 6.88 | 0.001 | 0.008 | 0.009 | 0.010 | 0.010 | 0.012 |
| 7.12 | 0.007 | 0.009 | 0.010 | 0.010 | 0.010 | 0.010 |
| 7.38 | 0.012 | 0.008 | 0.008 | 0.007 | 0.008 | 0.008 |
| 7.62 | 0.008 | 0.005 | 0.005 | 0.005 | 0.005 | 0.006 |
| 7.88 | 0.002 | 0.003 | 0.003 | 0.003 | 0.004 | 0.004 |
| 8.12 | 0.001 | 0.002 | 0.002 | 0.002 | 0.003 | 0.003 |
| 8.38 | 0.001 | 0.001 | 0.002 | 0.002 | 0.002 | 0.003 |
| 8.62 | 0.000 | 0.001 | 0.002 | 0.002 | 0.002 | 0.002 |
| 8.88 | 0.000 | 0.001 | 0.001 | 0.002 | 0.002 | 0.002 |
| 9.12 | 0.001 | 0.001 | 0.001 | 0.001 | 0.001 | 0.002 |
| 9.38 | 0.001 | 0.001 | 0.001 | 0.001 | 0.001 | 0.001 |
| 9.62 | 0.000 | 0.000 | 0.001 | 0.001 | 0.001 | 0.001 |
| 9.88 | 0.000 | 0.000 | 0.001 | 0.001 | 0.001 | 0.001 |
| 10.12 | 0.000 | 0.000 | 0.000 | 0.001 | 0.001 | 0.001 |
| 10.38 | 0.000 | 0.000 | 0.000 | 0.001 | 0.001 | 0.001 |
| 10.62 | 0.000 | 0.000 | 0.000 | 0.000 | 0.001 | 0.001 |
| 10.88 | 0.000 | 0.000 | 0.000 | 0.000 | 0.000 | 0.001 |

The spectrum of Tl in 1/THz, smoothed by a Gaussian of σ = 0.15 THz, up to 10.9 THz and without the empty rows:

| THz | Harmonic | 300 K | 375 K | 450 K | 550 K | 625 K |
| --- | --- | --- | --- | --- | --- | --- |
| 0.12 | 0.029 | 0.090 | 0.102 | 0.109 | 0.147 | 0.164 |
| 0.38 | 0.190 | 0.320 | 0.336 | 0.357 | 0.401 | 0.417 |
| 0.62 | 0.562 | 0.627 | 0.644 | 0.655 | 0.684 | 0.686 |
| 0.88 | 0.839 | 0.817 | 0.815 | 0.803 | 0.797 | 0.786 |
| 1.12 | 0.875 | 0.753 | 0.735 | 0.715 | 0.688 | 0.666 |
| 1.38 | 0.584 | 0.532 | 0.515 | 0.502 | 0.472 | 0.446 |
| 1.62 | 0.421 | 0.341 | 0.329 | 0.324 | 0.288 | 0.274 |
| 1.88 | 0.234 | 0.197 | 0.189 | 0.186 | 0.165 | 0.166 |
| 2.12 | 0.101 | 0.101 | 0.099 | 0.099 | 0.095 | 0.102 |
| 2.38 | 0.047 | 0.059 | 0.059 | 0.062 | 0.059 | 0.066 |
| 2.62 | 0.032 | 0.040 | 0.040 | 0.043 | 0.041 | 0.045 |
| 2.88 | 0.029 | 0.027 | 0.028 | 0.030 | 0.028 | 0.032 |
| 3.12 | 0.013 | 0.018 | 0.020 | 0.021 | 0.021 | 0.023 |
| 3.38 | 0.009 | 0.013 | 0.015 | 0.016 | 0.016 | 0.018 |
| 3.62 | 0.007 | 0.010 | 0.011 | 0.012 | 0.012 | 0.013 |
| 3.88 | 0.004 | 0.007 | 0.008 | 0.009 | 0.009 | 0.010 |
| 4.12 | 0.002 | 0.005 | 0.006 | 0.007 | 0.007 | 0.008 |
| 4.38 | 0.001 | 0.004 | 0.004 | 0.005 | 0.005 | 0.006 |
| 4.62 | 0.001 | 0.003 | 0.003 | 0.004 | 0.004 | 0.005 |
| 4.88 | 0.000 | 0.002 | 0.003 | 0.003 | 0.003 | 0.004 |
| 5.12 | 0.001 | 0.002 | 0.002 | 0.003 | 0.003 | 0.003 |
| 5.38 | 0.002 | 0.002 | 0.002 | 0.002 | 0.002 | 0.003 |
| 5.62 | 0.001 | 0.002 | 0.002 | 0.002 | 0.002 | 0.002 |
| 5.88 | 0.001 | 0.001 | 0.001 | 0.001 | 0.002 | 0.002 |
| 6.12 | 0.001 | 0.001 | 0.001 | 0.001 | 0.001 | 0.001 |
| 6.38 | 0.001 | 0.001 | 0.001 | 0.001 | 0.001 | 0.001 |
| 6.62 | 0.000 | 0.001 | 0.001 | 0.001 | 0.001 | 0.001 |
| 6.88 | 0.000 | 0.000 | 0.001 | 0.001 | 0.001 | 0.001 |
| 7.12 | 0.000 | 0.001 | 0.001 | 0.001 | 0.001 | 0.001 |
| 7.38 | 0.001 | 0.000 | 0.001 | 0.001 | 0.001 | 0.001 |

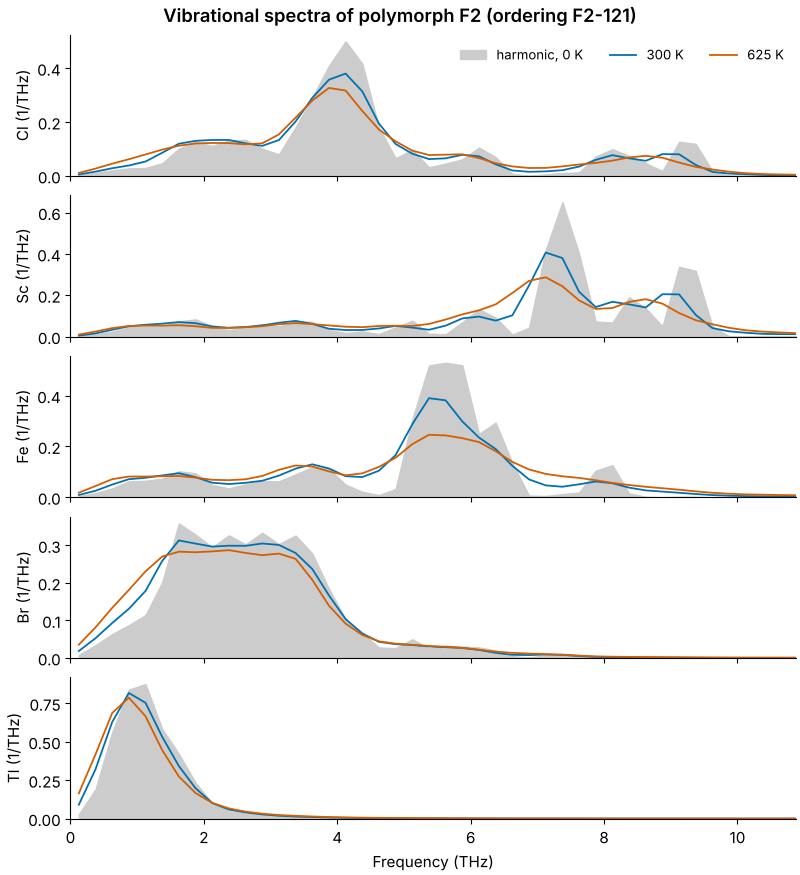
Each element's vibrational spectrum in polymorph F2 (ordering F2-121), from its velocities at 300 and 625 K, over the harmonic spectrum of the same box at 0 K (grey). Each curve has an area of 1.

Each element's mean frequency is the first moment of its spectrum before smoothing, from 0.2 THz to a quarter above the highest harmonic mode. Broad tails count in it, so it can rise while the peaks fall. The table has it in THz, with the error from the scatter between parts of the run, and its change from the harmonic one.

| Element | Harmonic | 300 K | 375 K | 450 K | 550 K | 625 K |
| --- | --- | --- | --- | --- | --- | --- |
| Cl | 4.49 | 4.35 ± 0.05 (−3.0%) | 4.46 ± 0.02 (−0.6%) | 4.38 ± 0.04 (−2.6%) | 4.32 ± 0.04 (−3.7%) | 4.33 ± 0.04 (−3.6%) |
| Sc | 6.66 | 6.49 ± 0.02 (−2.5%) | 6.56 ± 0.06 (−1.4%) | 6.48 ± 0.06 (−2.7%) | 6.40 ± 0.05 (−4.0%) | 6.40 ± 0.03 (−3.8%) |
| Fe | 5.00 | 4.90 ± 0.05 (−2.1%) | 4.93 ± 0.06 (−1.5%) | 4.97 ± 0.03 (−0.6%) | 4.90 ± 0.05 (−2.2%) | 4.96 ± 0.03 (−0.9%) |
| Br | 2.74 | 2.65 ± 0.01 (−3.4%) | 2.66 ± 0.01 (−3.0%) | 2.63 ± 0.01 (−4.3%) | 2.58 ± 0.02 (−6.1%) | 2.58 ± 0.01 (−5.9%) |
| Tl | 1.19 | 1.15 ± 0.01 (−3.2%) | 1.15 ± 0.01 (−3.6%) | 1.15 ± 0.01 (−3.6%) | 1.12 ± 0.01 (−6.0%) | 1.12 ± 0.01 (−5.6%) |

### Ordering F2-1

#### The box

Relaxed again in the learned potential, the cell has 48 atoms, with a = 9.205, b = 11.989 and c = 14.327 Å, α = 70.6°, β = 89.9° and γ = 89.9°. Its volume is 31.071 Å³ per atom, 1.4% less than in r²SCAN+rVV10. This is the smallest cell with its shortest edges, and all directions below refer to it.

| Atom | Element | x | y | z |
| --- | --- | --- | --- | --- |
| 1 | Cl | 0.0649 | 0.3973 | 0.8837 |
| 2 | Cl | 0.4350 | 0.8966 | 0.8843 |
| 3 | Cl | 0.9351 | 0.6027 | 0.1163 |
| 4 | Cl | 0.5650 | 0.1034 | 0.1157 |
| 5 | Sc | 0.0000 | 0.5000 | 0.0000 |
| 6 | Sc | 0.5000 | 0.0000 | 0.0000 |
| 7 | Fe | 0.0000 | 0.5000 | 0.5000 |
| 8 | Fe | 0.5000 | 0.0000 | 0.5000 |
| 9 | Br | 0.0841 | 0.6837 | 0.3611 |
| 10 | Br | 0.9093 | 0.6875 | 0.8533 |
| 11 | Br | 0.7343 | 0.4081 | 0.0108 |
| 12 | Br | 0.7657 | 0.9078 | 0.0108 |
| 13 | Br | 0.2657 | 0.5919 | 0.9892 |
| 14 | Br | 0.2343 | 0.0922 | 0.9892 |
| 15 | Br | 0.9159 | 0.3163 | 0.6389 |
| 16 | Br | 0.0907 | 0.3125 | 0.1467 |
| 17 | Br | 0.0749 | 0.0042 | 0.7529 |
| 18 | Br | 0.9251 | 0.9958 | 0.2471 |
| 19 | Br | 0.5684 | 0.9026 | 0.3757 |
| 20 | Br | 0.9317 | 0.4015 | 0.3764 |
| 21 | Br | 0.5907 | 0.1869 | 0.8528 |
| 22 | Br | 0.4160 | 0.1844 | 0.3617 |
| 23 | Br | 0.2409 | 0.9130 | 0.5058 |
| 24 | Br | 0.2591 | 0.4126 | 0.5061 |
| 25 | Br | 0.7591 | 0.0870 | 0.4942 |
| 26 | Br | 0.7409 | 0.5874 | 0.4939 |
| 27 | Br | 0.4316 | 0.0974 | 0.6243 |
| 28 | Br | 0.0683 | 0.5985 | 0.6236 |
| 29 | Br | 0.4093 | 0.8131 | 0.1472 |
| 30 | Br | 0.5840 | 0.8156 | 0.6383 |
| 31 | Br | 0.5752 | 0.4959 | 0.2485 |
| 32 | Br | 0.4248 | 0.5041 | 0.7515 |
| 33 | Tl | 0.2469 | 0.2621 | 0.7475 |
| 34 | Tl | 0.2531 | 0.7623 | 0.7474 |
| 35 | Tl | 0.7687 | 0.4923 | 0.7519 |
| 36 | Tl | 0.2313 | 0.5077 | 0.2481 |
| 37 | Tl | 0.8937 | 0.8419 | 0.4762 |
| 38 | Tl | 0.1097 | 0.8431 | 0.9772 |
| 39 | Tl | 0.1063 | 0.1581 | 0.5238 |
| 40 | Tl | 0.8903 | 0.1569 | 0.0228 |
| 41 | Tl | 0.7531 | 0.7379 | 0.2525 |
| 42 | Tl | 0.7469 | 0.2377 | 0.2526 |
| 43 | Tl | 0.2688 | 0.0100 | 0.2475 |
| 44 | Tl | 0.7312 | 0.9900 | 0.7525 |
| 45 | Tl | 0.3908 | 0.3436 | 0.9758 |
| 46 | Tl | 0.6067 | 0.3414 | 0.4776 |
| 47 | Tl | 0.6092 | 0.6564 | 0.0242 |
| 48 | Tl | 0.3933 | 0.6586 | 0.5224 |

It was repeated 2×2×2 times, which gives 384 atoms and a box 18.4 Å wide at its narrowest. The time step was 3 fs, set by the lightest atom.

#### Heating until it flows

Three independent runs began at 100 K and were heated at 20 K/ps at zero pressure, with the cell free to change size and shape. The first run's table has every element. Each row is a mean over 2 ps. An element's order is the projection of its 20 strongest Bragg amplitudes on those of the crystal at rest, Re Σ F(hkl) F₀(hkl)* / Σ |F₀(hkl)|². Vibration lowers it gently, and melting takes it to 0. Its move is the mean squared shift, in Å², of its atoms' mean positions since two rows before. The order counts as lost from where its mean over the atoms stays under 0.25, which sliding layers or turning groups can bring about too. The box flows from where every element's move stays over 1.5 Å².

| T (K) | Enthalpy (meV/atom) | V (Å³/atom) | Cl order | Sc order | Fe order | Br order | Tl order | Mean order | Cl move | Sc move | Fe move | Br move | Tl move |
| --- | --- | --- | --- | --- | --- | --- | --- | --- | --- | --- | --- | --- | --- |
| 120 | 0.0 | 31.518 | 0.99 | 1.00 | 1.00 | 0.97 | 0.95 | 0.96 | 0.00 | 0.00 | 0.00 | 0.00 | 0.00 |
| 160 | 10.2 | 31.556 | 0.98 | 0.99 | 0.99 | 0.96 | 0.94 | 0.96 | 0.00 | 0.00 | 0.00 | 0.00 | 0.01 |
| 199 | 20.3 | 31.751 | 0.98 | 0.99 | 0.99 | 0.94 | 0.92 | 0.94 | 0.00 | 0.00 | 0.00 | 0.00 | 0.01 |
| 239 | 32.2 | 31.902 | 0.97 | 0.99 | 0.99 | 0.93 | 0.90 | 0.93 | 0.00 | 0.00 | 0.00 | 0.01 | 0.01 |
| 279 | 40.2 | 31.884 | 0.97 | 0.99 | 0.99 | 0.91 | 0.89 | 0.92 | 0.00 | 0.00 | 0.01 | 0.01 | 0.01 |
| 319 | 51.3 | 31.993 | 0.96 | 0.99 | 0.99 | 0.91 | 0.88 | 0.91 | 0.01 | 0.00 | 0.01 | 0.01 | 0.02 |
| 358 | 61.6 | 32.321 | 0.96 | 0.99 | 0.99 | 0.89 | 0.86 | 0.90 | 0.01 | 0.01 | 0.01 | 0.01 | 0.02 |
| 398 | 78.7 | 32.617 | 0.95 | 0.98 | 0.98 | 0.87 | 0.83 | 0.87 | 0.02 | 0.01 | 0.01 | 0.02 | 0.04 |
| 438 | 86.3 | 32.666 | 0.94 | 0.98 | 0.98 | 0.86 | 0.83 | 0.87 | 0.02 | 0.01 | 0.02 | 0.03 | 0.05 |
| 478 | 96.9 | 32.794 | 0.94 | 0.98 | 0.98 | 0.85 | 0.81 | 0.85 | 0.02 | 0.01 | 0.02 | 0.03 | 0.05 |
| 518 | 111.6 | 33.008 | 0.93 | 0.97 | 0.98 | 0.83 | 0.79 | 0.84 | 0.03 | 0.01 | 0.02 | 0.05 | 0.09 |
| 557 | 125.3 | 33.238 | 0.92 | 0.97 | 0.96 | 0.80 | 0.75 | 0.81 | 0.02 | 0.02 | 0.03 | 0.05 | 0.07 |
| 597 | 133.2 | 33.414 | 0.91 | 0.98 | 0.96 | 0.78 | 0.72 | 0.79 | 0.04 | 0.03 | 0.04 | 0.09 | 0.13 |
| 637 | 141.7 | 33.441 | 0.91 | 0.97 | 0.96 | 0.77 | 0.72 | 0.78 | 0.04 | 0.03 | 0.04 | 0.09 | 0.15 |
| 677 | 154.8 | 33.630 | 0.89 | 0.97 | 0.95 | 0.75 | 0.69 | 0.76 | 0.06 | 0.04 | 0.06 | 0.09 | 0.17 |
| 716 | 170.0 | 33.908 | 0.89 | 0.97 | 0.95 | 0.73 | 0.66 | 0.74 | 0.06 | 0.05 | 0.08 | 0.15 | 0.22 |
| 756 | 182.8 | 34.614 | 0.86 | 0.95 | 0.94 | 0.68 | 0.64 | 0.71 | 0.13 | 0.07 | 0.12 | 0.21 | 0.27 |
| 796 | 198.5 | 34.951 | 0.83 | 0.94 | 0.90 | 0.60 | 0.56 | 0.63 | 0.16 | 0.13 | 0.32 | 0.37 | 0.40 |
| 836 | 218.0 | 35.541 | 0.81 | 0.93 | 0.87 | 0.54 | 0.50 | 0.58 | 0.24 | 0.15 | 0.40 | 0.54 | 0.53 |
| 876 | 236.5 | 36.757 | 0.75 | 0.91 | 0.79 | 0.43 | 0.42 | 0.49 | 0.35 | 0.23 | 1.20 | 1.11 | 0.96 |
| 915 | 262.0 | 37.505 | 0.66 | 0.89 | 0.65 | 0.33 | 0.32 | 0.39 | 0.58 | 0.42 | 1.87 | 2.03 | 1.95 |
| 955 | 293.8 | 38.738 | 0.50 | 0.74 | 0.52 | 0.16 | 0.13 | 0.22 | 1.53 | 0.86 | 3.09 | 3.53 | 5.52 |
| 995 | 311.6 | 40.128 | 0.18 | 0.45 | 0.34 | 0.06 | 0.06 | 0.10 | 6.27 | 3.31 | 6.03 | 6.20 | 7.04 |
| 1035 | 328.5 | 41.074 | 0.08 | 0.36 | 0.18 | 0.00 | 0.01 | 0.03 | 8.18 | 4.22 | 5.16 | 8.71 | 9.42 |
| 1074 | 329.9 | 41.923 | 0.07 | 0.32 | 0.15 | 0.01 | 0.02 | 0.04 | 7.01 | 2.26 | 4.78 | 8.96 | 9.41 |
| 1114 | 351.7 | 42.573 | 0.04 | 0.14 | 0.16 | -0.01 | -0.01 | 0.01 | 7.83 | 3.69 | 5.90 | 9.98 | 10.40 |
| 1154 | 380.7 | 43.146 | 0.03 | 0.06 | 0.10 | -0.01 | 0.00 | 0.00 | 11.74 | 5.82 | 7.87 | 12.09 | 12.86 |
| 1194 | 392.9 | 43.897 | 0.01 | 0.04 | 0.05 | 0.00 | -0.02 | 0.00 | 13.20 | 7.52 | 5.20 | 12.50 | 15.70 |
| 1234 | 406.2 | 44.330 | 0.04 | 0.02 | 0.12 | 0.00 | -0.01 | 0.01 | 11.87 | 7.99 | 4.10 | 13.17 | 14.47 |
| 1273 | 417.0 | 45.513 | 0.02 | 0.02 | 0.09 | 0.00 | -0.01 | 0.00 | 15.35 | 8.25 | 8.35 | 15.06 | 15.10 |

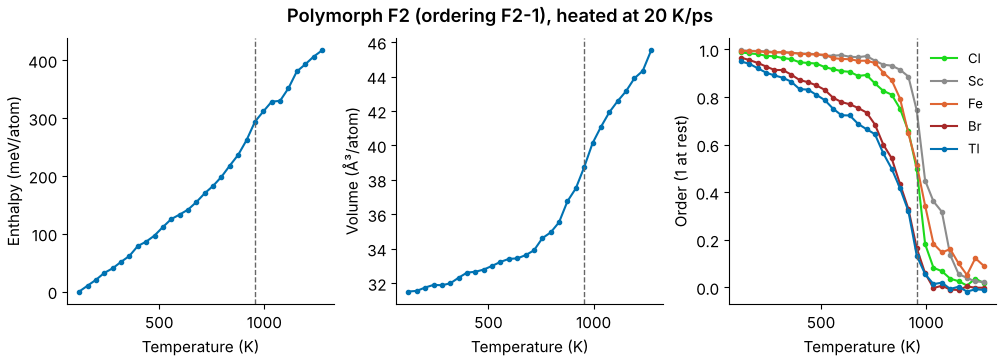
The enthalpy (from the first point), volume and each element's order as polymorph F2 (ordering F2-1) is heated at 20 K/ps in the learned potential. The dashed line, at 955 K, is where the order's mean over the atoms falls under 0.25 for good.

Heated at 20 K/ps, the crystal lost its order at about 955 K, and all its atoms flowed from about 995 K. A perfect crystal with no surface superheats at this rate, so it would melt below where it flowed.

Another run, with the order's mean over the atoms, and the least move among the elements:

| T (K) | Enthalpy (meV/atom) | V (Å³/atom) | Mean order | Move |
| --- | --- | --- | --- | --- |
| 120 | 0.0 | 31.472 | 0.97 | 0.00 |
| 160 | 9.8 | 31.517 | 0.96 | 0.00 |
| 199 | 19.9 | 31.701 | 0.95 | 0.00 |
| 239 | 30.9 | 31.662 | 0.93 | 0.01 |
| 279 | 41.6 | 32.075 | 0.92 | 0.01 |
| 319 | 52.9 | 32.306 | 0.90 | 0.00 |
| 358 | 62.3 | 32.387 | 0.88 | 0.01 |
| 398 | 77.4 | 32.444 | 0.86 | 0.02 |
| 438 | 85.7 | 32.807 | 0.87 | 0.01 |
| 478 | 99.5 | 33.011 | 0.85 | 0.02 |
| 518 | 111.7 | 33.341 | 0.84 | 0.02 |
| 557 | 122.2 | 33.250 | 0.80 | 0.04 |
| 597 | 139.1 | 33.600 | 0.76 | 0.03 |
| 637 | 142.1 | 33.890 | 0.76 | 0.05 |
| 677 | 156.0 | 34.106 | 0.77 | 0.04 |
| 716 | 169.2 | 34.212 | 0.74 | 0.06 |
| 756 | 175.0 | 34.656 | 0.73 | 0.06 |
| 796 | 200.6 | 35.149 | 0.64 | 0.11 |
| 836 | 220.0 | 35.819 | 0.55 | 0.19 |
| 876 | 240.7 | 36.023 | 0.52 | 0.17 |
| 915 | 260.4 | 37.007 | 0.40 | 0.30 |
| 955 | 281.7 | 38.233 | 0.21 | 1.03 |
| 995 | 307.5 | 39.543 | 0.08 | 3.07 |
| 1035 | 318.9 | 39.700 | 0.05 | 2.66 |
| 1074 | 337.4 | 40.334 | 0.02 | 3.78 |
| 1114 | 356.6 | 41.682 | 0.02 | 4.60 |
| 1154 | 377.1 | 42.419 | 0.01 | 5.40 |
| 1194 | 385.5 | 43.510 | 0.02 | 5.68 |
| 1234 | 404.2 | 44.354 | 0.02 | 6.92 |

Another run, with the order's mean over the atoms, and the least move among the elements:

| T (K) | Enthalpy (meV/atom) | V (Å³/atom) | Mean order | Move |
| --- | --- | --- | --- | --- |
| 120 | 0.0 | 31.453 | 0.96 | 0.00 |
| 160 | 9.0 | 31.473 | 0.95 | 0.01 |
| 199 | 19.2 | 31.599 | 0.94 | 0.00 |
| 239 | 31.4 | 31.768 | 0.93 | 0.01 |
| 279 | 40.5 | 31.910 | 0.92 | 0.00 |
| 319 | 52.8 | 32.178 | 0.90 | 0.01 |
| 358 | 62.1 | 32.141 | 0.89 | 0.01 |
| 398 | 72.5 | 32.438 | 0.87 | 0.01 |
| 438 | 84.1 | 32.566 | 0.86 | 0.01 |
| 478 | 93.7 | 32.736 | 0.85 | 0.02 |
| 518 | 105.4 | 33.059 | 0.83 | 0.02 |
| 557 | 120.1 | 33.218 | 0.79 | 0.04 |
| 597 | 135.5 | 33.399 | 0.76 | 0.05 |
| 637 | 146.8 | 33.474 | 0.77 | 0.04 |
| 677 | 159.5 | 33.763 | 0.75 | 0.03 |
| 716 | 172.4 | 33.858 | 0.73 | 0.03 |
| 756 | 182.6 | 34.392 | 0.69 | 0.08 |
| 796 | 206.8 | 35.045 | 0.64 | 0.08 |
| 836 | 220.9 | 36.022 | 0.58 | 0.20 |
| 876 | 239.1 | 36.394 | 0.52 | 0.14 |
| 915 | 261.4 | 37.425 | 0.34 | 0.41 |
| 955 | 287.5 | 38.484 | 0.17 | 1.52 |
| 995 | 305.6 | 39.299 | 0.12 | 1.59 |
| 1035 | 318.3 | 39.994 | 0.04 | 4.24 |
| 1074 | 334.6 | 41.571 | 0.03 | 4.29 |
| 1114 | 351.5 | 42.564 | 0.04 | 3.09 |
| 1154 | 370.0 | 43.139 | 0.01 | 5.89 |
| 1194 | 386.5 | 43.657 | 0.02 | 7.20 |
| 1234 | 394.9 | 44.555 | 0.00 | 6.44 |
| 1273 | 414.1 | 45.001 | 0.01 | 10.65 |
| 1313 | 437.5 | 45.720 | 0.01 | 11.71 |
| 1353 | 445.4 | 46.333 | 0.01 | 9.18 |

Read in the same way, the runs give:

| Run | Order lost (K) | Flows (K) |
| --- | --- | --- |
| 1 | 955 | 995 |
| 2 | 955 | 995 |
| 3 | 955 | 955 |

Over 3 independent heating runs the order was lost at 955 ± 20 K. That error is the runs' scatter, and leaves out the potential's own. It is the standard error of the mean, or half the step between rows if that is larger.

#### The crystal beside its own melt

A second copy of the box was melted, and cooled to 800 K. That melt and the crystal were each followed there for 8 ps at zero pressure. The enthalpy is from the crystal at rest. Errors are from five blocks, and are doubled, since blocks so short are correlated.

|  | Enthalpy (meV/atom) | V (Å³/atom) |
| --- | --- | --- |
| Crystal | 243.8 ± 4.6 | 36.091 ± 0.420 |
| Melt | 293.3 ± 3.7 | 40.151 ± 0.240 |

So the heat of melting at that temperature is 293.3 − 243.8 = 49 ± 6 meV per atom, and the volume changes by 40.151/36.091 − 1 = 11%. A melt that is thick at that temperature may not have had time to settle, which those errors leave out.

A surface takes away the barrier to melting, so such a melt was stacked on a slab of the crystal 38.2 Å thick, cut across the a axis where that leaves the least dipole. That gave 1152 atoms, 61.2 Å long, with two interfaces of 703 Å². Copies settled for 4 ps at each temperature and then ran for 40 ps at zero pressure. Melting takes up heat and freezing gives it out, so the enthalpy shows which side grows. The table has it in meV per atom, from the mean of each run's first three values.

| Time (ps) | 620 K | 700 K | 780 K | 860 K | 940 K | 1010 K |
| --- | --- | --- | --- | --- | --- | --- |
| 1 | 0.5 | 1.6 | 1.6 | -3.1 | -0.3 | -4.3 |
| 3 | -0.8 | -3.7 | -1.7 | -0.6 | -1.7 | -0.8 |
| 5 | 0.2 | 2.1 | 0.1 | 3.6 | 2.0 | 5.1 |
| 7 | -0.2 | 1.9 | 1.3 | 3.9 | 11.2 | 6.4 |
| 9 | -0.2 | 2.1 | 5.4 | 5.3 | 16.1 | 10.1 |
| 11 | 1.2 | 2.9 | 6.6 | 10.2 | 9.4 | 12.0 |
| 13 | -2.7 | 0.3 | 6.4 | 6.8 | 13.5 | 16.5 |
| 15 | -0.5 | -2.5 | 4.3 | 10.3 | 17.7 | 17.2 |
| 17 | 0.9 | -0.4 | 5.3 | 9.9 | 21.8 | 12.3 |
| 19 | 0.7 | 1.4 | 8.0 | 10.9 | 15.3 | 15.6 |
| 21 | 0.8 | 6.8 | 10.5 | 7.3 | 15.6 | 19.7 |
| 23 | 0.2 | 9.9 | 10.2 | 10.6 | 16.0 | 18.8 |
| 25 | -2.0 | 6.8 | 12.3 | 10.4 | 15.3 | 22.2 |
| 27 | -2.6 | 6.4 | 8.5 | 13.2 | 12.6 | 14.8 |
| 29 | 1.7 | 8.5 | 8.1 | 10.8 | 11.8 | 11.8 |
| 31 | 2.5 | 10.7 | 6.1 | 6.9 | 14.4 | 12.4 |
| 33 | 2.0 | 10.4 | 10.0 | 10.8 | 21.5 | 13.7 |
| 35 | 2.0 | 15.4 | 10.0 | 10.3 | 21.4 | 20.2 |
| 37 | -0.6 | 12.9 | 10.7 | 9.2 | 12.9 | 17.6 |
| 39 | -1.9 | 13.6 | 7.7 | 14.5 | 15.9 | 21.2 |

The mean of the last three values, over the heat of melting of 49 meV per atom, is the run's rise, which is about the share of the box that melted between those times. It misses what melted sooner, so it can be small in a hot run whose slab has gone. Its error is from the scatter between successive values, taken 1.6 times since they are correlated. The table also gives the share of each element's atoms in the slab that ended within 1.5 Å of where they began, and the share of the melt's atoms within 0.7 Å of the crystal's lattice, carried on beyond its faces, at the start and at the end. A run melts if its rise is over 6% and over twice its error. If instead no element kept 30% of its places, its slab counts as gone, by melting while it settled, provided that a colder run melted. Otherwise it has only left its places, as sliding would do too. It grows if half the melt ends on the lattice, or if the enthalpy fell by 6% and the share on the lattice rose by 10 points, since a cold melt also gives out heat by relaxing.

| T (K) | Rise (%) | Cl kept (%) | Sc kept (%) | Fe kept (%) | Br kept (%) | Tl kept (%) | Melt on the lattice (%) | Verdict |
| --- | --- | --- | --- | --- | --- | --- | --- | --- |
| 620 | 0 ± 3 | 73 | 81 | 66 | 62 | 66 | 2 to 1 | steady |
| 700 | 28 ± 6 | 9 | 41 | 9 | 9 | 7 | 2 to 2 | melts |
| 780 | 19 ± 4 | 5 | 16 | 3 | 4 | 2 | 1 to 1 | melts |
| 860 | 23 ± 5 | 3 | 0 | 0 | 2 | 0 | 1 to 1 | melts |
| 940 | 34 ± 9 | 0 | 3 | 0 | 0 | 0 | 3 to 2 | melts |
| 1010 | 40 ± 7 | 2 | 6 | 0 | 0 | 2 | 2 to 1 | melts |

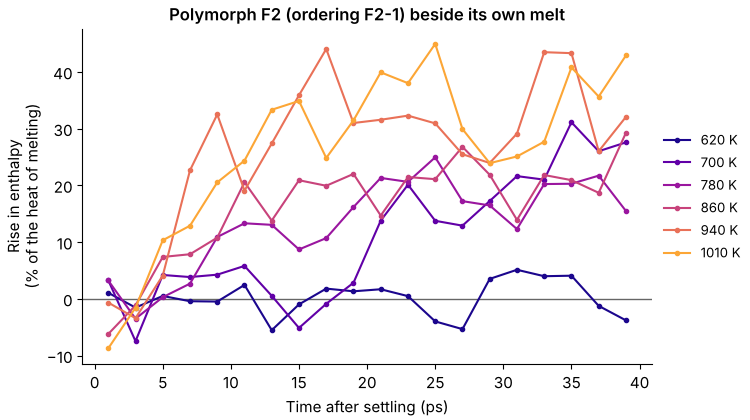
The enthalpy of a box of polymorph F2 (ordering F2-1) and its melt against time, at 6 temperatures, from each run's start and as a share of the heat of melting. A rising line is melting, and a falling one is growth or a relaxing melt. A level line is a slab that neither melts nor grows, or one that has already gone.

Beside its own melt it melted from 700 K, and at 620 K did not clearly melt in 40 ps. It was never seen to grow, so the melting point may be well below 700 K, and below runs in which the slab stood. A complex crystal grows far more slowly than it melts, and a slab this thin can melt a little below the bulk. This is melting to a liquid of the same composition, and a real sample may first split into other compounds, which takes longer than any of these runs.

#### Runs at fixed temperatures

Independent runs began from the crystal at rest. Each settled for 10 ps and was measured for 20 ps at zero pressure, and then ran for 20 ps in its mean cell with a weak thermostat, so that the vibrations are undisturbed. The temperatures were chosen from the runs above. The enthalpy is measured from the crystal at rest, and errors are from five blocks.

| T set (K) | T found (K) | Enthalpy (meV/atom) | V (Å³/atom) | a (Å) | b (Å) | c (Å) | α (°) | β (°) | γ (°) |
| --- | --- | --- | --- | --- | --- | --- | --- | --- | --- |
| 300 | 303 | 81.3 ± 0.3 | 32.326 ± 0.038 | 9.300 ± 0.007 | 12.134 ± 0.015 | 14.628 ± 0.024 | 70.08 ± 0.14 | 89.59 ± 0.18 | 89.26 ± 0.29 |
| 400 | 399 | 108.4 ± 0.8 | 32.775 ± 0.035 | 9.342 ± 0.016 | 12.201 ± 0.023 | 14.668 ± 0.024 | 70.23 ± 0.21 | 89.85 ± 0.30 | 89.90 ± 0.17 |
| 475 | 475 | 131.0 ± 0.7 | 33.190 ± 0.088 | 9.368 ± 0.015 | 12.234 ± 0.022 | 14.853 ± 0.037 | 69.39 ± 0.18 | 89.57 ± 0.31 | 89.76 ± 0.15 |
| 550 | 558 | 155.7 ± 1.6 | 33.385 ± 0.046 | 9.497 ± 0.012 | 12.149 ± 0.022 | 14.686 ± 0.025 | 71.06 ± 0.15 | 89.54 ± 0.14 | 89.96 ± 0.24 |
| 650 | 661 | 187.8 ± 2.0 | 34.134 ± 0.106 | 9.501 ± 0.020 | 12.284 ± 0.021 | 14.918 ± 0.071 | 70.29 ± 0.29 | 90.49 ± 0.24 | 90.43 ± 0.24 |

A run that is still changing shows a drift. These are successive tenths of each measured stretch, as the enthalpy in meV per atom and V in Å³ per atom.

| Tenth | 300 K | 400 K | 475 K | 550 K | 650 K |
| --- | --- | --- | --- | --- | --- |
| 1 | 81.3, 32.366 | 109.5, 32.971 | 131.9, 32.874 | 153.8, 33.497 | 190.7, 34.014 |
| 2 | 80.6, 32.297 | 109.2, 32.835 | 128.4, 32.888 | 153.5, 33.236 | 185.9, 34.027 |
| 3 | 82.3, 32.421 | 107.3, 32.712 | 133.8, 33.005 | 156.6, 33.416 | 192.6, 34.057 |
| 4 | 82.5, 32.484 | 109.3, 32.675 | 133.4, 33.223 | 162.8, 33.592 | 188.7, 33.963 |
| 5 | 82.2, 32.399 | 109.7, 32.688 | 130.6, 33.284 | 159.9, 33.348 | 189.8, 34.167 |
| 6 | 80.4, 32.228 | 110.5, 32.820 | 130.1, 33.253 | 156.8, 33.334 | 194.2, 34.398 |
| 7 | 81.9, 32.252 | 110.2, 32.690 | 131.0, 33.429 | 149.2, 33.147 | 192.2, 34.654 |
| 8 | 79.9, 32.177 | 107.3, 32.785 | 131.1, 33.308 | 152.2, 33.345 | 182.5, 34.288 |
| 9 | 79.7, 32.282 | 106.3, 32.661 | 131.4, 33.423 | 154.3, 33.278 | 180.6, 33.857 |
| 10 | 82.6, 32.351 | 105.1, 32.915 | 128.1, 33.211 | 157.9, 33.658 | 180.7, 33.919 |

Straight lines were put through the runs at 300, 400, 475, 550 and 650 K. They take the two coldest runs, and further ones for as long as the framework stands, no element diffuses and the relaxed frame stays within 3 meV per atom of the coldest's (below). A line's slope is Σ (T − T̄) y / Σ (T − T̄)², where T is the temperature found and Σ (T − T̄)² = 76757 K². With y = ln V, the volume's expansion is 11.220/76757 = 146 ± 12 × 10⁻⁶/K. The same for a, b and c gives 67 ± 13, 24 ± 16 and 47 ± 23 × 10⁻⁶/K. With y the enthalpy in meV, the heat capacity is 22827/76757 = 0.2974 meV/K per atom, or 3.45 ± 0.06 k. The errors are from the blocks' errors, or from the points' scatter about the line where that is larger. These are means over that range with classical nuclei, and a classical harmonic crystal has exactly 3 k.

#### Whether it survives

The last frame of each run was relaxed at 0 K, cell and all. A crystal that only vibrated returns to its starting energy, one that gathered defects ends above it, and an end below it is a lower structure or distortion that this box can hold. The framework counts as standing if the order's mean over the atoms is over 0.2 and some element's is over 0.3.

| T (K) | Cl order | Sc order | Fe order | Br order | Tl order | Mean order | Relaxed energy (meV/atom) | Relaxed V (Å³/atom) | Atoms off their sites |
| --- | --- | --- | --- | --- | --- | --- | --- | --- | --- |
| 300 | 0.96 | 0.99 | 0.98 | 0.90 | 0.87 | 0.90 | 0.0 | 31.058 | 0 |
| 400 | 0.95 | 0.98 | 0.98 | 0.88 | 0.84 | 0.88 | 0.0 | 31.064 | 0 |
| 475 | 0.93 | 0.98 | 0.97 | 0.82 | 0.78 | 0.83 | 0.0 | 31.064 | 0 |
| 550 | 0.91 | 0.97 | 0.97 | 0.80 | 0.75 | 0.80 | 0.0 | 31.063 | 0 |
| 650 | 0.89 | 0.96 | 0.95 | 0.72 | 0.67 | 0.74 | 0.0 | 31.065 | 0 |

The framework stood for 50 ps at 300, 400, 475, 550 and 650 K. Relaxed at 0 K, the last frame from 300, 400, 475, 550 and 650 K returned to the starting structure. Most Tl atoms were at some time over 1 Å from their first site at 650 K, though no D was resolved. Wide swings, groups that turn or tilt, and a few hops can each do that. No element's own diffusion was resolved while the framework stood.

#### Thermal motion

The atoms' paths were followed over the last 40 ps of each run.

The mean squared displacement of Cl, in Å²:

| Time (ps) | 300 K | 400 K | 475 K | 550 K | 650 K |
| --- | --- | --- | --- | --- | --- |
| 0.05 | 0.046 | 0.061 | 0.072 | 0.083 | 0.102 |
| 0.10 | 0.117 | 0.153 | 0.183 | 0.211 | 0.258 |
| 0.15 | 0.151 | 0.200 | 0.241 | 0.285 | 0.349 |
| 0.26 | 0.137 | 0.185 | 0.234 | 0.294 | 0.369 |
| 0.46 | 0.161 | 0.223 | 0.288 | 0.367 | 0.477 |
| 0.77 | 0.194 | 0.251 | 0.320 | 0.415 | 0.530 |
| 1.33 | 0.208 | 0.264 | 0.329 | 0.434 | 0.571 |
| 2.29 | 0.178 | 0.249 | 0.318 | 0.410 | 0.556 |
| 3.98 | 0.186 | 0.245 | 0.301 | 0.404 | 0.532 |
| 6.02 | 0.168 | 0.241 | 0.308 | 0.402 | 0.554 |
| 8.01 | 0.192 | 0.249 | 0.315 | 0.420 | 0.523 |
| 10.00 | 0.181 | 0.246 | 0.304 | 0.403 | 0.540 |
| 11.98 | 0.188 | 0.245 | 0.317 | 0.400 | 0.530 |
| 13.97 | 0.202 | 0.257 | 0.331 | 0.418 | 0.534 |
| 16.01 | 0.183 | 0.244 | 0.309 | 0.392 | 0.538 |

The mean squared displacement of Sc, in Å²:

| Time (ps) | 300 K | 400 K | 475 K | 550 K | 650 K |
| --- | --- | --- | --- | --- | --- |
| 0.05 | 0.029 | 0.039 | 0.046 | 0.053 | 0.064 |
| 0.10 | 0.045 | 0.058 | 0.071 | 0.084 | 0.101 |
| 0.15 | 0.059 | 0.077 | 0.092 | 0.110 | 0.132 |
| 0.26 | 0.088 | 0.115 | 0.141 | 0.168 | 0.203 |
| 0.46 | 0.123 | 0.158 | 0.195 | 0.238 | 0.288 |
| 0.77 | 0.143 | 0.176 | 0.217 | 0.280 | 0.339 |
| 1.33 | 0.146 | 0.170 | 0.208 | 0.277 | 0.350 |
| 2.29 | 0.110 | 0.160 | 0.198 | 0.255 | 0.333 |
| 3.98 | 0.123 | 0.155 | 0.187 | 0.251 | 0.326 |
| 6.02 | 0.108 | 0.154 | 0.195 | 0.249 | 0.335 |
| 8.01 | 0.133 | 0.165 | 0.195 | 0.264 | 0.322 |
| 10.00 | 0.115 | 0.149 | 0.183 | 0.253 | 0.308 |
| 11.98 | 0.124 | 0.164 | 0.188 | 0.249 | 0.318 |
| 13.97 | 0.142 | 0.161 | 0.206 | 0.235 | 0.312 |
| 16.01 | 0.122 | 0.151 | 0.192 | 0.259 | 0.313 |

The mean squared displacement of Fe, in Å²:

| Time (ps) | 300 K | 400 K | 475 K | 550 K | 650 K |
| --- | --- | --- | --- | --- | --- |
| 0.05 | 0.028 | 0.036 | 0.045 | 0.051 | 0.060 |
| 0.10 | 0.059 | 0.078 | 0.097 | 0.111 | 0.130 |
| 0.15 | 0.064 | 0.087 | 0.111 | 0.129 | 0.158 |
| 0.26 | 0.106 | 0.141 | 0.179 | 0.205 | 0.257 |
| 0.46 | 0.145 | 0.200 | 0.257 | 0.307 | 0.397 |
| 0.77 | 0.154 | 0.211 | 0.279 | 0.351 | 0.488 |
| 1.33 | 0.146 | 0.196 | 0.261 | 0.336 | 0.499 |
| 2.29 | 0.125 | 0.184 | 0.256 | 0.315 | 0.484 |
| 3.98 | 0.129 | 0.189 | 0.236 | 0.307 | 0.444 |
| 6.02 | 0.126 | 0.178 | 0.251 | 0.309 | 0.462 |
| 8.01 | 0.143 | 0.192 | 0.238 | 0.312 | 0.453 |
| 10.00 | 0.126 | 0.182 | 0.242 | 0.314 | 0.456 |
| 11.98 | 0.128 | 0.189 | 0.252 | 0.305 | 0.432 |
| 13.97 | 0.142 | 0.170 | 0.268 | 0.325 | 0.481 |
| 16.01 | 0.132 | 0.183 | 0.249 | 0.328 | 0.436 |

The mean squared displacement of Br, in Å²:

| Time (ps) | 300 K | 400 K | 475 K | 550 K | 650 K |
| --- | --- | --- | --- | --- | --- |
| 0.05 | 0.023 | 0.030 | 0.037 | 0.043 | 0.050 |
| 0.10 | 0.076 | 0.098 | 0.120 | 0.140 | 0.165 |
| 0.15 | 0.128 | 0.166 | 0.203 | 0.240 | 0.284 |
| 0.26 | 0.181 | 0.238 | 0.296 | 0.357 | 0.434 |
| 0.46 | 0.210 | 0.283 | 0.363 | 0.461 | 0.580 |
| 0.77 | 0.231 | 0.308 | 0.396 | 0.523 | 0.677 |
| 1.33 | 0.233 | 0.312 | 0.404 | 0.553 | 0.741 |
| 2.29 | 0.198 | 0.291 | 0.388 | 0.528 | 0.724 |
| 3.98 | 0.212 | 0.287 | 0.372 | 0.521 | 0.683 |
| 6.02 | 0.197 | 0.281 | 0.389 | 0.511 | 0.700 |
| 8.01 | 0.217 | 0.291 | 0.380 | 0.523 | 0.691 |
| 10.00 | 0.203 | 0.293 | 0.380 | 0.521 | 0.708 |
| 11.98 | 0.206 | 0.291 | 0.391 | 0.526 | 0.694 |
| 13.97 | 0.215 | 0.278 | 0.393 | 0.505 | 0.730 |
| 16.01 | 0.213 | 0.290 | 0.388 | 0.533 | 0.686 |

The mean squared displacement of Tl, in Å²:

| Time (ps) | 300 K | 400 K | 475 K | 550 K | 650 K |
| --- | --- | --- | --- | --- | --- |
| 0.05 | 0.010 | 0.013 | 0.015 | 0.018 | 0.021 |
| 0.10 | 0.037 | 0.048 | 0.058 | 0.068 | 0.080 |
| 0.15 | 0.077 | 0.102 | 0.122 | 0.144 | 0.169 |
| 0.26 | 0.178 | 0.235 | 0.282 | 0.336 | 0.395 |
| 0.46 | 0.345 | 0.461 | 0.561 | 0.683 | 0.822 |
| 0.77 | 0.399 | 0.537 | 0.680 | 0.862 | 1.084 |
| 1.33 | 0.353 | 0.474 | 0.626 | 0.849 | 1.109 |
| 2.29 | 0.303 | 0.439 | 0.573 | 0.785 | 1.045 |
| 3.98 | 0.310 | 0.420 | 0.556 | 0.785 | 0.991 |
| 6.02 | 0.294 | 0.414 | 0.571 | 0.781 | 1.035 |
| 8.01 | 0.318 | 0.434 | 0.568 | 0.777 | 1.039 |
| 10.00 | 0.312 | 0.433 | 0.589 | 0.777 | 1.050 |
| 11.98 | 0.311 | 0.437 | 0.575 | 0.759 | 1.024 |
| 13.97 | 0.323 | 0.423 | 0.582 | 0.762 | 1.050 |
| 16.01 | 0.328 | 0.447 | 0.571 | 0.794 | 1.007 |

U is the variance of an atom's position along one direction, for the atoms that kept to one site, with their mean position over each picosecond within 1 Å of it, and B = 8π²U is the thermal factor that diffraction would measure. Their errors are from the scatter among copies of one site, and from how far the run was off its temperature, and are doubled, since the copies don't move independently. The counts and the furthest move compare an atom's mean position in the last picosecond with that in the first, so they leave out vibration and fast turning. D is a sixth of the slope of the mean squared displacement, between a tenth and four tenths of the run. It is resolved if it's over three times its error, from resampling the atoms, and ten atoms went beyond 2 Å, or if it's over twice its error and five went beyond 6 Å. The element then diffuses if two went beyond 6 Å, and otherwise D is an upper limit. Short of that, it changes place if any atom went beyond 2 Å, and strays if over a quarter of its atoms didn't keep to one site. Otherwise it vibrates, off its site if half its atoms ended over 0.5 Å from any.

| T (K) | Element | Atoms | Kept one site | Median from a site (Å) | U (Å²) | B (Å²) | Over 2 Å | Over 6 Å | Furthest (Å) | D (cm²/s) | Verdict |
| --- | --- | --- | --- | --- | --- | --- | --- | --- | --- | --- | --- |
| 300 | Cl | 32 | 32 | 0.14 | 0.0304 ± 0.0008 | 2.40 ± 0.07 | 0 | 0 | 0.5 | not resolved | vibrates |
| 300 | Sc | 16 | 16 | 0.12 | 0.0203 ± 0.0006 | 1.61 ± 0.04 | 0 | 0 | 0.4 | not resolved | vibrates |
| 300 | Fe | 16 | 16 | 0.12 | 0.0218 ± 0.0009 | 1.72 ± 0.07 | 0 | 0 | 0.4 | not resolved | vibrates |
| 300 | Br | 192 | 192 | 0.15 | 0.0348 ± 0.0008 | 2.74 ± 0.06 | 0 | 0 | 0.9 | not resolved | vibrates |
| 300 | Tl | 128 | 128 | 0.19 | 0.0516 ± 0.0014 | 4.08 ± 0.11 | 0 | 0 | 1.1 | not resolved | vibrates |
| 400 | Cl | 32 | 32 | 0.12 | 0.0405 ± 0.0010 | 3.20 ± 0.08 | 0 | 0 | 0.3 | not resolved | vibrates |
| 400 | Sc | 16 | 16 | 0.11 | 0.0260 ± 0.0009 | 2.05 ± 0.07 | 0 | 0 | 0.3 | not resolved | vibrates |
| 400 | Fe | 16 | 16 | 0.11 | 0.0306 ± 0.0014 | 2.41 ± 0.11 | 0 | 0 | 0.4 | not resolved | vibrates |
| 400 | Br | 192 | 185 | 0.14 | 0.0465 ± 0.0007 | 3.67 ± 0.06 | 0 | 0 | 1.4 | not resolved | vibrates |
| 400 | Tl | 128 | 123 | 0.19 | 0.0713 ± 0.0016 | 5.63 ± 0.13 | 0 | 0 | 1.7 | not resolved | vibrates |
| 475 | Cl | 32 | 32 | 0.22 | 0.0522 ± 0.0011 | 4.12 ± 0.08 | 0 | 0 | 0.4 | not resolved | vibrates |
| 475 | Sc | 16 | 16 | 0.14 | 0.0327 ± 0.0011 | 2.58 ± 0.09 | 0 | 0 | 0.4 | not resolved | vibrates |
| 475 | Fe | 16 | 16 | 0.14 | 0.0408 ± 0.0015 | 3.22 ± 0.12 | 0 | 0 | 0.5 | not resolved | vibrates |
| 475 | Br | 192 | 178 | 0.21 | 0.0593 ± 0.0009 | 4.68 ± 0.07 | 0 | 0 | 1.6 | not resolved | vibrates |
| 475 | Tl | 128 | 108 | 0.28 | 0.0919 ± 0.0019 | 7.26 ± 0.15 | 0 | 0 | 1.3 | not resolved | vibrates |
| 550 | Cl | 32 | 32 | 0.17 | 0.0678 ± 0.0023 | 5.35 ± 0.18 | 0 | 0 | 0.5 | not resolved | vibrates |
| 550 | Sc | 16 | 16 | 0.15 | 0.0424 ± 0.0019 | 3.34 ± 0.15 | 0 | 0 | 0.4 | not resolved | vibrates |
| 550 | Fe | 16 | 16 | 0.16 | 0.0524 ± 0.0038 | 4.14 ± 0.30 | 0 | 0 | 0.6 | not resolved | vibrates |
| 550 | Br | 192 | 167 | 0.22 | 0.0738 ± 0.0023 | 5.83 ± 0.18 | 0 | 0 | 1.7 | not resolved | vibrates |
| 550 | Tl | 128 | 75 | 0.29 | 0.1165 ± 0.0042 | 9.20 ± 0.33 | 0 | 0 | 1.6 | not resolved | strays |
| 650 | Cl | 32 | 32 | 0.24 | 0.0893 ± 0.0039 | 7.05 ± 0.31 | 0 | 0 | 0.6 | not resolved | vibrates |
| 650 | Sc | 16 | 16 | 0.18 | 0.0538 ± 0.0027 | 4.25 ± 0.21 | 0 | 0 | 0.6 | not resolved | vibrates |
| 650 | Fe | 16 | 14 | 0.24 | 0.0748 ± 0.0042 | 5.91 ± 0.33 | 0 | 0 | 0.5 | not resolved | vibrates |
| 650 | Br | 192 | 155 | 0.28 | 0.0959 ± 0.0036 | 7.57 ± 0.28 | 0 | 0 | 1.7 | not resolved | vibrates |
| 650 | Tl | 128 | 49 | 0.35 | 0.1484 ± 0.0068 | 11.72 ± 0.53 | 1 | 0 | 2.3 | not resolved | changes place |

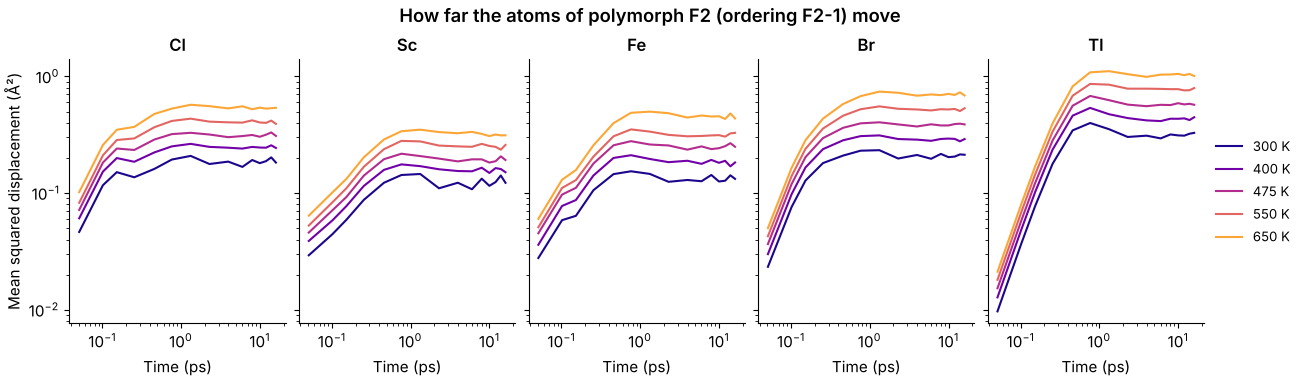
Each element's mean squared displacement against time in polymorph F2 (ordering F2-1), with no defects put in. A level line is bounded motion, such as vibration or a group's turning, and one that keeps rising is hopping, diffusion or the sliding of layers or chains.

#### Radial distributions

g(r) is the density of one element's atoms at a distance r from another's, over their mean density. It was gathered in the mean cell in steps of 0.05 Å, and is printed in steps of 0.1 Å from the first that isn't empty.

At 300 K:

| r (Å) | Cl–Cl | Cl–Sc | Cl–Fe | Cl–Br | Cl–Tl | Sc–Sc | Sc–Fe | Sc–Br | Sc–Tl | Fe–Fe | Fe–Br | Fe–Tl | Br–Br | Br–Tl | Tl–Tl |
| --- | --- | --- | --- | --- | --- | --- | --- | --- | --- | --- | --- | --- | --- | --- | --- |
| 2.25 | 0 | 0.84 | 0 | 0 | 0 | 0 | 0 | 0 | 0 | 0 | 0.03 | 0 | 0 | 0 | 0 |
| 2.35 | 0 | 21.57 | 0 | 0 | 0 | 0 | 0 | 0 | 0 | 0 | 1.90 | 0 | 0 | 0 | 0 |
| 2.45 | 0 | 52.14 | 0 | 0 | 0 | 0 | 0 | 0.33 | 0 | 0 | 11.92 | 0 | 0 | 0 | 0 |
| 2.55 | 0 | 24.40 | 0 | 0 | 0 | 0 | 0 | 5.57 | 0 | 0 | 17.67 | 0 | 0 | 0 | 0 |
| 2.65 | 0 | 3.06 | 0 | 0 | 0 | 0 | 0 | 12.65 | 0 | 0 | 10.52 | 0 | 0 | 0 | 0 |
| 2.75 | 0 | 0.11 | 0 | 0 | 0.03 | 0 | 0 | 8.02 | 0 | 0 | 3.46 | 0 | 0 | 0.01 | 0 |
| 2.85 | 0 | 0 | 0 | 0 | 0.13 | 0 | 0 | 1.95 | 0 | 0 | 1.06 | 0 | 0 | 0.13 | 0 |
| 2.95 | 0 | 0 | 0 | 0 | 0.94 | 0 | 0 | 0.23 | 0 | 0 | 0.20 | 0 | 0 | 0.61 | 0 |
| 3.05 | 0 | 0 | 0 | 0 | 2.31 | 0 | 0 | 0.03 | 0 | 0 | 0.10 | 0 | 0 | 1.72 | 0 |
| 3.15 | 0 | 0 | 0 | 0.02 | 3.69 | 0 | 0 | 0 | 0 | 0 | 0.01 | 0 | 0 | 3.36 | 0 |
| 3.25 | 0 | 0 | 0 | 0.13 | 4.95 | 0 | 0 | 0 | 0 | 0 | 0.01 | 0 | 0.05 | 4.92 | 0 |
| 3.35 | 0 | 0 | 0 | 0.77 | 4.66 | 0 | 0 | 0 | 0 | 0 | 0 | 0 | 0.31 | 5.20 | 0 |
| 3.45 | 0 | 0 | 0 | 2.65 | 4.05 | 0 | 0 | 0 | 0 | 0 | 0 | 0 | 1.23 | 4.56 | 0.01 |
| 3.55 | 0 | 0 | 0 | 4.70 | 2.85 | 0 | 0 | 0 | 0 | 0 | 0 | 0 | 2.51 | 3.60 | 0.05 |
| 3.65 | 0 | 0 | 0 | 5.71 | 1.73 | 0 | 0 | 0 | 0.01 | 0 | 0.01 | 0.01 | 3.12 | 2.48 | 0.12 |
| 3.75 | 0 | 0 | 0 | 4.61 | 0.99 | 0 | 0 | 0 | 0.14 | 0 | 0 | 0.17 | 2.80 | 1.69 | 0.29 |
| 3.85 | 0 | 0 | 0 | 3.35 | 0.62 | 0 | 0 | 0 | 0.61 | 0 | 0 | 0.77 | 2.29 | 1.19 | 0.49 |
| 3.95 | 0 | 0 | 0 | 2.04 | 0.43 | 0 | 0 | 0 | 2.12 | 0 | 0 | 2.26 | 1.78 | 0.82 | 0.73 |
| 4.05 | 0 | 0 | 0 | 1.40 | 0.27 | 0 | 0 | 0 | 4.35 | 0 | 0 | 4.69 | 1.43 | 0.58 | 0.84 |
| 4.15 | 0 | 0 | 0 | 1.02 | 0.29 | 0 | 0 | 0 | 6.07 | 0 | 0 | 6.37 | 1.37 | 0.43 | 0.98 |
| 4.25 | 0 | 0 | 0 | 0.74 | 0.40 | 0 | 0 | 0 | 5.76 | 0 | 0 | 6.89 | 1.23 | 0.31 | 0.96 |
| 4.35 | 0 | 0 | 0 | 0.56 | 0.37 | 0 | 0 | 0 | 4.57 | 0 | 0 | 5.34 | 1.04 | 0.22 | 1.05 |
| 4.45 | 0 | 0 | 0 | 0.45 | 0.41 | 0 | 0 | 0 | 3.16 | 0 | 0 | 3.62 | 0.88 | 0.18 | 1.22 |
| 4.55 | 0 | 0 | 0 | 0.32 | 0.47 | 0 | 0 | 0 | 2.09 | 0 | 0 | 2.08 | 0.72 | 0.14 | 1.46 |
| 4.65 | 0.07 | 0 | 0 | 0.25 | 0.38 | 0 | 0 | 0 | 1.61 | 0 | 0 | 1.07 | 0.53 | 0.12 | 1.76 |
| 4.75 | 1.42 | 0 | 0.03 | 0.17 | 0.37 | 0 | 0 | 0.02 | 1.13 | 0 | 0.01 | 0.47 | 0.46 | 0.12 | 1.98 |
| 4.85 | 4.28 | 0 | 0.03 | 0.17 | 0.27 | 0 | 0 | 0.09 | 0.73 | 0 | 0.02 | 0.21 | 0.45 | 0.15 | 2.21 |
| 4.95 | 4.97 | 0 | 0.42 | 0.20 | 0.19 | 0 | 0 | 0.31 | 0.46 | 0 | 0.06 | 0.08 | 0.58 | 0.16 | 2.42 |
| 5.05 | 1.73 | 0 | 1.14 | 0.29 | 0.13 | 0 | 0 | 0.66 | 0.29 | 0 | 0.18 | 0.05 | 0.71 | 0.19 | 2.47 |
| 5.15 | 0.30 | 0 | 2.21 | 0.38 | 0.09 | 0 | 0 | 1.15 | 0.16 | 0 | 0.39 | 0 | 0.83 | 0.18 | 2.38 |
| 5.25 | 0.01 | 0 | 3.35 | 0.41 | 0.06 | 0 | 0 | 1.60 | 0.05 | 0 | 0.83 | 0 | 0.92 | 0.20 | 2.16 |
| 5.35 | 0.01 | 0 | 4.00 | 0.49 | 0.09 | 0 | 0 | 2.00 | 0.10 | 0 | 1.10 | 0 | 0.94 | 0.21 | 1.71 |
| 5.45 | 0.01 | 0.01 | 3.83 | 0.64 | 0.17 | 0 | 0 | 1.93 | 0.22 | 0 | 1.28 | 0.04 | 0.95 | 0.21 | 1.41 |
| 5.55 | 0.14 | 0.03 | 3.08 | 0.76 | 0.37 | 0 | 0 | 1.50 | 0.47 | 0 | 1.32 | 0.13 | 0.85 | 0.26 | 1.14 |
| 5.65 | 0.39 | 0.26 | 1.48 | 0.92 | 0.82 | 0 | 0 | 1.02 | 0.69 | 0 | 1.18 | 0.37 | 0.90 | 0.42 | 0.85 |
| 5.75 | 0.70 | 0.75 | 1.04 | 0.94 | 1.24 | 0 | 0 | 0.75 | 1.18 | 0 | 1.14 | 0.92 | 0.97 | 0.66 | 0.74 |
| 5.85 | 1.40 | 1.64 | 0.44 | 1.03 | 1.82 | 0 | 0 | 0.79 | 1.62 | 0 | 1.24 | 1.42 | 1.14 | 1.04 | 0.64 |
| 5.95 | 2.44 | 2.95 | 0.12 | 1.05 | 2.34 | 0 | 0 | 0.91 | 1.88 | 0 | 1.56 | 1.71 | 1.31 | 1.43 | 0.56 |

At 400 K:

| r (Å) | Cl–Cl | Cl–Sc | Cl–Fe | Cl–Br | Cl–Tl | Sc–Sc | Sc–Fe | Sc–Br | Sc–Tl | Fe–Fe | Fe–Br | Fe–Tl | Br–Br | Br–Tl | Tl–Tl |
| --- | --- | --- | --- | --- | --- | --- | --- | --- | --- | --- | --- | --- | --- | --- | --- |
| 2.25 | 0 | 1.87 | 0 | 0 | 0 | 0 | 0 | 0 | 0 | 0 | 0.08 | 0 | 0 | 0 | 0 |
| 2.35 | 0 | 23.49 | 0 | 0 | 0 | 0 | 0 | 0.01 | 0 | 0 | 2.65 | 0 | 0 | 0 | 0 |
| 2.45 | 0 | 46.75 | 0 | 0 | 0 | 0 | 0 | 0.66 | 0 | 0 | 12.31 | 0 | 0 | 0 | 0 |
| 2.55 | 0 | 24.63 | 0 | 0 | 0 | 0 | 0 | 6.14 | 0 | 0 | 15.64 | 0 | 0 | 0 | 0 |
| 2.65 | 0 | 5.63 | 0 | 0 | 0 | 0 | 0 | 11.75 | 0 | 0 | 9.92 | 0 | 0 | 0 | 0 |
| 2.75 | 0 | 0.80 | 0 | 0 | 0.06 | 0 | 0 | 7.30 | 0 | 0 | 4.26 | 0 | 0 | 0.03 | 0 |
| 2.85 | 0 | 0.10 | 0 | 0 | 0.41 | 0 | 0 | 2.59 | 0 | 0 | 1.64 | 0 | 0 | 0.23 | 0 |
| 2.95 | 0 | 0 | 0 | 0 | 1.17 | 0 | 0 | 0.60 | 0 | 0 | 0.49 | 0 | 0 | 0.83 | 0 |
| 3.05 | 0 | 0 | 0 | 0 | 2.33 | 0 | 0 | 0.06 | 0 | 0 | 0.10 | 0 | 0 | 2.01 | 0 |
| 3.15 | 0 | 0 | 0 | 0.04 | 3.60 | 0 | 0 | 0.02 | 0 | 0 | 0.09 | 0 | 0.01 | 3.37 | 0 |
| 3.25 | 0 | 0 | 0 | 0.29 | 4.21 | 0 | 0 | 0.01 | 0 | 0 | 0.04 | 0 | 0.08 | 4.38 | 0 |
| 3.35 | 0 | 0 | 0 | 1.17 | 4.25 | 0 | 0 | 0 | 0 | 0 | 0.01 | 0 | 0.44 | 4.63 | 0.01 |
| 3.45 | 0 | 0 | 0 | 2.71 | 3.47 | 0 | 0 | 0 | 0 | 0 | 0.01 | 0 | 1.29 | 4.26 | 0.02 |
| 3.55 | 0 | 0 | 0 | 4.47 | 2.89 | 0 | 0 | 0 | 0.02 | 0 | 0 | 0.01 | 2.39 | 3.46 | 0.08 |
| 3.65 | 0 | 0 | 0 | 5.13 | 2.02 | 0 | 0 | 0 | 0.01 | 0 | 0 | 0.06 | 2.80 | 2.59 | 0.16 |
| 3.75 | 0 | 0 | 0 | 4.07 | 1.35 | 0 | 0 | 0 | 0.19 | 0 | 0.01 | 0.22 | 2.75 | 1.87 | 0.33 |
| 3.85 | 0 | 0 | 0 | 3.37 | 0.87 | 0 | 0 | 0 | 0.77 | 0 | 0 | 1.02 | 2.28 | 1.36 | 0.54 |
| 3.95 | 0 | 0 | 0 | 2.19 | 0.69 | 0 | 0 | 0 | 2.05 | 0 | 0 | 2.46 | 1.82 | 0.95 | 0.62 |
| 4.05 | 0 | 0 | 0 | 1.69 | 0.43 | 0 | 0 | 0 | 3.97 | 0 | 0 | 4.02 | 1.50 | 0.69 | 0.78 |
| 4.15 | 0 | 0 | 0 | 1.08 | 0.37 | 0 | 0 | 0 | 4.91 | 0 | 0 | 5.71 | 1.32 | 0.49 | 0.92 |
| 4.25 | 0 | 0 | 0 | 0.79 | 0.33 | 0 | 0 | 0 | 5.69 | 0 | 0 | 5.95 | 1.20 | 0.37 | 1.05 |
| 4.35 | 0 | 0 | 0 | 0.73 | 0.35 | 0 | 0 | 0 | 4.93 | 0 | 0 | 5.54 | 1.09 | 0.30 | 1.13 |
| 4.45 | 0 | 0 | 0 | 0.51 | 0.36 | 0 | 0 | 0 | 3.52 | 0 | 0 | 3.98 | 0.88 | 0.21 | 1.22 |
| 4.55 | 0.02 | 0 | 0 | 0.35 | 0.42 | 0 | 0 | 0 | 2.08 | 0 | 0 | 2.33 | 0.77 | 0.19 | 1.55 |
| 4.65 | 0.18 | 0 | 0.02 | 0.24 | 0.35 | 0 | 0 | 0.01 | 1.74 | 0 | 0 | 1.38 | 0.62 | 0.16 | 1.70 |
| 4.75 | 1.45 | 0 | 0.11 | 0.21 | 0.36 | 0 | 0 | 0.05 | 1.31 | 0 | 0.01 | 0.71 | 0.50 | 0.15 | 1.91 |
| 4.85 | 4.37 | 0 | 0.15 | 0.20 | 0.30 | 0 | 0 | 0.15 | 0.88 | 0 | 0.05 | 0.42 | 0.53 | 0.15 | 2.15 |
| 4.95 | 4.31 | 0 | 0.50 | 0.20 | 0.21 | 0 | 0 | 0.30 | 0.60 | 0 | 0.09 | 0.22 | 0.58 | 0.16 | 2.20 |
| 5.05 | 1.92 | 0 | 1.26 | 0.28 | 0.16 | 0 | 0 | 0.64 | 0.37 | 0 | 0.17 | 0.10 | 0.68 | 0.16 | 2.31 |
| 5.15 | 0.61 | 0 | 1.94 | 0.34 | 0.10 | 0 | 0 | 1.09 | 0.20 | 0 | 0.40 | 0.03 | 0.82 | 0.18 | 2.27 |
| 5.25 | 0.10 | 0 | 2.95 | 0.41 | 0.11 | 0 | 0 | 1.51 | 0.16 | 0 | 0.61 | 0.02 | 0.90 | 0.21 | 2.05 |
| 5.35 | 0.03 | 0 | 3.51 | 0.56 | 0.13 | 0 | 0 | 1.75 | 0.18 | 0 | 0.97 | 0.02 | 0.95 | 0.22 | 1.78 |
| 5.45 | 0.12 | 0.01 | 3.64 | 0.61 | 0.27 | 0 | 0 | 1.77 | 0.25 | 0 | 1.21 | 0.08 | 0.89 | 0.24 | 1.46 |
| 5.55 | 0.14 | 0.09 | 3.06 | 0.80 | 0.44 | 0 | 0 | 1.41 | 0.50 | 0 | 1.25 | 0.23 | 0.88 | 0.30 | 1.24 |
| 5.65 | 0.52 | 0.34 | 1.90 | 0.81 | 0.80 | 0 | 0 | 1.19 | 0.77 | 0 | 1.24 | 0.48 | 0.89 | 0.45 | 0.97 |
| 5.75 | 0.65 | 0.84 | 1.06 | 0.92 | 1.27 | 0 | 0 | 0.96 | 1.08 | 0 | 1.26 | 0.81 | 0.98 | 0.69 | 0.83 |
| 5.85 | 1.48 | 1.48 | 0.72 | 0.98 | 1.72 | 0 | 0 | 0.84 | 1.37 | 0 | 1.25 | 1.23 | 1.08 | 1.01 | 0.69 |
| 5.95 | 1.76 | 2.26 | 0.34 | 0.98 | 1.95 | 0 | 0 | 0.94 | 1.51 | 0 | 1.43 | 1.55 | 1.22 | 1.35 | 0.63 |

At 475 K:

| r (Å) | Cl–Cl | Cl–Sc | Cl–Fe | Cl–Br | Cl–Tl | Sc–Sc | Sc–Fe | Sc–Br | Sc–Tl | Fe–Fe | Fe–Br | Fe–Tl | Br–Br | Br–Tl | Tl–Tl |
| --- | --- | --- | --- | --- | --- | --- | --- | --- | --- | --- | --- | --- | --- | --- | --- |
| 2.25 | 0 | 2.43 | 0 | 0 | 0 | 0 | 0 | 0 | 0 | 0 | 0.28 | 0 | 0 | 0 | 0 |
| 2.35 | 0 | 26.75 | 0 | 0 | 0 | 0 | 0 | 0.04 | 0 | 0 | 3.67 | 0 | 0 | 0 | 0 |
| 2.45 | 0 | 47.73 | 0 | 0 | 0 | 0 | 0 | 1.16 | 0 | 0 | 12.38 | 0 | 0 | 0 | 0 |
| 2.55 | 0 | 21.24 | 0 | 0 | 0 | 0 | 0 | 6.70 | 0 | 0 | 14.79 | 0 | 0 | 0 | 0 |
| 2.65 | 0 | 5.68 | 0 | 0 | 0.01 | 0 | 0 | 10.20 | 0 | 0 | 9.22 | 0 | 0 | 0 | 0 |
| 2.75 | 0 | 1.02 | 0 | 0 | 0.15 | 0 | 0 | 7.34 | 0 | 0 | 4.38 | 0 | 0 | 0.05 | 0 |
| 2.85 | 0 | 0.20 | 0 | 0 | 0.52 | 0 | 0 | 2.95 | 0 | 0 | 1.73 | 0 | 0 | 0.35 | 0 |
| 2.95 | 0 | 0 | 0 | 0 | 1.43 | 0 | 0 | 0.82 | 0 | 0 | 0.72 | 0 | 0 | 1.10 | 0 |
| 3.05 | 0 | 0 | 0 | 0.01 | 2.41 | 0 | 0 | 0.15 | 0 | 0 | 0.31 | 0 | 0 | 2.15 | 0 |
| 3.15 | 0 | 0 | 0 | 0.09 | 3.61 | 0 | 0 | 0.08 | 0 | 0 | 0.15 | 0 | 0.02 | 3.27 | 0 |
| 3.25 | 0 | 0 | 0 | 0.46 | 3.57 | 0 | 0 | 0.01 | 0 | 0 | 0.08 | 0 | 0.16 | 4.13 | 0 |
| 3.35 | 0 | 0 | 0 | 1.37 | 3.74 | 0 | 0 | 0 | 0 | 0 | 0.04 | 0 | 0.59 | 4.15 | 0.01 |
| 3.45 | 0 | 0 | 0 | 3.05 | 3.32 | 0 | 0 | 0 | 0 | 0 | 0.01 | 0 | 1.42 | 3.99 | 0.02 |
| 3.55 | 0 | 0 | 0 | 4.17 | 2.76 | 0 | 0 | 0 | 0 | 0 | 0.03 | 0.02 | 2.31 | 3.29 | 0.06 |
| 3.65 | 0 | 0 | 0 | 4.72 | 2.13 | 0 | 0 | 0 | 0.09 | 0 | 0.01 | 0.14 | 2.73 | 2.56 | 0.19 |
| 3.75 | 0 | 0 | 0 | 3.96 | 1.35 | 0 | 0 | 0 | 0.33 | 0 | 0 | 0.41 | 2.67 | 1.95 | 0.28 |
| 3.85 | 0 | 0 | 0 | 3.09 | 1.10 | 0 | 0 | 0 | 0.81 | 0 | 0 | 1.21 | 2.20 | 1.48 | 0.44 |
| 3.95 | 0 | 0 | 0 | 2.19 | 0.83 | 0 | 0 | 0 | 2.06 | 0 | 0 | 2.26 | 1.74 | 1.09 | 0.62 |
| 4.05 | 0 | 0 | 0 | 1.56 | 0.60 | 0 | 0 | 0 | 3.50 | 0 | 0.01 | 3.95 | 1.46 | 0.82 | 0.75 |
| 4.15 | 0 | 0 | 0 | 1.12 | 0.45 | 0 | 0 | 0 | 4.58 | 0 | 0 | 5.38 | 1.26 | 0.63 | 0.99 |
| 4.25 | 0 | 0 | 0 | 0.85 | 0.46 | 0 | 0 | 0 | 5.08 | 0 | 0 | 5.29 | 1.17 | 0.46 | 1.11 |
| 4.35 | 0 | 0 | 0 | 0.66 | 0.47 | 0 | 0 | 0 | 4.74 | 0 | 0 | 4.92 | 0.95 | 0.35 | 1.21 |
| 4.45 | 0 | 0 | 0 | 0.54 | 0.40 | 0 | 0 | 0 | 3.65 | 0 | 0 | 3.73 | 0.88 | 0.27 | 1.36 |
| 4.55 | 0 | 0 | 0 | 0.47 | 0.31 | 0 | 0 | 0.01 | 2.77 | 0 | 0 | 2.75 | 0.77 | 0.23 | 1.44 |
| 4.65 | 0.35 | 0 | 0 | 0.35 | 0.36 | 0 | 0 | 0.01 | 1.88 | 0 | 0 | 1.80 | 0.69 | 0.18 | 1.85 |
| 4.75 | 2.23 | 0 | 0.11 | 0.34 | 0.33 | 0 | 0 | 0.05 | 1.31 | 0 | 0.01 | 1.11 | 0.61 | 0.17 | 1.93 |
| 4.85 | 4.35 | 0 | 0.24 | 0.31 | 0.35 | 0 | 0 | 0.14 | 0.90 | 0 | 0.04 | 0.62 | 0.59 | 0.15 | 2.04 |
| 4.95 | 3.93 | 0 | 0.48 | 0.28 | 0.19 | 0 | 0 | 0.29 | 0.70 | 0 | 0.11 | 0.34 | 0.65 | 0.16 | 2.11 |
| 5.05 | 1.70 | 0 | 0.78 | 0.29 | 0.16 | 0 | 0 | 0.53 | 0.46 | 0 | 0.21 | 0.15 | 0.74 | 0.17 | 2.14 |
| 5.15 | 0.49 | 0 | 1.34 | 0.35 | 0.13 | 0 | 0 | 0.95 | 0.34 | 0 | 0.41 | 0.10 | 0.81 | 0.17 | 2.03 |
| 5.25 | 0.12 | 0 | 2.13 | 0.39 | 0.18 | 0 | 0 | 1.23 | 0.26 | 0 | 0.64 | 0.06 | 0.91 | 0.18 | 1.92 |
| 5.35 | 0.10 | 0.03 | 2.95 | 0.43 | 0.20 | 0 | 0 | 1.66 | 0.23 | 0 | 0.86 | 0.06 | 0.93 | 0.20 | 1.73 |
| 5.45 | 0.05 | 0.08 | 2.52 | 0.62 | 0.30 | 0 | 0 | 1.64 | 0.30 | 0 | 1.15 | 0.16 | 0.88 | 0.26 | 1.54 |
| 5.55 | 0.21 | 0.10 | 2.89 | 0.67 | 0.57 | 0 | 0 | 1.55 | 0.53 | 0 | 1.16 | 0.31 | 0.84 | 0.36 | 1.24 |
| 5.65 | 0.62 | 0.40 | 2.97 | 0.74 | 0.80 | 0 | 0 | 1.33 | 0.70 | 0 | 1.30 | 0.49 | 0.87 | 0.52 | 1.14 |
| 5.75 | 1.03 | 1.03 | 2.08 | 0.90 | 1.22 | 0 | 0 | 1.13 | 1.15 | 0 | 1.27 | 0.86 | 0.94 | 0.73 | 0.90 |
| 5.85 | 1.50 | 1.43 | 1.16 | 0.89 | 1.56 | 0 | 0 | 1.08 | 1.36 | 0 | 1.54 | 1.09 | 1.07 | 1.02 | 0.77 |
| 5.95 | 1.84 | 1.94 | 0.77 | 1.03 | 1.80 | 0 | 0 | 0.99 | 1.48 | 0 | 1.38 | 1.34 | 1.23 | 1.32 | 0.69 |

At 550 K:

| r (Å) | Cl–Cl | Cl–Sc | Cl–Fe | Cl–Br | Cl–Tl | Sc–Sc | Sc–Fe | Sc–Br | Sc–Tl | Fe–Fe | Fe–Br | Fe–Tl | Br–Br | Br–Tl | Tl–Tl |
| --- | --- | --- | --- | --- | --- | --- | --- | --- | --- | --- | --- | --- | --- | --- | --- |
| 2.15 | 0 | 0 | 0 | 0 | 0 | 0 | 0 | 0 | 0 | 0 | 0.01 | 0 | 0 | 0 | 0 |
| 2.25 | 0 | 2.91 | 0 | 0 | 0 | 0 | 0 | 0 | 0 | 0 | 0.58 | 0 | 0 | 0 | 0 |
| 2.35 | 0 | 25.34 | 0 | 0 | 0 | 0 | 0 | 0.06 | 0 | 0 | 4.70 | 0 | 0 | 0 | 0 |
| 2.45 | 0 | 40.13 | 0 | 0 | 0 | 0 | 0 | 1.47 | 0 | 0 | 12.19 | 0 | 0 | 0 | 0 |
| 2.55 | 0 | 26.48 | 0 | 0 | 0 | 0 | 0 | 6.19 | 0 | 0 | 13.35 | 0 | 0 | 0 | 0 |
| 2.65 | 0 | 7.10 | 0 | 0 | 0.03 | 0 | 0 | 9.95 | 0 | 0 | 9.01 | 0 | 0 | 0.01 | 0 |
| 2.75 | 0 | 2.44 | 0 | 0 | 0.18 | 0 | 0 | 7.27 | 0 | 0 | 4.40 | 0 | 0 | 0.10 | 0 |
| 2.85 | 0 | 0.20 | 0 | 0 | 0.74 | 0 | 0 | 2.97 | 0 | 0 | 1.86 | 0 | 0 | 0.43 | 0 |
| 2.95 | 0 | 0.05 | 0 | 0 | 1.52 | 0 | 0 | 1.10 | 0 | 0 | 0.94 | 0 | 0 | 1.21 | 0 |
| 3.05 | 0 | 0 | 0 | 0.01 | 2.54 | 0 | 0 | 0.37 | 0 | 0 | 0.40 | 0 | 0 | 2.27 | 0 |
| 3.15 | 0 | 0 | 0 | 0.14 | 3.11 | 0 | 0 | 0.09 | 0 | 0 | 0.16 | 0 | 0.04 | 3.30 | 0 |
| 3.25 | 0 | 0 | 0 | 0.56 | 3.35 | 0 | 0 | 0.01 | 0 | 0 | 0.14 | 0 | 0.21 | 3.86 | 0.01 |
| 3.35 | 0 | 0 | 0 | 1.55 | 3.22 | 0 | 0 | 0.01 | 0 | 0 | 0.07 | 0 | 0.71 | 3.96 | 0.04 |
| 3.45 | 0 | 0 | 0 | 2.76 | 3.40 | 0 | 0 | 0 | 0 | 0 | 0.05 | 0.01 | 1.44 | 3.70 | 0.05 |
| 3.55 | 0 | 0 | 0 | 4.04 | 2.39 | 0 | 0 | 0.01 | 0.01 | 0 | 0.02 | 0.03 | 2.23 | 3.13 | 0.12 |
| 3.65 | 0 | 0 | 0 | 4.50 | 2.15 | 0 | 0 | 0 | 0.09 | 0 | 0.07 | 0.14 | 2.48 | 2.53 | 0.22 |
| 3.75 | 0 | 0 | 0 | 3.96 | 1.65 | 0 | 0 | 0 | 0.40 | 0 | 0.03 | 0.52 | 2.60 | 1.97 | 0.37 |
| 3.85 | 0 | 0 | 0 | 3.13 | 1.20 | 0 | 0 | 0 | 1.06 | 0 | 0.02 | 1.25 | 2.26 | 1.55 | 0.53 |
| 3.95 | 0 | 0 | 0 | 2.13 | 0.92 | 0 | 0 | 0 | 2.09 | 0 | 0 | 2.46 | 1.84 | 1.16 | 0.67 |
| 4.05 | 0 | 0 | 0 | 1.67 | 0.72 | 0 | 0 | 0 | 3.29 | 0 | 0 | 3.85 | 1.56 | 0.90 | 0.83 |
| 4.15 | 0 | 0 | 0 | 1.16 | 0.57 | 0 | 0 | 0 | 4.22 | 0 | 0 | 4.47 | 1.32 | 0.68 | 0.99 |
| 4.25 | 0 | 0 | 0 | 1.03 | 0.48 | 0 | 0 | 0 | 4.30 | 0 | 0 | 4.99 | 1.16 | 0.53 | 1.11 |
| 4.35 | 0 | 0 | 0 | 0.74 | 0.44 | 0 | 0 | 0.01 | 4.57 | 0 | 0 | 4.34 | 0.99 | 0.42 | 1.24 |
| 4.45 | 0 | 0 | 0 | 0.64 | 0.41 | 0 | 0 | 0 | 3.48 | 0 | 0 | 3.76 | 0.85 | 0.31 | 1.40 |
| 4.55 | 0.02 | 0 | 0.04 | 0.51 | 0.38 | 0 | 0 | 0.02 | 2.67 | 0 | 0 | 2.79 | 0.74 | 0.27 | 1.54 |
| 4.65 | 0.54 | 0 | 0.09 | 0.37 | 0.34 | 0 | 0 | 0.05 | 2.07 | 0 | 0.01 | 2.19 | 0.62 | 0.25 | 1.63 |
| 4.75 | 1.92 | 0 | 0.16 | 0.35 | 0.25 | 0 | 0 | 0.13 | 1.66 | 0 | 0.04 | 1.38 | 0.57 | 0.19 | 1.76 |
| 4.85 | 3.32 | 0 | 0.46 | 0.29 | 0.26 | 0 | 0 | 0.16 | 1.14 | 0 | 0.08 | 0.83 | 0.62 | 0.17 | 1.88 |
| 4.95 | 3.94 | 0 | 0.68 | 0.28 | 0.25 | 0 | 0 | 0.40 | 0.82 | 0 | 0.14 | 0.46 | 0.63 | 0.17 | 2.02 |
| 5.05 | 2.27 | 0 | 1.39 | 0.35 | 0.19 | 0 | 0 | 0.67 | 0.57 | 0 | 0.29 | 0.32 | 0.74 | 0.16 | 2.03 |
| 5.15 | 0.86 | 0 | 1.90 | 0.36 | 0.22 | 0 | 0 | 1.00 | 0.43 | 0 | 0.37 | 0.16 | 0.82 | 0.16 | 1.88 |
| 5.25 | 0.31 | 0.01 | 2.61 | 0.44 | 0.21 | 0 | 0 | 1.34 | 0.34 | 0 | 0.61 | 0.12 | 0.89 | 0.20 | 1.79 |
| 5.35 | 0.09 | 0.01 | 2.70 | 0.51 | 0.22 | 0 | 0 | 1.47 | 0.41 | 0 | 0.95 | 0.15 | 0.88 | 0.22 | 1.76 |
| 5.45 | 0.15 | 0.15 | 2.94 | 0.59 | 0.40 | 0 | 0 | 1.48 | 0.48 | 0 | 1.01 | 0.24 | 0.88 | 0.28 | 1.55 |
| 5.55 | 0.30 | 0.29 | 2.52 | 0.69 | 0.57 | 0 | 0 | 1.34 | 0.69 | 0 | 1.25 | 0.43 | 0.90 | 0.38 | 1.35 |
| 5.65 | 0.42 | 0.43 | 2.19 | 0.75 | 0.85 | 0 | 0 | 1.27 | 0.82 | 0 | 1.11 | 0.60 | 0.93 | 0.52 | 1.12 |
| 5.75 | 0.95 | 0.92 | 1.54 | 0.83 | 1.16 | 0 | 0 | 1.15 | 1.03 | 0 | 1.39 | 0.89 | 0.96 | 0.75 | 0.95 |
| 5.85 | 0.91 | 1.44 | 1.05 | 0.90 | 1.51 | 0 | 0 | 1.04 | 1.17 | 0 | 1.35 | 1.19 | 1.10 | 1.02 | 0.83 |
| 5.95 | 1.50 | 1.95 | 0.55 | 0.94 | 1.76 | 0 | 0 | 1.23 | 1.27 | 0 | 1.51 | 1.16 | 1.19 | 1.23 | 0.74 |

At 650 K:

| r (Å) | Cl–Cl | Cl–Sc | Cl–Fe | Cl–Br | Cl–Tl | Sc–Sc | Sc–Fe | Sc–Br | Sc–Tl | Fe–Fe | Fe–Br | Fe–Tl | Br–Br | Br–Tl | Tl–Tl |
| --- | --- | --- | --- | --- | --- | --- | --- | --- | --- | --- | --- | --- | --- | --- | --- |
| 2.15 | 0 | 0.26 | 0 | 0 | 0 | 0 | 0 | 0 | 0 | 0 | 0.01 | 0 | 0 | 0 | 0 |
| 2.25 | 0 | 4.88 | 0 | 0 | 0 | 0 | 0 | 0 | 0 | 0 | 1.05 | 0 | 0 | 0 | 0 |
| 2.35 | 0 | 24.86 | 0 | 0 | 0 | 0 | 0 | 0.12 | 0 | 0 | 6.14 | 0 | 0 | 0 | 0 |
| 2.45 | 0 | 36.66 | 0 | 0 | 0 | 0 | 0 | 1.75 | 0 | 0 | 11.61 | 0 | 0 | 0 | 0 |
| 2.55 | 0 | 24.50 | 0 | 0 | 0.02 | 0 | 0 | 6.29 | 0 | 0 | 12.37 | 0 | 0 | 0 | 0 |
| 2.65 | 0 | 10.55 | 0 | 0 | 0.08 | 0 | 0 | 9.27 | 0 | 0 | 7.88 | 0 | 0 | 0.02 | 0 |
| 2.75 | 0 | 3.72 | 0 | 0 | 0.29 | 0 | 0 | 6.86 | 0 | 0 | 4.48 | 0 | 0 | 0.15 | 0 |
| 2.85 | 0 | 0.87 | 0 | 0 | 0.85 | 0 | 0 | 3.52 | 0 | 0 | 2.29 | 0 | 0 | 0.59 | 0 |
| 2.95 | 0 | 0.05 | 0 | 0 | 1.72 | 0 | 0 | 1.38 | 0 | 0 | 1.01 | 0 | 0 | 1.38 | 0 |
| 3.05 | 0 | 0.05 | 0 | 0.02 | 2.56 | 0 | 0 | 0.50 | 0 | 0 | 0.51 | 0 | 0.02 | 2.43 | 0 |
| 3.15 | 0 | 0 | 0 | 0.24 | 2.88 | 0 | 0 | 0.16 | 0 | 0 | 0.31 | 0 | 0.07 | 3.17 | 0.01 |
| 3.25 | 0 | 0 | 0 | 0.73 | 3.08 | 0 | 0 | 0.06 | 0 | 0 | 0.20 | 0 | 0.28 | 3.53 | 0.02 |
| 3.35 | 0 | 0 | 0 | 1.66 | 3.14 | 0 | 0 | 0.04 | 0 | 0 | 0.20 | 0 | 0.76 | 3.65 | 0.03 |
| 3.45 | 0 | 0 | 0 | 2.90 | 2.68 | 0 | 0 | 0.02 | 0.02 | 0 | 0.12 | 0.02 | 1.45 | 3.44 | 0.08 |
| 3.55 | 0 | 0 | 0 | 3.48 | 2.34 | 0 | 0 | 0 | 0.03 | 0 | 0.09 | 0.11 | 2.05 | 2.96 | 0.15 |
| 3.65 | 0 | 0 | 0 | 3.97 | 2.14 | 0 | 0 | 0 | 0.18 | 0 | 0.10 | 0.31 | 2.36 | 2.51 | 0.23 |
| 3.75 | 0 | 0 | 0 | 3.83 | 1.64 | 0 | 0 | 0 | 0.39 | 0 | 0.04 | 0.80 | 2.37 | 1.90 | 0.33 |
| 3.85 | 0 | 0 | 0 | 2.93 | 1.48 | 0 | 0 | 0 | 1.07 | 0 | 0.04 | 1.35 | 2.17 | 1.64 | 0.48 |
| 3.95 | 0 | 0 | 0 | 2.36 | 0.99 | 0 | 0 | 0 | 1.99 | 0 | 0.03 | 2.02 | 1.93 | 1.30 | 0.65 |
| 4.05 | 0 | 0 | 0 | 1.66 | 0.92 | 0 | 0 | 0 | 3.08 | 0 | 0.03 | 3.29 | 1.60 | 0.96 | 0.84 |
| 4.15 | 0 | 0 | 0 | 1.32 | 0.80 | 0 | 0 | 0 | 3.57 | 0 | 0.04 | 3.94 | 1.34 | 0.78 | 1.04 |
| 4.25 | 0 | 0 | 0 | 1.03 | 0.60 | 0 | 0 | 0 | 4.29 | 0 | 0.02 | 4.19 | 1.14 | 0.62 | 1.17 |
| 4.35 | 0 | 0 | 0 | 0.82 | 0.50 | 0 | 0 | 0 | 4.22 | 0 | 0.01 | 3.98 | 0.97 | 0.50 | 1.23 |
| 4.45 | 0 | 0 | 0.04 | 0.68 | 0.45 | 0 | 0 | 0 | 3.50 | 0 | 0.01 | 3.48 | 0.88 | 0.41 | 1.35 |
| 4.55 | 0.08 | 0 | 0.02 | 0.55 | 0.38 | 0 | 0 | 0 | 3.17 | 0 | 0.01 | 3.18 | 0.77 | 0.34 | 1.49 |
| 4.65 | 0.67 | 0 | 0.04 | 0.45 | 0.34 | 0 | 0 | 0.03 | 2.13 | 0 | 0.05 | 2.47 | 0.71 | 0.28 | 1.68 |
| 4.75 | 1.90 | 0 | 0.09 | 0.43 | 0.29 | 0 | 0 | 0.08 | 1.67 | 0 | 0.05 | 1.69 | 0.69 | 0.25 | 1.76 |
| 4.85 | 3.05 | 0 | 0.21 | 0.40 | 0.27 | 0 | 0 | 0.19 | 1.33 | 0 | 0.09 | 1.18 | 0.68 | 0.24 | 1.73 |
| 4.95 | 3.46 | 0 | 0.88 | 0.34 | 0.25 | 0 | 0 | 0.34 | 0.94 | 0 | 0.16 | 0.79 | 0.66 | 0.21 | 1.87 |
| 5.05 | 2.43 | 0 | 0.86 | 0.36 | 0.26 | 0 | 0 | 0.51 | 0.72 | 0 | 0.30 | 0.51 | 0.75 | 0.19 | 1.95 |
| 5.15 | 1.37 | 0 | 1.44 | 0.38 | 0.22 | 0 | 0 | 0.84 | 0.53 | 0 | 0.40 | 0.41 | 0.81 | 0.19 | 1.81 |
| 5.25 | 0.42 | 0.01 | 1.85 | 0.48 | 0.25 | 0 | 0 | 1.07 | 0.44 | 0 | 0.63 | 0.29 | 0.85 | 0.22 | 1.73 |
| 5.35 | 0.17 | 0.06 | 2.14 | 0.50 | 0.30 | 0 | 0 | 1.38 | 0.49 | 0 | 0.77 | 0.29 | 0.89 | 0.23 | 1.63 |
| 5.45 | 0.29 | 0.13 | 2.56 | 0.56 | 0.44 | 0 | 0 | 1.40 | 0.49 | 0 | 0.89 | 0.34 | 0.85 | 0.31 | 1.55 |
| 5.55 | 0.38 | 0.22 | 2.63 | 0.65 | 0.66 | 0 | 0 | 1.43 | 0.65 | 0 | 1.01 | 0.52 | 0.86 | 0.43 | 1.40 |
| 5.65 | 0.60 | 0.57 | 2.28 | 0.72 | 0.86 | 0 | 0 | 1.38 | 0.77 | 0 | 1.15 | 0.64 | 0.89 | 0.54 | 1.18 |
| 5.75 | 0.88 | 0.84 | 2.05 | 0.73 | 1.07 | 0 | 0 | 1.31 | 1.02 | 0 | 1.27 | 0.95 | 0.97 | 0.74 | 1.06 |
| 5.85 | 1.04 | 1.41 | 1.37 | 0.89 | 1.36 | 0 | 0 | 1.23 | 1.18 | 0 | 1.53 | 1.04 | 1.06 | 0.95 | 0.95 |
| 5.95 | 1.41 | 1.75 | 0.97 | 0.91 | 1.65 | 0 | 0 | 1.13 | 1.20 | 0 | 1.44 | 1.05 | 1.14 | 1.15 | 0.84 |

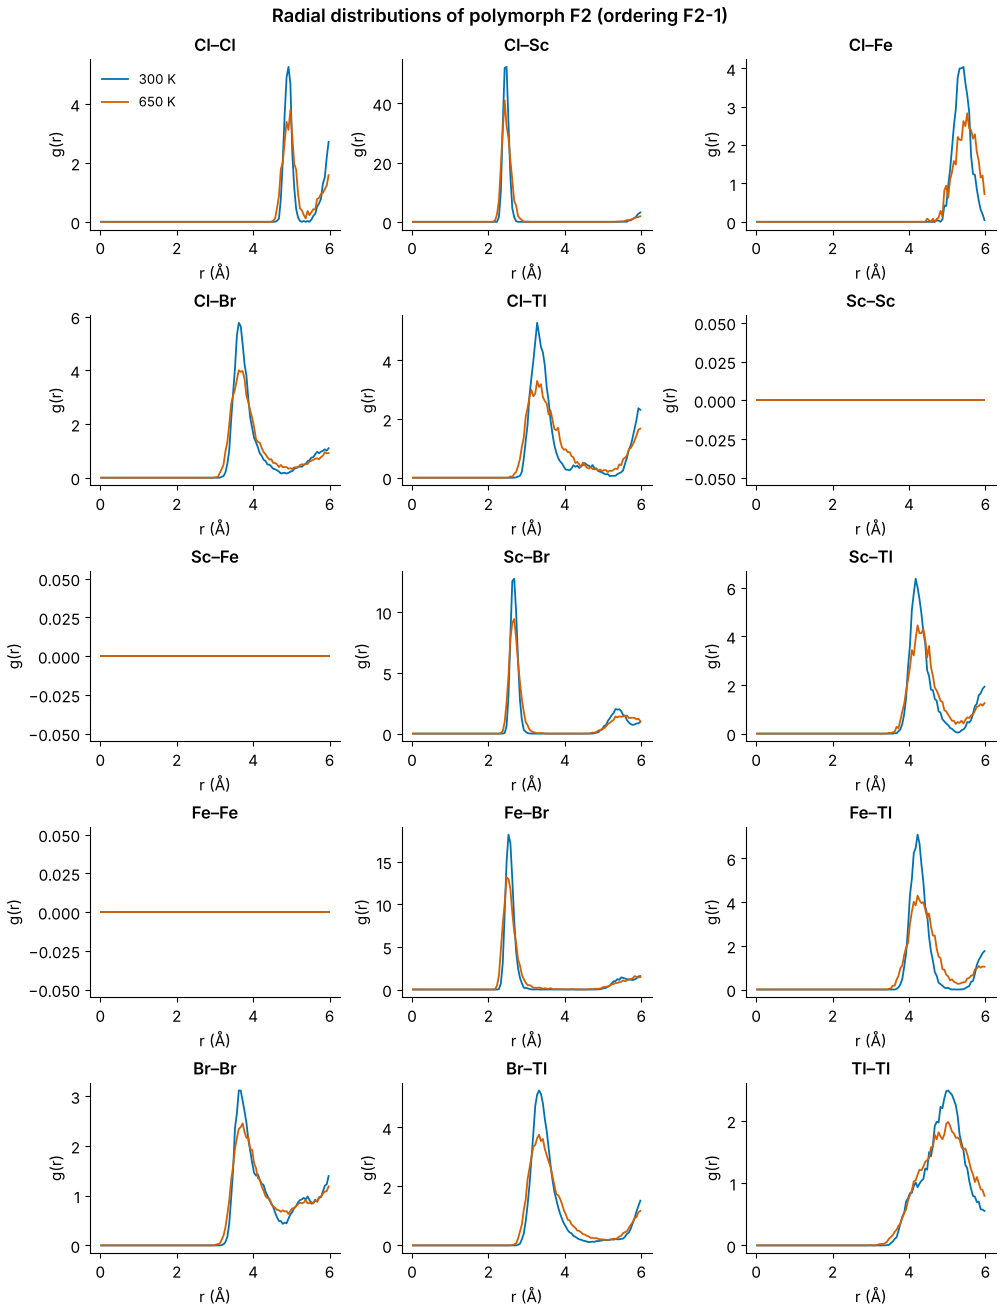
The radial distribution of each pair of elements in polymorph F2 (ordering F2-1), at 300 and 650 K.

The number of neighbours is the integral of 4πr²ρ g(r) out to the minimum after the first peak, on the finer steps. A peak under 0.8 doesn't count, and a pair is left out unless g(r), smoothed, then falls to under 1 and under 0.6 of the peak within the range gathered.

| T (K) | Pair | Peak (Å) | Height | Minimum (Å) | Of the second round the first | Of the first round the second |
| --- | --- | --- | --- | --- | --- | --- |
| 300 | Cl–Cl | 4.93 | 5.3 | 5.40 | 1.00 | 1.00 |
| 400 | Cl–Cl | 4.88 | 5.0 | 5.35 | 1.00 | 1.00 |
| 475 | Cl–Cl | 4.93 | 4.5 | 5.45 | 1.01 | 1.01 |
| 550 | Cl–Cl | 4.93 | 4.1 | 5.40 | 1.01 | 1.01 |
| 650 | Cl–Cl | 4.98 | 3.8 | 5.40 | 1.01 | 1.01 |
| 300 | Cl–Sc | 2.48 | 52.3 | 2.90 | 1.00 | 2.00 |
| 400 | Cl–Sc | 2.43 | 49.8 | 3.05 | 1.00 | 2.00 |
| 475 | Cl–Sc | 2.43 | 50.3 | 3.05 | 1.00 | 2.00 |
| 550 | Cl–Sc | 2.43 | 41.6 | 3.10 | 1.00 | 2.00 |
| 650 | Cl–Sc | 2.43 | 41.0 | 3.20 | 1.00 | 2.00 |
| 300 | Cl–Br | 3.62 | 5.8 | 4.85 | 8.06 | 1.34 |
| 400 | Cl–Br | 3.62 | 5.2 | 4.90 | 8.08 | 1.35 |
| 475 | Cl–Br | 3.68 | 4.7 | 4.95 | 8.09 | 1.35 |
| 550 | Cl–Br | 3.62 | 4.6 | 4.95 | 8.14 | 1.36 |
| 650 | Cl–Br | 3.62 | 4.0 | 5.00 | 8.11 | 1.35 |
| 300 | Cl–Tl | 3.28 | 5.3 | 5.25 | 4.99 | 1.25 |
| 400 | Cl–Tl | 3.33 | 4.5 | 5.25 | 4.96 | 1.24 |
| 475 | Cl–Tl | 3.33 | 3.8 | 5.15 | 4.92 | 1.23 |
| 550 | Cl–Tl | 3.18 | 3.4 | 5.10 | 4.84 | 1.21 |
| 650 | Cl–Tl | 3.28 | 3.3 | 5.15 | 4.87 | 1.22 |
| 300 | Sc–Br | 2.68 | 12.7 | 3.25 | 4.00 | 0.33 |
| 400 | Sc–Br | 2.62 | 11.8 | 3.40 | 4.00 | 0.33 |
| 475 | Sc–Br | 2.62 | 10.5 | 3.40 | 4.00 | 0.33 |
| 550 | Sc–Br | 2.62 | 10.1 | 3.75 | 4.00 | 0.33 |
| 650 | Sc–Br | 2.68 | 9.4 | 3.65 | 4.00 | 0.33 |
| 300 | Sc–Tl | 4.17 | 6.4 | 5.30 | 8.01 | 1.00 |
| 400 | Sc–Tl | 4.23 | 5.9 | 5.30 | 8.01 | 1.00 |
| 475 | Sc–Tl | 4.28 | 5.3 | 5.35 | 8.03 | 1.00 |
| 550 | Sc–Tl | 4.33 | 4.9 | 5.30 | 7.96 | 1.00 |
| 650 | Sc–Tl | 4.23 | 4.4 | 5.35 | 7.95 | 0.99 |
| 300 | Fe–Br | 2.53 | 18.2 | 3.45 | 6.00 | 0.50 |
| 400 | Fe–Br | 2.58 | 15.9 | 3.95 | 6.00 | 0.50 |
| 475 | Fe–Br | 2.53 | 15.3 | 4.25 | 6.00 | 0.50 |
| 550 | Fe–Br | 2.53 | 14.4 | 4.15 | 6.00 | 0.50 |
| 650 | Fe–Br | 2.48 | 13.1 | 4.50 | 5.99 | 0.50 |
| 300 | Fe–Tl | 4.23 | 7.1 | 5.30 | 8.00 | 1.00 |
| 400 | Fe–Tl | 4.28 | 6.3 | 5.30 | 8.00 | 1.00 |
| 475 | Fe–Tl | 4.17 | 5.6 | 5.30 | 7.99 | 1.00 |
| 550 | Fe–Tl | 4.28 | 5.2 | 5.25 | 7.96 | 0.99 |
| 650 | Fe–Tl | 4.23 | 4.3 | 5.35 | 7.98 | 1.00 |
| 300 | Br–Br | 3.62 | 3.1 | 4.80 | 6.53 | 6.53 |
| 400 | Br–Br | 3.73 | 2.9 | 4.80 | 6.46 | 6.46 |
| 475 | Br–Br | 3.68 | 2.8 | 4.85 | 6.49 | 6.49 |
| 550 | Br–Br | 3.73 | 2.7 | 4.75 | 6.16 | 6.16 |
| 650 | Br–Br | 3.73 | 2.5 | 4.95 | 6.61 | 6.61 |
| 300 | Br–Tl | 3.33 | 5.3 | 4.70 | 5.03 | 7.55 |
| 400 | Br–Tl | 3.33 | 4.7 | 4.85 | 5.09 | 7.64 |
| 475 | Br–Tl | 3.33 | 4.2 | 4.90 | 5.11 | 7.67 |
| 550 | Br–Tl | 3.38 | 4.0 | 5.10 | 5.24 | 7.86 |
| 650 | Br–Tl | 3.33 | 3.8 | 5.10 | 5.22 | 7.83 |

#### Vibrational spectra

Each element's spectrum is the power of the Fourier transform of its velocities, in overlapping windows of 4 ps, with the frequencies corrected for the time step. For comparison the 1152 harmonic modes of the same box were found at 0 K by finite displacements, up to 9.7 THz, and none is imaginary beyond 0.3i THz. The difference between the two is from expansion and anharmonic motion.

The spectrum of Cl in 1/THz, smoothed by a Gaussian of σ = 0.15 THz, up to 11.1 THz and without the empty rows:

| THz | Harmonic | 300 K | 400 K | 475 K | 550 K | 650 K |
| --- | --- | --- | --- | --- | --- | --- |
| 0.12 | 0.003 | 0.006 | 0.005 | 0.007 | 0.008 | 0.009 |
| 0.38 | 0.011 | 0.016 | 0.015 | 0.018 | 0.021 | 0.022 |
| 0.62 | 0.020 | 0.026 | 0.027 | 0.032 | 0.035 | 0.038 |
| 0.88 | 0.027 | 0.033 | 0.039 | 0.043 | 0.048 | 0.052 |
| 1.12 | 0.026 | 0.044 | 0.052 | 0.059 | 0.065 | 0.073 |
| 1.38 | 0.038 | 0.068 | 0.075 | 0.086 | 0.091 | 0.101 |
| 1.62 | 0.078 | 0.103 | 0.103 | 0.111 | 0.118 | 0.122 |
| 1.88 | 0.105 | 0.124 | 0.122 | 0.125 | 0.134 | 0.125 |
| 2.12 | 0.116 | 0.127 | 0.126 | 0.127 | 0.135 | 0.118 |
| 2.38 | 0.141 | 0.118 | 0.119 | 0.117 | 0.124 | 0.114 |
| 2.62 | 0.095 | 0.102 | 0.103 | 0.098 | 0.105 | 0.106 |
| 2.88 | 0.094 | 0.086 | 0.087 | 0.088 | 0.094 | 0.099 |
| 3.12 | 0.056 | 0.088 | 0.102 | 0.109 | 0.119 | 0.129 |
| 3.38 | 0.068 | 0.177 | 0.205 | 0.208 | 0.208 | 0.225 |
| 3.62 | 0.355 | 0.360 | 0.378 | 0.378 | 0.348 | 0.362 |
| 3.88 | 0.539 | 0.506 | 0.509 | 0.490 | 0.462 | 0.429 |
| 4.12 | 0.760 | 0.510 | 0.487 | 0.447 | 0.422 | 0.364 |
| 4.38 | 0.494 | 0.337 | 0.301 | 0.288 | 0.254 | 0.236 |
| 4.62 | 0.079 | 0.137 | 0.126 | 0.139 | 0.122 | 0.132 |
| 4.88 | 0.005 | 0.053 | 0.057 | 0.069 | 0.065 | 0.077 |
| 5.12 | 0.002 | 0.030 | 0.035 | 0.042 | 0.042 | 0.052 |
| 5.38 | 0.001 | 0.022 | 0.025 | 0.030 | 0.031 | 0.040 |
| 5.62 | 0.000 | 0.016 | 0.019 | 0.024 | 0.024 | 0.031 |
| 5.88 | 0.001 | 0.012 | 0.016 | 0.020 | 0.020 | 0.027 |
| 6.12 | 0.001 | 0.010 | 0.014 | 0.018 | 0.019 | 0.028 |
| 6.38 | 0.001 | 0.011 | 0.015 | 0.020 | 0.023 | 0.038 |
| 6.62 | 0.001 | 0.017 | 0.029 | 0.033 | 0.037 | 0.064 |
| 6.88 | 0.001 | 0.047 | 0.075 | 0.080 | 0.077 | 0.102 |
| 7.12 | 0.019 | 0.145 | 0.145 | 0.144 | 0.140 | 0.127 |
| 7.38 | 0.249 | 0.209 | 0.153 | 0.142 | 0.152 | 0.117 |
| 7.62 | 0.340 | 0.133 | 0.086 | 0.080 | 0.091 | 0.076 |
| 7.88 | 0.030 | 0.045 | 0.035 | 0.036 | 0.040 | 0.040 |
| 8.12 | 0.000 | 0.020 | 0.019 | 0.022 | 0.025 | 0.027 |
| 8.38 | 0.000 | 0.013 | 0.016 | 0.018 | 0.023 | 0.024 |
| 8.62 | 0.000 | 0.011 | 0.015 | 0.019 | 0.022 | 0.026 |
| 8.88 | 0.000 | 0.016 | 0.025 | 0.024 | 0.026 | 0.033 |
| 9.12 | 0.001 | 0.038 | 0.047 | 0.037 | 0.039 | 0.043 |
| 9.38 | 0.048 | 0.066 | 0.066 | 0.050 | 0.054 | 0.044 |
| 9.62 | 0.151 | 0.056 | 0.052 | 0.044 | 0.047 | 0.034 |
| 9.88 | 0.041 | 0.023 | 0.023 | 0.024 | 0.027 | 0.022 |
| 10.12 | 0.001 | 0.008 | 0.010 | 0.011 | 0.013 | 0.013 |
| 10.38 | 0.000 | 0.004 | 0.006 | 0.007 | 0.008 | 0.008 |
| 10.62 | 0.000 | 0.003 | 0.004 | 0.005 | 0.005 | 0.006 |
| 10.88 | 0.000 | 0.002 | 0.003 | 0.003 | 0.004 | 0.004 |
| 11.12 | 0.000 | 0.002 | 0.003 | 0.002 | 0.003 | 0.003 |

The spectrum of Sc in 1/THz, smoothed by a Gaussian of σ = 0.15 THz, up to 11.1 THz and without the empty rows:

| THz | Harmonic | 300 K | 400 K | 475 K | 550 K | 650 K |
| --- | --- | --- | --- | --- | --- | --- |
| 0.12 | 0.004 | 0.007 | 0.006 | 0.007 | 0.008 | 0.008 |
| 0.38 | 0.012 | 0.019 | 0.018 | 0.020 | 0.022 | 0.022 |
| 0.62 | 0.025 | 0.034 | 0.036 | 0.038 | 0.040 | 0.039 |
| 0.88 | 0.045 | 0.046 | 0.051 | 0.050 | 0.048 | 0.051 |
| 1.12 | 0.046 | 0.050 | 0.056 | 0.056 | 0.053 | 0.056 |
| 1.38 | 0.051 | 0.055 | 0.060 | 0.064 | 0.058 | 0.058 |
| 1.62 | 0.073 | 0.067 | 0.064 | 0.064 | 0.061 | 0.059 |
| 1.88 | 0.078 | 0.065 | 0.061 | 0.055 | 0.058 | 0.055 |
| 2.12 | 0.052 | 0.054 | 0.055 | 0.048 | 0.053 | 0.051 |
| 2.38 | 0.043 | 0.049 | 0.053 | 0.049 | 0.051 | 0.050 |
| 2.62 | 0.057 | 0.050 | 0.051 | 0.046 | 0.047 | 0.047 |
| 2.88 | 0.065 | 0.044 | 0.044 | 0.040 | 0.040 | 0.041 |
| 3.12 | 0.022 | 0.034 | 0.037 | 0.038 | 0.038 | 0.041 |
| 3.38 | 0.018 | 0.045 | 0.047 | 0.050 | 0.049 | 0.055 |
| 3.62 | 0.087 | 0.083 | 0.083 | 0.080 | 0.081 | 0.086 |
| 3.88 | 0.121 | 0.119 | 0.119 | 0.112 | 0.120 | 0.108 |
| 4.12 | 0.129 | 0.106 | 0.104 | 0.100 | 0.115 | 0.094 |
| 4.38 | 0.042 | 0.052 | 0.053 | 0.053 | 0.065 | 0.059 |
| 4.62 | 0.002 | 0.017 | 0.022 | 0.026 | 0.032 | 0.036 |
| 4.88 | 0.000 | 0.011 | 0.016 | 0.019 | 0.024 | 0.029 |
| 5.12 | 0.001 | 0.011 | 0.015 | 0.019 | 0.024 | 0.029 |
| 5.38 | 0.001 | 0.013 | 0.019 | 0.023 | 0.027 | 0.035 |
| 5.62 | 0.001 | 0.017 | 0.024 | 0.032 | 0.034 | 0.047 |
| 5.88 | 0.006 | 0.024 | 0.031 | 0.047 | 0.050 | 0.070 |
| 6.12 | 0.006 | 0.037 | 0.053 | 0.079 | 0.089 | 0.108 |
| 6.38 | 0.014 | 0.083 | 0.110 | 0.158 | 0.163 | 0.182 |
| 6.62 | 0.010 | 0.241 | 0.241 | 0.312 | 0.286 | 0.280 |
| 6.88 | 0.174 | 0.476 | 0.412 | 0.448 | 0.396 | 0.340 |
| 7.12 | 0.780 | 0.552 | 0.460 | 0.430 | 0.383 | 0.322 |
| 7.38 | 0.823 | 0.385 | 0.323 | 0.282 | 0.256 | 0.242 |
| 7.62 | 0.357 | 0.169 | 0.151 | 0.139 | 0.134 | 0.144 |
| 7.88 | 0.017 | 0.059 | 0.066 | 0.070 | 0.074 | 0.086 |
| 8.12 | 0.000 | 0.032 | 0.041 | 0.049 | 0.051 | 0.067 |
| 8.38 | 0.000 | 0.028 | 0.035 | 0.043 | 0.046 | 0.063 |
| 8.62 | 0.000 | 0.030 | 0.042 | 0.053 | 0.051 | 0.078 |
| 8.88 | 0.000 | 0.051 | 0.084 | 0.077 | 0.076 | 0.108 |
| 9.12 | 0.004 | 0.130 | 0.167 | 0.123 | 0.130 | 0.148 |
| 9.38 | 0.166 | 0.228 | 0.239 | 0.172 | 0.184 | 0.153 |
| 9.62 | 0.521 | 0.193 | 0.187 | 0.151 | 0.162 | 0.119 |
| 9.88 | 0.141 | 0.083 | 0.082 | 0.083 | 0.094 | 0.080 |
| 10.12 | 0.003 | 0.030 | 0.037 | 0.043 | 0.051 | 0.049 |
| 10.38 | 0.000 | 0.021 | 0.026 | 0.030 | 0.033 | 0.034 |
| 10.62 | 0.000 | 0.019 | 0.020 | 0.022 | 0.024 | 0.026 |
| 10.88 | 0.000 | 0.016 | 0.016 | 0.017 | 0.020 | 0.021 |
| 11.12 | 0.000 | 0.013 | 0.013 | 0.014 | 0.015 | 0.016 |

The spectrum of Fe in 1/THz, smoothed by a Gaussian of σ = 0.15 THz, up to 11.1 THz and without the empty rows:

| THz | Harmonic | 300 K | 400 K | 475 K | 550 K | 650 K |
| --- | --- | --- | --- | --- | --- | --- |
| 0.12 | 0.005 | 0.010 | 0.009 | 0.010 | 0.011 | 0.016 |
| 0.38 | 0.016 | 0.027 | 0.029 | 0.031 | 0.032 | 0.041 |
| 0.62 | 0.035 | 0.050 | 0.060 | 0.061 | 0.060 | 0.069 |
| 0.88 | 0.061 | 0.068 | 0.081 | 0.079 | 0.073 | 0.081 |
| 1.12 | 0.069 | 0.076 | 0.088 | 0.082 | 0.077 | 0.082 |
| 1.38 | 0.072 | 0.087 | 0.095 | 0.086 | 0.085 | 0.085 |
| 1.62 | 0.105 | 0.093 | 0.091 | 0.082 | 0.083 | 0.082 |
| 1.88 | 0.094 | 0.073 | 0.072 | 0.068 | 0.068 | 0.071 |
| 2.12 | 0.045 | 0.053 | 0.059 | 0.060 | 0.059 | 0.062 |
| 2.38 | 0.033 | 0.049 | 0.056 | 0.058 | 0.058 | 0.061 |
| 2.62 | 0.045 | 0.051 | 0.054 | 0.057 | 0.059 | 0.066 |
| 2.88 | 0.047 | 0.059 | 0.062 | 0.069 | 0.075 | 0.086 |
| 3.12 | 0.055 | 0.101 | 0.106 | 0.114 | 0.115 | 0.124 |
| 3.38 | 0.145 | 0.145 | 0.151 | 0.156 | 0.149 | 0.141 |
| 3.62 | 0.149 | 0.130 | 0.138 | 0.139 | 0.133 | 0.119 |
| 3.88 | 0.071 | 0.086 | 0.098 | 0.098 | 0.097 | 0.095 |
| 4.12 | 0.009 | 0.065 | 0.076 | 0.080 | 0.086 | 0.088 |
| 4.38 | 0.003 | 0.077 | 0.082 | 0.085 | 0.102 | 0.097 |
| 4.62 | 0.003 | 0.116 | 0.120 | 0.105 | 0.142 | 0.117 |
| 4.88 | 0.084 | 0.185 | 0.185 | 0.154 | 0.192 | 0.147 |
| 5.12 | 0.471 | 0.251 | 0.247 | 0.231 | 0.229 | 0.181 |
| 5.38 | 0.386 | 0.277 | 0.278 | 0.289 | 0.262 | 0.218 |
| 5.62 | 0.099 | 0.308 | 0.290 | 0.301 | 0.281 | 0.253 |
| 5.88 | 0.522 | 0.340 | 0.309 | 0.297 | 0.280 | 0.262 |
| 6.12 | 0.445 | 0.342 | 0.321 | 0.288 | 0.263 | 0.248 |
| 6.38 | 0.522 | 0.305 | 0.264 | 0.246 | 0.219 | 0.221 |
| 6.62 | 0.348 | 0.201 | 0.163 | 0.177 | 0.160 | 0.173 |
| 6.88 | 0.028 | 0.097 | 0.096 | 0.116 | 0.114 | 0.128 |
| 7.12 | 0.006 | 0.051 | 0.065 | 0.074 | 0.081 | 0.101 |
| 7.38 | 0.014 | 0.035 | 0.042 | 0.049 | 0.060 | 0.082 |
| 7.62 | 0.007 | 0.026 | 0.028 | 0.038 | 0.049 | 0.068 |
| 7.88 | 0.000 | 0.020 | 0.023 | 0.031 | 0.038 | 0.053 |
| 8.12 | 0.000 | 0.018 | 0.020 | 0.027 | 0.030 | 0.040 |
| 8.38 | 0.000 | 0.017 | 0.020 | 0.023 | 0.024 | 0.035 |
| 8.62 | 0.000 | 0.016 | 0.019 | 0.021 | 0.020 | 0.032 |
| 8.88 | 0.000 | 0.016 | 0.017 | 0.019 | 0.018 | 0.028 |
| 9.12 | 0.000 | 0.014 | 0.015 | 0.017 | 0.018 | 0.023 |
| 9.38 | 0.000 | 0.011 | 0.013 | 0.014 | 0.016 | 0.019 |
| 9.62 | 0.001 | 0.009 | 0.010 | 0.011 | 0.013 | 0.015 |
| 9.88 | 0.000 | 0.007 | 0.007 | 0.009 | 0.010 | 0.012 |
| 10.12 | 0.000 | 0.005 | 0.005 | 0.007 | 0.008 | 0.010 |
| 10.38 | 0.000 | 0.004 | 0.004 | 0.005 | 0.007 | 0.008 |
| 10.62 | 0.000 | 0.003 | 0.004 | 0.004 | 0.006 | 0.007 |
| 10.88 | 0.000 | 0.002 | 0.003 | 0.004 | 0.005 | 0.006 |
| 11.12 | 0.000 | 0.002 | 0.003 | 0.003 | 0.004 | 0.005 |

The spectrum of Br in 1/THz, smoothed by a Gaussian of σ = 0.15 THz, up to 11.1 THz and without the empty rows:

| THz | Harmonic | 300 K | 400 K | 475 K | 550 K | 650 K |
| --- | --- | --- | --- | --- | --- | --- |
| 0.12 | 0.008 | 0.020 | 0.019 | 0.023 | 0.027 | 0.034 |
| 0.38 | 0.034 | 0.055 | 0.054 | 0.062 | 0.068 | 0.081 |
| 0.62 | 0.066 | 0.092 | 0.099 | 0.110 | 0.120 | 0.132 |
| 0.88 | 0.087 | 0.127 | 0.142 | 0.154 | 0.165 | 0.175 |
| 1.12 | 0.111 | 0.180 | 0.199 | 0.210 | 0.214 | 0.226 |
| 1.38 | 0.200 | 0.266 | 0.273 | 0.274 | 0.267 | 0.273 |
| 1.62 | 0.367 | 0.321 | 0.310 | 0.295 | 0.292 | 0.288 |
| 1.88 | 0.335 | 0.308 | 0.298 | 0.285 | 0.288 | 0.289 |
| 2.12 | 0.284 | 0.292 | 0.296 | 0.292 | 0.289 | 0.291 |
| 2.38 | 0.350 | 0.297 | 0.306 | 0.302 | 0.288 | 0.288 |
| 2.62 | 0.302 | 0.298 | 0.300 | 0.293 | 0.273 | 0.278 |
| 2.88 | 0.338 | 0.291 | 0.285 | 0.279 | 0.271 | 0.267 |
| 3.12 | 0.279 | 0.285 | 0.279 | 0.280 | 0.287 | 0.262 |
| 3.38 | 0.308 | 0.275 | 0.272 | 0.274 | 0.282 | 0.250 |
| 3.62 | 0.283 | 0.236 | 0.229 | 0.225 | 0.223 | 0.207 |
| 3.88 | 0.181 | 0.165 | 0.159 | 0.156 | 0.152 | 0.151 |
| 4.12 | 0.090 | 0.111 | 0.112 | 0.109 | 0.107 | 0.109 |
| 4.38 | 0.078 | 0.085 | 0.084 | 0.079 | 0.076 | 0.078 |
| 4.62 | 0.054 | 0.061 | 0.057 | 0.055 | 0.057 | 0.057 |
| 4.88 | 0.042 | 0.050 | 0.045 | 0.042 | 0.046 | 0.043 |
| 5.12 | 0.078 | 0.037 | 0.034 | 0.032 | 0.035 | 0.033 |
| 5.38 | 0.019 | 0.021 | 0.021 | 0.024 | 0.025 | 0.026 |
| 5.62 | 0.003 | 0.015 | 0.016 | 0.018 | 0.019 | 0.020 |
| 5.88 | 0.015 | 0.014 | 0.014 | 0.015 | 0.016 | 0.017 |
| 6.12 | 0.013 | 0.013 | 0.013 | 0.014 | 0.015 | 0.015 |
| 6.38 | 0.015 | 0.012 | 0.012 | 0.013 | 0.013 | 0.014 |
| 6.62 | 0.010 | 0.011 | 0.010 | 0.013 | 0.012 | 0.014 |
| 6.88 | 0.004 | 0.012 | 0.011 | 0.013 | 0.012 | 0.013 |
| 7.12 | 0.013 | 0.013 | 0.012 | 0.012 | 0.012 | 0.012 |
| 7.38 | 0.017 | 0.010 | 0.009 | 0.009 | 0.009 | 0.010 |
| 7.62 | 0.010 | 0.006 | 0.005 | 0.005 | 0.006 | 0.007 |
| 7.88 | 0.001 | 0.003 | 0.003 | 0.003 | 0.004 | 0.004 |
| 8.12 | 0.000 | 0.002 | 0.002 | 0.002 | 0.002 | 0.003 |
| 8.38 | 0.000 | 0.001 | 0.001 | 0.002 | 0.002 | 0.002 |
| 8.62 | 0.000 | 0.001 | 0.001 | 0.001 | 0.001 | 0.002 |
| 8.88 | 0.000 | 0.001 | 0.001 | 0.001 | 0.001 | 0.002 |
| 9.12 | 0.000 | 0.001 | 0.001 | 0.001 | 0.001 | 0.001 |
| 9.38 | 0.000 | 0.001 | 0.001 | 0.001 | 0.001 | 0.001 |
| 9.62 | 0.000 | 0.001 | 0.001 | 0.001 | 0.001 | 0.001 |
| 9.88 | 0.000 | 0.000 | 0.000 | 0.001 | 0.001 | 0.001 |
| 10.12 | 0.000 | 0.000 | 0.000 | 0.001 | 0.001 | 0.001 |
| 10.38 | 0.000 | 0.000 | 0.000 | 0.001 | 0.001 | 0.001 |
| 10.62 | 0.000 | 0.000 | 0.000 | 0.001 | 0.001 | 0.001 |
| 10.88 | 0.000 | 0.000 | 0.000 | 0.000 | 0.001 | 0.001 |
| 11.12 | 0.000 | 0.000 | 0.000 | 0.000 | 0.000 | 0.001 |

The spectrum of Tl in 1/THz, smoothed by a Gaussian of σ = 0.15 THz, up to 11.1 THz and without the empty rows:

| THz | Harmonic | 300 K | 400 K | 475 K | 550 K | 650 K |
| --- | --- | --- | --- | --- | --- | --- |
| 0.12 | 0.028 | 0.100 | 0.098 | 0.119 | 0.135 | 0.166 |
| 0.38 | 0.198 | 0.345 | 0.337 | 0.367 | 0.383 | 0.429 |
| 0.62 | 0.603 | 0.624 | 0.635 | 0.660 | 0.677 | 0.697 |
| 0.88 | 0.811 | 0.772 | 0.789 | 0.799 | 0.805 | 0.782 |
| 1.12 | 0.846 | 0.735 | 0.739 | 0.711 | 0.692 | 0.653 |
| 1.38 | 0.587 | 0.543 | 0.541 | 0.502 | 0.476 | 0.441 |
| 1.62 | 0.428 | 0.349 | 0.335 | 0.316 | 0.296 | 0.276 |
| 1.88 | 0.235 | 0.200 | 0.187 | 0.178 | 0.170 | 0.164 |
| 2.12 | 0.095 | 0.104 | 0.102 | 0.098 | 0.097 | 0.098 |
| 2.38 | 0.051 | 0.062 | 0.062 | 0.061 | 0.061 | 0.064 |
| 2.62 | 0.034 | 0.041 | 0.041 | 0.041 | 0.041 | 0.044 |
| 2.88 | 0.030 | 0.027 | 0.027 | 0.028 | 0.030 | 0.031 |
| 3.12 | 0.013 | 0.018 | 0.019 | 0.020 | 0.023 | 0.023 |
| 3.38 | 0.008 | 0.013 | 0.014 | 0.015 | 0.017 | 0.018 |
| 3.62 | 0.007 | 0.010 | 0.011 | 0.012 | 0.013 | 0.014 |
| 3.88 | 0.004 | 0.008 | 0.008 | 0.009 | 0.010 | 0.011 |
| 4.12 | 0.003 | 0.006 | 0.006 | 0.007 | 0.007 | 0.008 |
| 4.38 | 0.002 | 0.004 | 0.005 | 0.005 | 0.006 | 0.006 |
| 4.62 | 0.001 | 0.003 | 0.003 | 0.004 | 0.004 | 0.005 |
| 4.88 | 0.000 | 0.002 | 0.003 | 0.003 | 0.004 | 0.004 |
| 5.12 | 0.002 | 0.002 | 0.002 | 0.003 | 0.003 | 0.003 |
| 5.38 | 0.001 | 0.002 | 0.002 | 0.002 | 0.002 | 0.003 |
| 5.62 | 0.000 | 0.001 | 0.001 | 0.002 | 0.002 | 0.002 |
| 5.88 | 0.001 | 0.001 | 0.001 | 0.001 | 0.002 | 0.002 |
| 6.12 | 0.001 | 0.001 | 0.001 | 0.001 | 0.001 | 0.001 |
| 6.38 | 0.001 | 0.001 | 0.001 | 0.001 | 0.001 | 0.001 |
| 6.62 | 0.001 | 0.001 | 0.001 | 0.001 | 0.001 | 0.001 |
| 6.88 | 0.000 | 0.001 | 0.001 | 0.001 | 0.001 | 0.001 |
| 7.12 | 0.001 | 0.001 | 0.001 | 0.001 | 0.001 | 0.001 |
| 7.38 | 0.001 | 0.001 | 0.001 | 0.001 | 0.001 | 0.001 |
| 7.62 | 0.001 | 0.000 | 0.000 | 0.000 | 0.000 | 0.000 |

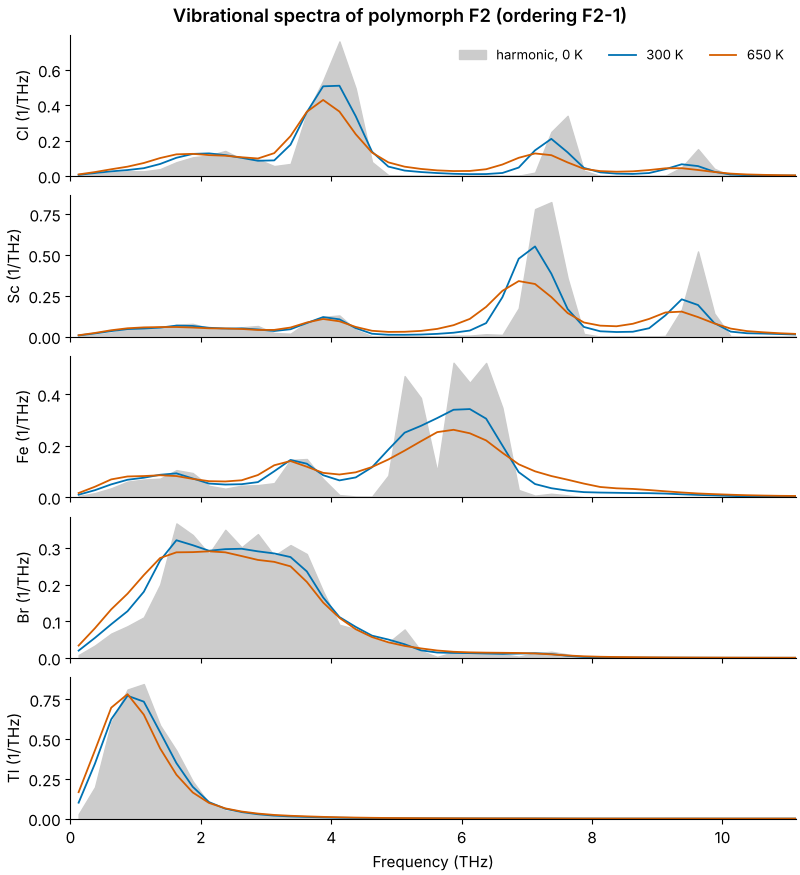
Each element's vibrational spectrum in polymorph F2 (ordering F2-1), from its velocities at 300 and 650 K, over the harmonic spectrum of the same box at 0 K (grey). Each curve has an area of 1.

Each element's mean frequency is the first moment of its spectrum before smoothing, from 0.2 THz to a quarter above the highest harmonic mode. Broad tails count in it, so it can rise while the peaks fall. The table has it in THz, with the error from the scatter between parts of the run, and its change from the harmonic one.

| Element | Harmonic | 300 K | 400 K | 475 K | 550 K | 650 K |
| --- | --- | --- | --- | --- | --- | --- |
| Cl | 4.55 | 4.44 ± 0.02 (−2.3%) | 4.39 ± 0.04 (−3.5%) | 4.34 ± 0.02 (−4.7%) | 4.36 ± 0.09 (−4.3%) | 4.34 ± 0.07 (−4.5%) |
| Sc | 6.65 | 6.49 ± 0.06 (−2.5%) | 6.49 ± 0.07 (−2.4%) | 6.41 ± 0.02 (−3.6%) | 6.41 ± 0.04 (−3.6%) | 6.40 ± 0.12 (−3.7%) |
| Fe | 4.97 | 4.89 ± 0.09 (−1.5%) | 4.81 ± 0.06 (−3.1%) | 4.87 ± 0.04 (−2.0%) | 4.88 ± 0.05 (−1.8%) | 4.94 ± 0.08 (−0.6%) |
| Br | 2.74 | 2.65 ± 0.01 (−3.2%) | 2.62 ± 0.02 (−4.2%) | 2.61 ± 0.01 (−4.5%) | 2.61 ± 0.02 (−4.6%) | 2.58 ± 0.02 (−5.6%) |
| Tl | 1.19 | 1.15 ± 0.01 (−2.7%) | 1.15 ± 0.01 (−2.7%) | 1.14 ± 0.01 (−3.9%) | 1.13 ± 0.01 (−4.5%) | 1.12 ± 0.01 (−5.6%) |

### Over the orderings

Averaged over these orderings, with their spread and their mean error in quadrature, the volume at 300 K is 32.297 ± 0.063 Å³ per atom, the volume's expansion is 160 ± 15 × 10⁻⁶/K and the heat capacity is 3.48 ± 0.06 k per atom.

## Field gradients and hyperfine fields at the nuclei of ScTl8FeBr12Cl2, polymorph F2

A nucleus with a spin above 1/2 isn't spherical, so its energy depends on its direction in the gradient of the electric field at its site. That gradient is a traceless tensor, zero at a cubic site, and comes mostly from the atom's own p and d electrons close to the nucleus. It is therefore a sensitive mark of how a site is bonded. Its principal values are ordered so that |Vxx| ≤ |Vyy| ≤ |Vzz|, and it is described by Vzz and the asymmetry η = |Vxx − Vyy|/|Vzz|. The sign of Vzz means little where η is near 1.

VASP finds the tensor from the all-electron density that the PAW method rebuilds inside each atom. The structures are held as they were relaxed in r²SCAN+rVV10, and the dispersion term, which hardly touches the density, is left out here. Each run is made in r²SCAN+U and again in LAK, a meta-GGA of another design, and the difference is the error bar. Each functional has its own zero of total energy, so the two energies can't be compared. The bar shows how far a value hangs on the functional, and leaves out the error of the structure, vibrations and spin–orbit coupling. Like atoms' values are averaged. A gradient under 0.005×10²¹ V/m² gets no η or coupling, as all of it could be numerical noise.

The coupling C_Q = eQVzz/h sets the levels of H = h C_Q [3Iz² − I(I + 1) + η(Ix² − Iy²)]/(4I(2I − 1)), whose transitions in no magnetic field are the lines of quadrupole resonance. Nuclear constants, which are inputs: ³⁵Cl, spin 3/2, Q = -81.7 mb; ⁴⁵Sc, spin 7/2, Q = -220 mb; ⁷⁹Br, spin 3/2, Q = 308.7 mb; ⁵⁷Fe's excited level, Q = 160 mb, Eγ = 14.41 keV. The usual NMR nuclei of Tl have no quadrupole moment, so their gradients split no NMR line.

In a magnet, the spin density at and around a nucleus gives it a field. The contact part has a share from the valence electrons and one from the core, which their exchange polarises. VASP estimates the core's share afterwards, and in PBE whatever the valence's functional. The field at an ion with a large moment also hangs strongly on how exchange is treated, so it is far less sure than the change between two meta-GGAs says. The core here is only what the PAW file freezes, so a semicore s shell that the file treats as valence counts in the valence share. The two shares have opposite signs at an ion with a large moment. The dipolar part, from the spin density round the nucleus, is a traceless tensor, of which the principal value of largest size is given. The orbital part is left out.

Orderings of polymorph F2: F2-121, P1, 48 atoms, standing for orderings with 51% of the polymorph's weight at 300 K; F2-1, P-1, 48 atoms, standing for orderings with 39% of the polymorph's weight at 300 K. Within 0.1 Å F2-1 has the symmetry P21/c, so small splittings between sites which that makes alike may be left over from the relaxation.

Spins in F2-121 are parallel (ferromagnetic), as relaxed, which need not be the lowest order; in F2-1 are collinear and opposed, the lowest order that the magnetic study's r²SCAN+U in our DFT code found in this cell, with its own U and structure, though all that were tried are within 1 meV a cell; in TlFeBr4 are parallel (ferromagnetic), as relaxed, which need not be the lowest order. Other methods can rank the orders differently. The atoms of F2-1 stay where they were relaxed with parallel spins, and ± leaves out relaxing them again. U − J is 2.5 eV on Fe (set by HSE06's moment in polymorph F1), in r²SCAN and LAK alike. The orbitals' filling isn't controlled, so a shell that can be filled in several ways need not be in the lowest, or in the same one in every run.

For reference, TlBr, ScTl3Br6, TlFeBr4 and ScTl3Cl6 are relaxed in r²SCAN+rVV10 with no U and put through the same calculation. They made up the lowest mixture of competing phases at 0 K in the learned potential of the structure search. DFT may favour another mixture, so a sample that split could hold other phases, with other spectra.

### ScTl8FeBr12Cl2, polymorph F2, ordering F2-121

Within 0.02 Å its space group is P1, and its cell of 48 atoms has these vectors in Å, which fix x, y and z: a₁ = (9.2946, -0.0074, 0.0009); a₂ = (0.0285, 12.0544, -0.0139); a₃ = (0.0112, 4.7531, 13.4999). Each atom's number in VASP's tables for this cell (a supercell has its own), its site and its fractional coordinates are:

```
  1 Cl1   0.56871 0.89731 0.87975
  2 Cl2   0.25030 0.91186 0.00654
  3 Cl3   0.56501 0.09299 0.61769
  4 Cl4   0.06675 0.39448 0.38243
  5 Sc1   0.49745 0.99578 0.99672
  6 Sc2   0.00201 0.49843 0.49675
  7 Fe1   0.99996 0.50019 0.99951
  8 Fe2   0.50136 0.00175 0.50266
  9 Br1   0.07058 0.59758 0.12373
 10 Br2   0.42940 0.10620 0.12221
 11 Br3   0.93106 0.40145 0.87783
 12 Br4   0.08616 0.31156 0.64670
 13 Br5   0.91722 0.31586 0.14031
 14 Br6   0.74323 0.58966 0.99446
 15 Br7   0.76214 0.08960 0.99023
 16 Br8   0.25764 0.41264 0.00641
 17 Br9   0.91347 0.68719 0.35033
 18 Br10  0.08326 0.68446 0.85999
 19 Br11  0.06998 0.00121 0.24572
 20 Br12  0.92756 0.99860 0.74984
 21 Br13  0.93226 0.60836 0.62187
 22 Br14  0.58817 0.81028 0.14563
 23 Br15  0.41698 0.81518 0.64274
 24 Br16  0.24036 0.08749 0.49621
 25 Br17  0.26510 0.58997 0.48830
 26 Br18  0.75815 0.91410 0.50739
 27 Br19  0.73519 0.40945 0.50695
 28 Br20  0.43112 0.90223 0.38005
 29 Br21  0.41131 0.18689 0.85011
 30 Br22  0.58190 0.18506 0.36072
 31 Br23  0.57228 0.49993 0.74876
 32 Br24  0.42702 0.49794 0.25161
 33 Tl1   0.25021 0.75700 0.24585
 34 Tl2   0.24578 0.25572 0.25101
 35 Tl3   0.76962 0.49382 0.25068
 36 Tl4   0.23173 0.50230 0.74981
 37 Tl5   0.89795 0.15526 0.52328
 38 Tl6   0.10599 0.15685 0.01804
 39 Tl7   0.10091 0.84704 0.47432
 40 Tl8   0.90688 0.84279 0.97889
 41 Tl9   0.74530 0.24424 0.74852
 42 Tl10  0.74522 0.75489 0.75134
 43 Tl11  0.27489 0.99589 0.74886
 44 Tl12  0.72860 0.00175 0.25035
 45 Tl13  0.39842 0.65575 0.02342
 46 Tl14  0.60350 0.65966 0.52200
 47 Tl15  0.60201 0.34630 0.97595
 48 Tl16  0.39769 0.33789 0.48032
```

| Site | Atoms in the cell | Neighbours (within 1.2 times either atom's nearest, as they are or scaled by covalent radii, with no atom but hydrogen between; a cation among anions lists only those) |
| --- | --- | --- |
| Cl1 | 1 | 1 Sc at 2.44 Å; 4 Tl at 3.30–3.42 Å |
| Cl2 | 1 | 1 Sc at 2.50 Å; 5 Tl at 3.30–3.49 Å |
| Cl3 | 1 | 1 Fe at 2.34 Å; 4 Tl at 3.27–3.45 Å |
| Cl4 | 1 | 1 Sc at 2.44 Å; 4 Tl at 3.32–3.35 Å |
| Sc1 | 1 | 2 Cl at 2.44–2.50 Å; 4 Br at 2.64–2.70 Å |
| Sc2 | 1 | 1 Cl at 2.44 Å; 5 Br at 2.64–2.69 Å |
| Fe1 | 1 | 6 Br at 2.50–2.61 Å |
| Fe2 | 1 | 1 Cl at 2.34 Å; 5 Br at 2.52–2.63 Å |
| Br1 | 1 | 1 Fe at 2.52 Å; 4 Tl at 3.34–3.43 Å; 1 Br at 3.78 Å |
| Br2 | 1 | 1 Sc at 2.64 Å; 4 Tl at 3.32–3.43 Å; 1 Br at 3.80 Å |
| Br3 | 1 | 1 Fe at 2.50 Å; 4 Tl at 3.34–3.51 Å |
| Br4 | 1 | 1 Sc at 2.66 Å; 4 Tl at 3.40–3.69 Å |
| Br5 | 1 | 1 Fe at 2.57 Å; 4 Tl at 3.35–3.70 Å |
| Br6 | 1 | 1 Fe at 2.61 Å; 5 Tl at 3.31–3.47 Å |
| Br7 | 1 | 1 Sc at 2.70 Å; 5 Tl at 3.32–3.53 Å |
| Br8 | 1 | 1 Fe at 2.60 Å; 5 Tl at 3.29–3.48 Å |
| Br9 | 1 | 1 Sc at 2.66 Å; 4 Tl at 3.39–3.73 Å |
| Br10 | 1 | 1 Fe at 2.57 Å; 4 Tl at 3.37–3.69 Å |
| Br11 | 1 | 5 Tl at 3.17–3.50 Å; 1 Br at 3.80 Å |
| Br12 | 1 | 5 Tl at 3.18–3.40 Å |
| Br13 | 1 | 1 Sc at 2.64 Å; 4 Tl at 3.34–3.42 Å |
| Br14 | 1 | 1 Sc at 2.66 Å; 4 Tl at 3.40–3.74 Å |
| Br15 | 1 | 1 Fe at 2.59 Å; 4 Tl at 3.31–3.74 Å |
| Br16 | 1 | 1 Fe at 2.63 Å; 5 Tl at 3.29–3.43 Å |
| Br17 | 1 | 1 Sc at 2.67 Å; 5 Tl at 3.31–3.55 Å |
| Br18 | 1 | 1 Fe at 2.60 Å; 5 Tl at 3.26–3.49 Å |
| Br19 | 1 | 1 Sc at 2.69 Å; 5 Tl at 3.31–3.48 Å |
| Br20 | 1 | 1 Fe at 2.52 Å; 4 Tl at 3.33–3.44 Å |
| Br21 | 1 | 1 Sc at 2.67 Å; 4 Tl at 3.35–3.66 Å |
| Br22 | 1 | 1 Fe at 2.57 Å; 4 Tl at 3.37–3.69 Å |
| Br23 | 1 | 5 Tl at 3.17–3.48 Å |
| Br24 | 1 | 5 Tl at 3.18–3.50 Å; 1 Br at 3.78 Å |
| Tl1 | 1 | 1 Cl at 3.31 Å; 7 Br at 3.38–3.50 Å |
| Tl2 | 1 | 1 Cl at 3.34 Å; 7 Br at 3.38–3.50 Å |
| Tl3 | 1 | 6 Br at 3.18–3.48 Å; 1 Cl at 3.33 Å |
| Tl4 | 1 | 7 Br at 3.17–3.55 Å |
| Tl5 | 1 | 6 Br at 3.18–3.69 Å; 2 Cl at 3.32–3.36 Å |
| Tl6 | 1 | 7 Br at 3.19–3.66 Å; 1 Cl at 3.30 Å |
| Tl7 | 1 | 8 Br at 3.20–3.74 Å |
| Tl8 | 1 | 5 Br at 3.20–3.37 Å; 2 Cl at 3.36–3.42 Å; 1 Br at 3.74 Å |
| Tl9 | 1 | 7 Br at 3.35–3.51 Å; 1 Cl at 3.45 Å |
| Tl10 | 1 | 1 Cl at 3.33 Å; 7 Br at 3.38–3.48 Å |
| Tl11 | 1 | 4 Br at 3.23–3.43 Å; 3 Cl at 3.27–3.49 Å |
| Tl12 | 1 | 7 Br at 3.17–3.53 Å |
| Tl13 | 1 | 6 Br at 3.20–3.69 Å; 2 Cl at 3.31–3.36 Å |
| Tl14 | 1 | 8 Br at 3.19–3.73 Å |
| Tl15 | 1 | 8 Br at 3.18–3.70 Å |
| Tl16 | 1 | 6 Br at 3.21–3.69 Å; 2 Cl at 3.34–3.35 Å |

The main run is in r²SCAN+U, on a 3×2×2 mesh of k-points. Its settings, its last cycles and its gradients are:

```
ENCUT = 600
LASPH = True
EDIFF = 9.6e-06
ISMEAR = 0
SIGMA = 0.03
ISPIN = 2
LDAU = True
LDAUL = -1 -1 2 -1 -1
LDAUU = 0.0 0.0 2.5 0.0 0.0
METAGGA = R2SCAN
LEFG = True
LHYPERFINE = True
NGYROMAG = 1 1 1 1 1

       N       E                     dE             d eps       ncg     rms          rms(c)
DAV:  20    -0.130403757020E+04   -0.55563E-04   -0.82343E-05 11640   0.968E-02    0.156E-02
DAV:  21    -0.130403758390E+04   -0.13702E-04   -0.28115E-05  9330   0.288E-02    0.172E-02
DAV:  22    -0.130403757461E+04    0.92956E-05   -0.76250E-06  7965   0.366E-02
   1 F= -.13040376E+04 E0= -.13040376E+04  d E =-.457539E-94  mag=    10.0000

Electric field gradients (V/A^2)
---------------------------------------------------------------------
 ion       V_xx      V_yy      V_zz      V_xy      V_xz      V_yz
---------------------------------------------------------------------
   1      -5.008    11.404    -6.396   -16.454    -3.215    34.272
   2      33.231   -10.947   -22.283    17.795     0.958    -5.938
   3     -24.143    22.239     1.904    29.134    15.313    70.951
   4      -3.913    12.930    -9.016   -15.359    -2.781    35.228
   5       6.701    -6.414    -0.288     5.248     1.844   -11.291
   6      14.263   -10.048    -4.216     9.516     0.446   -10.734
   7      20.779   -12.317    -8.462   -14.737     0.123   -11.684
   8      22.501   -13.013    -9.488   -16.103    -1.193   -15.499
   9     -48.106    49.687    -1.582    70.568    30.918   152.155
  10      -6.597    27.429   -20.832   -37.697     2.219    82.912
  11     -43.177    48.662    -5.485    64.546    30.045   160.947
  12     -11.971    -1.135    13.105    -3.134    37.840   -54.270
  13     -47.666     6.979    40.687    32.883   -71.005  -124.587
  14     138.626   -41.455   -97.171   -83.825    -4.424   -15.564
  15      72.397   -25.660   -46.737    36.361     8.917   -14.890
  16     140.529   -46.334   -94.196   -80.633    -3.063   -12.008
  17     -13.010     3.356     9.653    -7.186    37.167   -54.653
  18     -52.359    15.991    36.368    32.693   -77.013  -121.966
  19     -43.015   -17.173    60.188   -11.165    -1.198   -21.972
  20     -37.527   -20.503    58.030    -4.177     4.467   -30.393
  21      -3.609    26.908   -23.300   -36.395    -2.063    83.784
  22     -11.793    -1.299    13.092    -7.681    40.028   -49.639
  23     -47.254    11.407    35.847    30.432   -72.969  -120.375
  24     140.864   -46.798   -94.067   -76.702    -1.730   -13.785
  25      75.648   -24.292   -51.356    38.922     8.447   -17.236
  26     143.165   -46.977   -96.188   -81.517    -7.533   -11.940
  27      76.809   -24.516   -52.292    38.306     3.012   -16.523
  28     -41.534    45.774    -4.240    65.812    31.329   161.590
  29     -12.766     0.538    12.228   -10.742    32.379   -52.366
  30     -50.323     8.623    41.700    29.266   -76.878  -124.125
  31     -42.958   -19.129    62.087    -4.941     0.746   -27.682
  32     -38.705   -20.160    58.865     4.740    -2.350   -30.985
  33      -1.723   -11.573    13.295    29.302    16.938     2.559
  34       4.657    -5.961     1.304   -34.030   -19.839     6.322
  35     -86.989    57.892    29.097    -1.680    12.636   -34.065
  36    -107.670    71.349    36.321     2.642    -1.038   -25.876
  37      33.524   -14.388   -19.136   -18.087    -9.345    30.891
  38       5.489    20.980   -26.470     8.384   -12.156    38.963
  39      16.907     2.383   -19.290   -25.549    16.892    38.996
  40      52.717   -22.176   -30.541    35.015     4.956    34.104
  41       6.736     2.399    -9.134    39.873    21.884    18.307
  42       5.689    -3.794    -1.895   -32.697   -18.915     8.245
  43     -69.181    35.676    33.505     3.867    -1.046   -43.038
  44    -104.822    71.899    32.923     2.290     2.924   -25.389
  45      13.371     8.232   -21.603   -26.236     3.434    26.564
  46      17.250    -0.388   -16.862    16.534   -10.810    37.321
  47      18.932     6.855   -25.787   -18.795    14.268    41.687
  48      27.025   -19.202    -7.823     9.994    12.950    23.061
```

For an error bar it is repeated in LAK+U, on a 3×2×2 mesh of k-points. Its settings, its last cycles and its gradients are:

```
ENCUT = 600
LASPH = True
EDIFF = 9.6e-06
ISMEAR = 0
SIGMA = 0.03
ISPIN = 2
LDAU = True
LDAUL = -1 -1 2 -1 -1
LDAUU = 0.0 0.0 2.5 0.0 0.0
METAGGA = LAK
LEFG = True
LHYPERFINE = True
NGYROMAG = 1 1 1 1 1

       N       E                     dE             d eps       ncg     rms          rms(c)
DAV:  19     0.125398920722E+04    0.42015E-05   -0.53284E-04 17010   0.173E-01    0.905E-02
DAV:  20     0.125398913568E+04   -0.71532E-04   -0.29387E-04 13920   0.243E-01    0.165E-02
DAV:  21     0.125398914044E+04    0.47594E-05   -0.34564E-05  9390   0.361E-02
   1 F= 0.12539891E+04 E0= 0.12539891E+04  d E =-.560449E-22  mag=    10.0000

Electric field gradients (V/A^2)
---------------------------------------------------------------------
 ion       V_xx      V_yy      V_zz      V_xy      V_xz      V_yz
---------------------------------------------------------------------
   1      -6.656    12.327    -5.671   -14.972    -3.673    33.924
   2      33.301   -12.049   -21.252    18.513     0.937    -4.861
   3     -24.769    22.467     2.302    27.083    15.190    68.114
   4      -5.832    14.251    -8.419   -13.966    -3.079    35.101
   5       6.874    -6.516    -0.358     5.402     1.870   -11.572
   6      14.172   -10.041    -4.131     9.473     0.511   -10.979
   7      22.316   -12.602    -9.714   -15.872    -0.532   -12.905
   8      23.966   -13.251   -10.715   -17.266    -1.916   -16.942
   9     -51.959    52.116    -0.157    66.674    31.503   149.508
  10     -12.650    32.123   -19.474   -34.643     0.110    85.672
  11     -47.006    51.827    -4.821    60.896    30.920   158.859
  12     -13.763    -3.581    17.344    -8.922    39.023   -57.796
  13     -46.986     4.424    42.562    36.999   -70.545  -123.441
  14     135.931   -42.738   -93.193   -83.794    -4.292   -13.611
  15      73.858   -28.346   -45.512    40.013     8.573   -12.524
  16     137.789   -47.827   -89.962   -80.118    -2.949   -10.310
  17     -14.207     1.211    12.996   -13.256    38.579   -58.090
  18     -50.854    12.672    38.183    37.144   -75.849  -121.120
  19     -45.417   -12.102    57.519    -9.778    -1.009   -12.440
  20     -37.381   -17.316    54.697    -3.726     4.162   -20.842
  21      -9.596    31.459   -21.863   -33.547    -3.938    86.534
  22     -13.489    -4.044    17.533   -13.283    41.460   -53.255
  23     -46.561     8.525    38.037    35.574   -72.114  -119.861
  24     138.562   -49.182   -89.380   -77.242    -1.481   -11.916
  25      76.615   -27.510   -49.106    41.758     7.905   -14.672
  26     140.860   -49.311   -91.549   -81.921    -7.455    -9.794
  27      78.341   -27.401   -50.940    40.972     2.422   -14.642
  28     -45.760    48.951    -3.192    62.001    32.249   160.025
  29     -14.912    -1.197    16.109   -16.144    34.022   -55.953
  30     -49.155     5.011    44.144    33.686   -76.038  -123.172
  31     -45.090   -13.840    58.930    -4.487     0.545   -18.091
  32     -40.444   -15.857    56.300     4.429    -3.281   -21.125
  33      -2.767   -11.508    14.275    28.920    14.925     4.459
  34       3.493    -6.336     2.843   -33.232   -17.453     7.749
  35     -82.882    53.778    29.105    -1.521    12.023   -31.754
  36    -102.553    66.638    35.915     2.570    -1.126   -23.933
  37      34.084   -12.536   -21.548   -16.549    -9.814    30.250
  38       6.927    21.666   -28.593     7.117   -11.068    37.409
  39      18.072     3.440   -21.512   -23.725    15.328    38.000
  40      51.887   -19.850   -32.037    32.840     5.495    32.787
  41       5.614     1.816    -7.430    38.695    19.481    19.331
  42       4.579    -4.349    -0.229   -31.896   -16.568     9.578
  43     -65.937    32.421    33.515     3.731    -1.049   -40.329
  44     -99.808    67.144    32.664     2.134     2.687   -23.388
  45      14.584     9.416   -23.999   -24.407     2.552    26.270
  46      18.204     0.978   -19.181    14.990    -9.586    35.956
  47      20.100     7.790   -27.890   -17.169    12.921    40.402
  48      27.553   -17.132   -10.421     8.802    13.227    22.344
```

In r²SCAN, every nucleus was given a gyromagnetic ratio of 1 MHz/T, so a coupling in MHz, times half of the cell's moment of 10.000 μB, is a field in tesla.

```
Fermi contact (isotropic) hyperfine coupling parameter (MHz)
 -------------------------------------------------------------
  ion      A_pw      A_1PS     A_1AE     A_1c      A_tot
 -------------------------------------------------------------
   1      -0.001    -0.001     0.012    -0.001     0.012
   2      -0.001    -0.001     0.022    -0.001     0.022
   3      -0.057    -0.054     0.946    -0.080     0.943
   4      -0.001    -0.001     0.015    -0.001     0.015
   5       0.001     0.001     0.005    -0.001     0.005
   6       0.001     0.001     0.005    -0.001     0.005
   7      12.321    12.316    15.690   -20.839    15.695
   8      12.382    12.377    15.743   -20.947    15.748
   9      -0.044    -0.047     1.460    -0.032     1.462
  10      -0.001    -0.002     0.050    -0.001     0.050
  11      -0.048    -0.050     1.466    -0.035     1.469
  12      -0.001    -0.001     0.031    -0.001     0.031
  13      -0.043    -0.046     1.318    -0.032     1.320
  14      -0.036    -0.038     1.402    -0.026     1.404
  15      -0.001    -0.001     0.055    -0.001     0.055
  16      -0.037    -0.039     1.398    -0.026     1.400
  17      -0.001    -0.001     0.036    -0.001     0.036
  18      -0.044    -0.046     1.337    -0.033     1.340
  19      -0.003    -0.003     0.060    -0.002     0.060
  20      -0.002    -0.003     0.056    -0.002     0.057
  21      -0.002    -0.002     0.054    -0.001     0.054
  22      -0.001    -0.001     0.029    -0.001     0.029
  23      -0.043    -0.045     1.270    -0.032     1.272
  24      -0.035    -0.038     1.346    -0.025     1.348
  25      -0.001    -0.001     0.054    -0.001     0.054
  26      -0.038    -0.040     1.376    -0.028     1.378
  27      -0.001    -0.001     0.057    -0.001     0.057
  28      -0.044    -0.046     1.519    -0.032     1.522
  29      -0.001    -0.001     0.022    -0.001     0.022
  30      -0.045    -0.048     1.300    -0.034     1.303
  31      -0.003    -0.003     0.060    -0.002     0.060
  32      -0.003    -0.003     0.063    -0.002     0.063
  33      -0.000    -0.000     4.732     0.018     4.732
  34       0.000    -0.000     2.855     0.011     2.855
  35       0.000    -0.000     2.808     0.011     2.808
  36       0.000     0.000     2.789     0.011     2.789
  37      -0.000    -0.000     6.243     0.024     6.243
  38       0.000    -0.000     2.231     0.009     2.231
  39       0.000     0.000     6.477     0.025     6.477
  40      -0.000    -0.000     2.221     0.009     2.221
  41      -0.000    -0.000     3.474     0.014     3.474
  42       0.000    -0.000     2.912     0.011     2.912
  43       0.000    -0.000     2.517     0.010     2.517
  44       0.000     0.000     2.815     0.011     2.815
  45      -0.000    -0.000     6.020     0.023     6.020
  46       0.000    -0.000     2.515     0.010     2.515
  47       0.000    -0.000     6.259     0.024     6.259
  48       0.000    -0.000     2.016     0.008     2.016

Dipolar hyperfine coupling parameters (MHz)
 ---------------------------------------------------------------------
  ion      A_xx      A_yy      A_zz      A_xy      A_xz      A_yz
 ---------------------------------------------------------------------
   1      -0.007    -0.003     0.010    -0.004     0.005    -0.007
   2      -0.009     0.017    -0.007    -0.001     0.000    -0.000
   3      -0.214     0.107     0.107     0.117     0.150     0.382
   4      -0.007    -0.003     0.010    -0.004     0.005    -0.008
   5      -0.003     0.003     0.000    -0.000    -0.000     0.004
   6      -0.003     0.003     0.000    -0.000    -0.000     0.004
   7       0.042    -0.045     0.003    -0.022     0.006    -0.028
   8      -0.001    -0.020     0.020     0.004     0.032     0.046
   9      -0.468     0.198     0.270     0.269     0.346     0.863
  10      -0.021    -0.004     0.024    -0.009     0.014    -0.030
  11      -0.465     0.203     0.262     0.261     0.346     0.829
  12      -0.006     0.001     0.005    -0.006    -0.016     0.026
  13      -0.495     0.042     0.453     0.329    -0.455    -1.032
  14       1.013    -0.320    -0.693    -0.802     0.056    -0.042
  15      -0.023     0.042    -0.019    -0.008     0.001    -0.008
  16       1.057    -0.348    -0.709    -0.815     0.085    -0.063
  17      -0.007    -0.001     0.009    -0.005    -0.017     0.029
  18      -0.499     0.046     0.452     0.336    -0.453    -1.017
  19       0.020     0.008    -0.028    -0.036     0.038    -0.024
  20       0.015     0.009    -0.024    -0.033     0.037    -0.023
  21      -0.021    -0.005     0.027    -0.010     0.014    -0.032
  22      -0.004     0.001     0.003    -0.005    -0.015     0.026
  23      -0.496     0.046     0.450     0.335    -0.471    -1.054
  24       1.045    -0.344    -0.701    -0.784     0.056    -0.052
  25      -0.022     0.038    -0.015    -0.008     0.001    -0.009
  26       1.071    -0.346    -0.725    -0.828     0.074    -0.067
  27      -0.022     0.041    -0.019    -0.011     0.003    -0.005
  28      -0.453     0.222     0.231     0.262     0.328     0.804
  29      -0.004     0.001     0.003    -0.002    -0.012     0.022
  30      -0.521     0.058     0.463     0.327    -0.451    -1.064
  31       0.024     0.004    -0.028    -0.034     0.042    -0.025
  32       0.022     0.010    -0.031    -0.039     0.043    -0.026
  33      -0.012     0.031    -0.020     0.080     0.064     0.079
  34      -0.003    -0.016     0.019    -0.017     0.029    -0.019
  35      -0.008    -0.007     0.014     0.000    -0.024     0.002
  36      -0.008    -0.006     0.014    -0.001    -0.025     0.003
  37       0.097    -0.040    -0.057    -0.024    -0.001    -0.001
  38      -0.017     0.036    -0.019    -0.014    -0.000    -0.002
  39       0.085    -0.034    -0.051    -0.022     0.000    -0.002
  40      -0.016     0.036    -0.020    -0.013    -0.001    -0.002
  41      -0.008     0.025    -0.017     0.056     0.043     0.055
  42      -0.004    -0.015     0.019    -0.017     0.029    -0.019
  43      -0.007    -0.009     0.015    -0.000    -0.026     0.003
  44      -0.009    -0.006     0.015    -0.001    -0.024     0.004
  45       0.090    -0.035    -0.055    -0.024    -0.000    -0.001
  46      -0.017     0.036    -0.019    -0.014    -0.001    -0.001
  47       0.086    -0.035    -0.051    -0.019     0.002    -0.003
  48      -0.015     0.033    -0.018    -0.014     0.000    -0.002
```

In LAK, every nucleus was given a gyromagnetic ratio of 1 MHz/T, so a coupling in MHz, times half of the cell's moment of 10.000 μB, is a field in tesla.

```
Fermi contact (isotropic) hyperfine coupling parameter (MHz)
 -------------------------------------------------------------
  ion      A_pw      A_1PS     A_1AE     A_1c      A_tot
 -------------------------------------------------------------
   1      -0.001    -0.001     0.017    -0.001     0.017
   2      -0.001    -0.001     0.031    -0.001     0.031
   3      -0.055    -0.053     1.208    -0.079     1.206
   4      -0.001    -0.001     0.019    -0.001     0.019
   5       0.000     0.000     0.002    -0.001     0.002
   6       0.001     0.001     0.004    -0.001     0.004
   7      12.691    12.672    17.326   -21.353    17.345
   8      12.750    12.731    17.441   -21.459    17.460
   9      -0.051    -0.048     1.954    -0.029     1.951
  10      -0.002    -0.001     0.073    -0.001     0.073
  11      -0.055    -0.052     1.995    -0.032     1.992
  12      -0.001    -0.001     0.052    -0.001     0.052
  13      -0.050    -0.047     1.836    -0.029     1.833
  14      -0.042    -0.040     1.798    -0.024     1.795
  15      -0.001    -0.001     0.084    -0.001     0.083
  16      -0.043    -0.041     1.797    -0.024     1.795
  17      -0.001    -0.001     0.061    -0.001     0.060
  18      -0.050    -0.048     1.862    -0.029     1.860
  19      -0.003    -0.003     0.100    -0.002     0.100
  20      -0.003    -0.002     0.097    -0.001     0.097
  21      -0.002    -0.002     0.078    -0.001     0.078
  22      -0.001    -0.001     0.051    -0.001     0.051
  23      -0.049    -0.047     1.788    -0.029     1.786
  24      -0.042    -0.039     1.737    -0.023     1.735
  25      -0.001    -0.001     0.079    -0.001     0.079
  26      -0.044    -0.042     1.792    -0.025     1.790
  27      -0.001    -0.001     0.086    -0.001     0.086
  28      -0.052    -0.048     2.010    -0.029     2.006
  29      -0.001    -0.001     0.041    -0.000     0.041
  30      -0.052    -0.049     1.840    -0.030     1.838
  31      -0.003    -0.003     0.100    -0.002     0.100
  32      -0.003    -0.003     0.104    -0.002     0.104
  33      -0.000    -0.000     4.673     0.018     4.673
  34      -0.000    -0.000     2.510     0.010     2.510
  35       0.000    -0.000     2.701     0.010     2.701
  36       0.000    -0.000     2.626     0.010     2.626
  37      -0.000    -0.000     6.000     0.023     6.000
  38      -0.000    -0.000     2.017     0.008     2.017
  39      -0.000    -0.000     6.223     0.024     6.223
  40      -0.000    -0.000     1.991     0.008     1.991
  41      -0.000    -0.000     3.492     0.014     3.492
  42      -0.000    -0.000     2.543     0.010     2.543
  43      -0.000    -0.000     2.416     0.009     2.416
  44      -0.000    -0.000     2.668     0.010     2.668
  45      -0.000    -0.000     5.879     0.023     5.879
  46      -0.000    -0.000     2.256     0.009     2.256
  47      -0.000    -0.000     6.051     0.023     6.051
  48      -0.000    -0.000     1.798     0.007     1.798

Dipolar hyperfine coupling parameters (MHz)
 ---------------------------------------------------------------------
  ion      A_xx      A_yy      A_zz      A_xy      A_xz      A_yz
 ---------------------------------------------------------------------
   1      -0.007    -0.003     0.010    -0.004     0.005    -0.006
   2      -0.010     0.018    -0.007    -0.001     0.000    -0.000
   3      -0.219     0.116     0.104     0.128     0.152     0.395
   4      -0.007    -0.003     0.010    -0.004     0.005    -0.007
   5      -0.003     0.003     0.000    -0.000    -0.000     0.004
   6      -0.003     0.003     0.000    -0.000    -0.000     0.004
   7       0.031    -0.033     0.002    -0.014     0.003    -0.016
   8      -0.009    -0.010     0.018     0.010     0.027     0.051
   9      -0.491     0.226     0.265     0.298     0.356     0.911
  10      -0.020    -0.002     0.022    -0.009     0.013    -0.027
  11      -0.489     0.235     0.254     0.289     0.354     0.879
  12      -0.008     0.001     0.007    -0.005    -0.015     0.028
  13      -0.511     0.050     0.461     0.350    -0.474    -1.062
  14       1.049    -0.332    -0.716    -0.832     0.056    -0.041
  15      -0.024     0.043    -0.019    -0.008     0.001    -0.007
  16       1.090    -0.360    -0.730    -0.841     0.084    -0.061
  17      -0.008    -0.001     0.009    -0.005    -0.017     0.030
  18      -0.513     0.053     0.461     0.357    -0.474    -1.048
  19       0.016     0.011    -0.027    -0.036     0.036    -0.021
  20       0.012     0.011    -0.023    -0.034     0.035    -0.021
  21      -0.021    -0.004     0.025    -0.010     0.013    -0.029
  22      -0.005     0.001     0.004    -0.005    -0.015     0.027
  23      -0.511     0.051     0.461     0.355    -0.490    -1.081
  24       1.079    -0.357    -0.722    -0.811     0.055    -0.050
  25      -0.023     0.039    -0.016    -0.008     0.001    -0.009
  26       1.106    -0.360    -0.745    -0.852     0.073    -0.064
  27      -0.023     0.043    -0.019    -0.012     0.002    -0.006
  28      -0.482     0.252     0.230     0.293     0.341     0.863
  29      -0.004     0.001     0.003    -0.003    -0.012     0.023
  30      -0.533     0.062     0.471     0.347    -0.472    -1.089
  31       0.020     0.007    -0.027    -0.034     0.039    -0.022
  32       0.018     0.012    -0.030    -0.038     0.040    -0.023
  33      -0.011     0.031    -0.020     0.078     0.062     0.077
  34      -0.004    -0.012     0.016    -0.016     0.027    -0.017
  35      -0.006    -0.008     0.014    -0.000    -0.023     0.002
  36      -0.006    -0.007     0.014    -0.001    -0.023     0.003
  37       0.096    -0.039    -0.057    -0.024     0.007    -0.005
  38      -0.015     0.035    -0.020    -0.014    -0.001    -0.001
  39       0.081    -0.032    -0.049    -0.021     0.009    -0.006
  40      -0.014     0.035    -0.021    -0.012    -0.002    -0.001
  41      -0.008     0.025    -0.017     0.054     0.042     0.053
  42      -0.005    -0.011     0.017    -0.016     0.028    -0.018
  43      -0.005    -0.010     0.015    -0.000    -0.025     0.003
  44      -0.008    -0.007     0.014    -0.002    -0.022     0.004
  45       0.087    -0.033    -0.054    -0.023     0.009    -0.005
  46      -0.015     0.035    -0.020    -0.013    -0.001    -0.000
  47       0.083    -0.034    -0.049    -0.018     0.010    -0.007
  48      -0.014     0.032    -0.018    -0.014     0.001    -0.002
```

At Br20, atom 28 of the table, the tensor's principal values are -57.72, -146.76 and 204.49 V/Å². As 1 V/Å² is 10²⁰ V/m², Vzz = 20.449×10²¹ V/m², and η = |-5.772 − (-14.676)|/20.449 = 0.44. Its coupling is C_Q = eQVzz/h = 0.02418 × (308.7) × (20.449) = 152.636 MHz. At Fe1 the Mössbauer line splits by (e|QVzz|/2)√(1 + η²/3) c/Eγ = (160×10⁻³¹ × 2.695×10²¹/2) × 1.118 × c/(14.41×10³) = 0.50 mm/s.

| Site | Atoms | Vzz (10²¹ V/m²) | η |
| --- | --- | --- | --- |
| Cl1 | 1 | +4.269 ± 0.018 | 0.64 ± 0.07 |
| Cl2 | 1 | +3.953 ± 0.038 | 0.33 ± 0.07 |
| Cl3 | 1 | +9.257 ± 0.320 | 0.33 ± 0.03 |
| Cl4 | 1 | +4.309 ± 0.024 | 0.69 ± 0.07 |
| Sc1 | 1 | -1.627 ± 0.039 | 0.21 ± <0.01 |
| Sc2 | 1 | -2.010 ± 0.019 | 0.80 ± 0.03 |
| Fe1 | 1 | +2.695 ± 0.199 | 0.87 ± 0.02 |
| Fe2 | 1 | -3.014 ± 0.246 | 0.94 ± 0.03 |
| Br1 | 1 | +20.042 ± 0.225 | 0.37 ± 0.04 |
| Br2 | 1 | +9.786 ± 0.475 | 0.85 ± 0.11 |
| Br3 | 1 | +20.396 ± 0.131 | 0.43 ± 0.04 |
| Br4 | 1 | +7.234 ± 0.728 | 0.69 ± 0.16 |
| Br5 | 1 | +17.508 ± 0.054 | 0.29 ± 0.04 |
| Br6 | 1 | +17.161 ± 0.253 | 0.23 ± 0.03 |
| Br7 | 1 | +8.452 ± 0.326 | 0.42 ± 0.08 |
| Br8 | 1 | +17.052 ± 0.293 | 0.18 ± 0.03 |
| Br9 | 1 | +7.353 ± 0.711 | 0.61 ± 0.15 |
| Br10 | 1 | +17.611 ± 0.038 | 0.32 ± 0.05 |
| Br11 | 1 | +6.602 ± 0.634 | 0.45 ± 0.16 |
| Br12 | 1 | +6.871 ± 0.816 | 0.12 ± 0.13 |
| Br13 | 1 | +9.853 ± 0.455 | 0.84 ± 0.10 |
| Br14 | 1 | +7.165 ± 0.753 | 0.58 ± 0.15 |
| Br15 | 1 | +17.045 ± 0.137 | 0.33 ± 0.06 |
| Br16 | 1 | +16.826 ± 0.198 | 0.20 ± 0.04 |
| Br17 | 1 | +8.906 ± 0.228 | 0.45 ± 0.09 |
| Br18 | 1 | +17.336 ± 0.203 | 0.19 ± 0.04 |
| Br19 | 1 | +8.970 ± 0.270 | 0.41 ± 0.07 |
| Br20 | 1 | +20.449 ± 0.081 | 0.44 ± 0.04 |
| Br21 | 1 | +7.099 ± 0.736 | 0.47 ± 0.13 |
| Br22 | 1 | +17.690 ± 0.066 | 0.33 ± 0.05 |
| Br23 | 1 | +7.067 ± 0.746 | 0.25 ± 0.20 |
| Br24 | 1 | +6.970 ± 0.748 | 0.16 ± 0.17 |
| Tl1 | 1 | -3.805 ± 0.082 | 0.79 ± <0.01 |
| Tl2 | 1 | +4.283 ± 0.182 | 0.73 ± 0.02 |
| Tl3 | 1 | -8.838 ± 0.419 | 0.83 ± 0.03 |
| Tl4 | 1 | -10.771 ± 0.512 | 0.58 ± 0.03 |
| Tl5 | 1 | -4.814 ± 0.036 | 0.91 ± 0.01 |
| Tl6 | 1 | -5.212 ± 0.064 | 0.65 ± 0.03 |
| Tl7 | 1 | -5.996 ± 0.170 | 0.32 ± 0.01 |
| Tl8 | 1 | +6.973 ± 0.193 | 0.85 ± 0.01 |
| Tl9 | 1 | +5.680 ± 0.221 | 0.25 ± 0.03 |
| Tl10 | 1 | +4.277 ± 0.184 | 0.57 ± 0.02 |
| Tl11 | 1 | +7.773 ± 0.434 | 0.78 ± 0.02 |
| Tl12 | 1 | -10.493 ± 0.503 | 0.61 ± 0.03 |
| Tl13 | 1 | -4.249 ± 0.021 | 0.95 ± 0.02 |
| Tl14 | 1 | -5.197 ± 0.145 | 0.27 ± <0.01 |
| Tl15 | 1 | -6.058 ± 0.119 | 0.29 ± 0.01 |
| Tl16 | 1 | -3.727 ± 0.070 | 0.99 ± 0.01 |

| Site | Nucleus | C_Q (MHz) | Lines with no applied or hyperfine field (MHz) |
| --- | --- | --- | --- |
| Cl1 | ³⁵Cl | -8.43 ± 0.04 | 4.50 |
| Cl2 | ³⁵Cl | -7.81 ± 0.08 | 3.97 |
| Cl3 | ³⁵Cl | -18.29 ± 0.63 | 9.31 |
| Cl4 | ³⁵Cl | -8.51 ± 0.05 | 4.59 |
| Sc1 | ⁴⁵Sc | +8.66 ± 0.21 | 0.71, 1.21, 1.85 |
| Sc2 | ⁴⁵Sc | +10.69 ± 0.10 | 1.73, 1.39, 2.14 |
| Br1 | ⁷⁹Br | +149.6 ± 1.7 | 76.5 |
| Br2 | ⁷⁹Br | +73.0 ± 3.5 | 40.7 |
| Br3 | ⁷⁹Br | +152.2 ± 1.0 | 78.4 |
| Br4 | ⁷⁹Br | +54.0 ± 5.4 | 29.1 |
| Br5 | ⁷⁹Br | +130.7 ± 0.4 | 66.3 |
| Br6 | ⁷⁹Br | +128.1 ± 1.9 | 64.6 |
| Br7 | ⁷⁹Br | +63.1 ± 2.4 | 32.4 |
| Br8 | ⁷⁹Br | +127.3 ± 2.2 | 64.0 |
| Br9 | ⁷⁹Br | +54.9 ± 5.3 | 29.1 |
| Br10 | ⁷⁹Br | +131.5 ± 0.3 | 66.8 |
| Br11 | ⁷⁹Br | +49.3 ± 4.7 | 25.5 |
| Br12 | ⁷⁹Br | +51.3 ± 6.1 | 25.7 |
| Br13 | ⁷⁹Br | +73.5 ± 3.4 | 40.9 |
| Br14 | ⁷⁹Br | +53.5 ± 5.6 | 28.2 |
| Br15 | ⁷⁹Br | +127.2 ± 1.0 | 64.7 |
| Br16 | ⁷⁹Br | +125.6 ± 1.5 | 63.2 |
| Br17 | ⁷⁹Br | +66.5 ± 1.7 | 34.4 |
| Br18 | ⁷⁹Br | +129.4 ± 1.5 | 65.1 |
| Br19 | ⁷⁹Br | +67.0 ± 2.0 | 34.4 |
| Br20 | ⁷⁹Br | +152.6 ± 0.6 | 78.7 |
| Br21 | ⁷⁹Br | +53.0 ± 5.5 | 27.5 |
| Br22 | ⁷⁹Br | +132.0 ± 0.5 | 67.2 |
| Br23 | ⁷⁹Br | +52.7 ± 5.6 | 26.7 |
| Br24 | ⁷⁹Br | +52.0 ± 5.6 | 26.1 |

| Site | Nucleus | Quadrupole splitting (mm/s) |
| --- | --- | --- |
| Fe1 | ⁵⁷Fe | 0.50 ± 0.04 |
| Fe2 | ⁵⁷Fe | 0.57 ± 0.04 |

A contact field is the valence coupling A_tot and the core's A_1c together. The table's values are r²SCAN's, but for its last column. At Fe2 the field is (15.748 + (-20.947)) × 5.000 = -26.00 T. A negative field opposes the cell's net magnetic moment. Moments are those inside a sphere round each atom.

| Site | Moment (μB) | Valence part (T) | Core part (T) | Contact field (T) | Largest dipolar part (T) | Contact field in LAK (T) |
| --- | --- | --- | --- | --- | --- | --- |
| Cl1 | +0.002 | +0.06 | -0.01 | +0.06 ± 0.03 | +0.07 | +0.08 |
| Cl2 | +0.002 | +0.11 | -0.01 | +0.11 ± 0.05 | +0.09 | +0.15 |
| Cl3 | +0.104 | +4.72 | -0.40 | +4.32 ± 1.32 | +2.68 | +5.64 |
| Cl4 | +0.002 | +0.08 | -0.01 | +0.07 ± 0.02 | +0.08 | +0.09 |
| Sc1 | +0.000 | +0.03 | -0.01 | +0.02 ± 0.01 | +0.03 | +0.01 |
| Sc2 | +0.001 | +0.03 | -0.01 | +0.02 ± <0.01 | +0.03 | +0.02 |
| Fe1 | +4.007 | +78.48 | -104.20 | -25.72 ± 5.68 | -0.30 | -20.04 |
| Fe2 | +4.022 | +78.74 | -104.74 | -26.00 ± 6.00 | +0.32 | -20.00 |
| Br1 | +0.095 | +7.31 | -0.16 | +7.15 ± 2.46 | +6.05 | +9.61 |
| Br2 | +0.003 | +0.25 | -0.01 | +0.25 ± 0.12 | +0.24 | +0.36 |
| Br3 | +0.103 | +7.35 | -0.18 | +7.17 ± 2.63 | +5.87 | +9.80 |
| Br4 | +0.002 | +0.16 | -0.01 | +0.15 ± 0.11 | +0.18 | +0.26 |
| Br5 | +0.093 | +6.60 | -0.16 | +6.44 ± 2.58 | +7.30 | +9.02 |
| Br6 | +0.080 | +7.02 | -0.13 | +6.89 ± 1.97 | +6.96 | +8.86 |
| Br7 | +0.003 | +0.28 | -0.01 | +0.27 ± 0.14 | +0.22 | +0.41 |
| Br8 | +0.081 | +7.00 | -0.13 | +6.87 ± 1.99 | +7.18 | +8.86 |
| Br9 | +0.002 | +0.18 | -0.01 | +0.18 ± 0.12 | +0.20 | +0.30 |
| Br10 | +0.094 | +6.70 | -0.17 | +6.54 ± 2.62 | +7.25 | +9.16 |
| Br11 | +0.006 | +0.30 | -0.01 | +0.29 ± 0.20 | +0.35 | +0.49 |
| Br12 | +0.005 | +0.29 | -0.01 | +0.28 ± 0.21 | +0.33 | +0.48 |
| Br13 | +0.003 | +0.27 | -0.01 | +0.27 ± 0.12 | +0.25 | +0.39 |
| Br14 | +0.002 | +0.15 | -0.01 | +0.14 ± 0.11 | +0.17 | +0.25 |
| Br15 | +0.092 | +6.36 | -0.16 | +6.20 ± 2.59 | +7.44 | +8.79 |
| Br16 | +0.078 | +6.74 | -0.13 | +6.62 ± 1.95 | +7.00 | +8.56 |
| Br17 | +0.003 | +0.27 | -0.01 | +0.27 ± 0.13 | +0.20 | +0.39 |
| Br18 | +0.083 | +6.89 | -0.14 | +6.75 ± 2.08 | +7.28 | +8.83 |
| Br19 | +0.003 | +0.29 | -0.01 | +0.28 ± 0.15 | +0.22 | +0.43 |
| Br20 | +0.096 | +7.61 | -0.16 | +7.45 ± 2.44 | +5.70 | +9.89 |
| Br21 | +0.002 | +0.11 | -0.01 | +0.11 ± 0.10 | +0.14 | +0.21 |
| Br22 | +0.097 | +6.52 | -0.17 | +6.35 ± 2.70 | +7.48 | +9.04 |
| Br23 | +0.006 | +0.30 | -0.01 | +0.29 ± 0.20 | +0.36 | +0.49 |
| Br24 | +0.006 | +0.32 | -0.01 | +0.31 ± 0.21 | +0.39 | +0.51 |
| Tl1 | +0.007 | +23.66 | +0.09 | +23.75 ± 0.29 | +0.76 | +23.46 |
| Tl2 | +0.003 | +14.28 | +0.06 | +14.33 ± 1.73 | +0.24 | +12.60 |
| Tl3 | +0.003 | +14.04 | +0.06 | +14.10 ± 0.54 | +0.15 | +13.56 |
| Tl4 | +0.003 | +13.95 | +0.06 | +14.00 ± 0.82 | +0.15 | +13.18 |
| Tl5 | +0.007 | +31.22 | +0.12 | +31.34 ± 1.22 | +0.51 | +30.12 |
| Tl6 | +0.002 | +11.16 | +0.05 | +11.20 ± 1.07 | +0.20 | +10.13 |
| Tl7 | +0.007 | +32.39 | +0.13 | +32.51 ± 1.27 | +0.44 | +31.24 |
| Tl8 | +0.002 | +11.11 | +0.05 | +11.15 ± 1.15 | +0.20 | +10.00 |
| Tl9 | +0.005 | +17.37 | +0.07 | +17.44 ± 0.09 | +0.53 | +17.53 |
| Tl10 | +0.003 | +14.56 | +0.06 | +14.62 ± 1.85 | +0.24 | +12.77 |
| Tl11 | +0.003 | +12.59 | +0.05 | +12.64 ± 0.51 | +0.16 | +12.13 |
| Tl12 | +0.003 | +14.08 | +0.06 | +14.13 ± 0.74 | +0.15 | +13.39 |
| Tl13 | +0.007 | +30.10 | +0.12 | +30.22 ± 0.70 | +0.47 | +29.51 |
| Tl14 | +0.002 | +12.58 | +0.05 | +12.63 ± 1.30 | +0.20 | +11.33 |
| Tl15 | +0.007 | +31.30 | +0.12 | +31.42 ± 1.04 | +0.44 | +30.37 |
| Tl16 | +0.002 | +10.08 | +0.04 | +10.12 ± 1.09 | +0.18 | +9.03 |

### ScTl8FeBr12Cl2, polymorph F2, ordering F2-1

Within 0.02 Å its space group is P-1, and its cell of 48 atoms has these vectors in Å, which fix x, y and z: a₁ = (9.2902, -0.0029, 0.0006); a₂ = (0.0259, 12.0993, -0.0165); a₃ = (0.0264, 4.7854, 13.4439). Each atom's number in VASP's tables for this cell (a supercell has its own), its site and its fractional coordinates are:

```
  1 Cl1   0.06699 0.39742 0.88391
  2 Cl2   0.43301 0.89635 0.88485
  3 Cl1   0.93301 0.60258 0.11609
  4 Cl2   0.56699 0.10365 0.11515
  5 Sc1   0.00000 0.50000 0.00000
  6 Sc2   0.50000 0.00000 0.00000
  7 Fe1   0.00000 0.50000 0.50000
  8 Fe2   0.50000 0.00000 0.50000
  9 Br1   0.07951 0.68424 0.35888
 10 Br2   0.91158 0.68793 0.85120
 11 Br3   0.73528 0.40902 0.01015
 12 Br4   0.76460 0.90854 0.01012
 13 Br3   0.26472 0.59098 0.98985
 14 Br4   0.23540 0.09146 0.98988
 15 Br1   0.92049 0.31576 0.64112
 16 Br2   0.08842 0.31207 0.14880
 17 Br5   0.07112 0.00459 0.75415
 18 Br5   0.92888 0.99541 0.24585
 19 Br6   0.57068 0.90457 0.37547
 20 Br7   0.92963 0.40301 0.37647
 21 Br8   0.58856 0.18704 0.85038
 22 Br9   0.42075 0.18522 0.35995
 23 Br10  0.24027 0.91515 0.50282
 24 Br11  0.25958 0.41459 0.50316
 25 Br10  0.75973 0.08485 0.49718
 26 Br11  0.74042 0.58541 0.49684
 27 Br6   0.42932 0.09543 0.62453
 28 Br7   0.07037 0.59699 0.62353
 29 Br8   0.41144 0.81296 0.14962
 30 Br9   0.57925 0.81478 0.64005
 31 Br12  0.57151 0.49561 0.24843
 32 Br12  0.42849 0.50439 0.75157
 33 Tl1   0.25005 0.26599 0.74676
 34 Tl2   0.25005 0.76663 0.74680
 35 Tl3   0.77139 0.49080 0.75287
 36 Tl3   0.22861 0.50920 0.24713
 37 Tl4   0.89893 0.84183 0.47626
 38 Tl5   0.10466 0.84184 0.98052
 39 Tl4   0.10107 0.15817 0.52374
 40 Tl5   0.89534 0.15817 0.01948
 41 Tl1   0.74995 0.73401 0.25324
 42 Tl2   0.74995 0.23337 0.25320
 43 Tl6   0.27140 0.01247 0.24637
 44 Tl6   0.72860 0.98753 0.75363
 45 Tl7   0.39616 0.34256 0.97796
 46 Tl8   0.60193 0.34117 0.47852
 47 Tl7   0.60384 0.65744 0.02204
 48 Tl8   0.39807 0.65883 0.52148
```

| Site | Atoms in the cell | Neighbours (within 1.2 times either atom's nearest, as they are or scaled by covalent radii, with no atom but hydrogen between; a cation among anions lists only those) |
| --- | --- | --- |
| Cl1 | 2 | 1 Sc at 2.46 Å; 4 Tl at 3.30–3.36 Å |
| Cl2 | 2 | 1 Sc at 2.46 Å; 4 Tl at 3.30–3.36 Å |
| Sc1 | 1 | 2 Cl at 2.46 Å; 4 Br at 2.67–2.68 Å |
| Sc2 | 1 | 2 Cl at 2.46 Å; 4 Br at 2.67–2.68 Å |
| Fe1 | 1 | 6 Br at 2.51–2.62 Å |
| Fe2 | 1 | 6 Br at 2.51–2.62 Å |
| Br1 | 2 | 1 Fe at 2.56 Å; 4 Tl at 3.34–3.71 Å |
| Br2 | 2 | 1 Sc at 2.67 Å; 5 Tl at 3.41–3.82 Å |
| Br3 | 2 | 1 Sc at 2.68 Å; 5 Tl at 3.30–3.48 Å |
| Br4 | 2 | 1 Sc at 2.68 Å; 5 Tl at 3.30–3.48 Å |
| Br5 | 2 | 5 Tl at 3.19–3.55 Å; 1 Br at 3.79 Å |
| Br6 | 2 | 1 Fe at 2.51 Å; 4 Tl at 3.35–3.53 Å; 1 Br at 3.79 Å |
| Br7 | 2 | 1 Fe at 2.51 Å; 4 Tl at 3.34–3.54 Å; 1 Br at 3.78 Å |
| Br8 | 2 | 1 Sc at 2.67 Å; 4 Tl at 3.41–3.68 Å |
| Br9 | 2 | 1 Fe at 2.56 Å; 4 Tl at 3.35–3.72 Å |
| Br10 | 2 | 1 Fe at 2.62 Å; 5 Tl at 3.31–3.46 Å |
| Br11 | 2 | 1 Fe at 2.62 Å; 5 Tl at 3.31–3.46 Å |
| Br12 | 2 | 5 Tl at 3.18–3.56 Å; 1 Br at 3.78 Å |
| Tl1 | 2 | 7 Br at 3.34–3.55 Å; 1 Cl at 3.36 Å |
| Tl2 | 2 | 7 Br at 3.34–3.56 Å; 1 Cl at 3.36 Å |
| Tl3 | 2 | 6 Br at 3.19–3.48 Å; 1 Cl at 3.30 Å |
| Tl4 | 2 | 8 Br at 3.20–3.72 Å |
| Tl5 | 2 | 6 Br at 3.19–3.68 Å; 2 Cl at 3.31–3.32 Å |
| Tl6 | 2 | 7 Br at 3.19–3.82 Å; 1 Cl at 3.30 Å |
| Tl7 | 2 | 6 Br at 3.18–3.69 Å; 2 Cl at 3.30–3.32 Å |
| Tl8 | 2 | 8 Br at 3.20–3.71 Å |

The main run is in r²SCAN+U, on a 3×2×2 mesh of k-points. Its settings, its last cycles and its gradients are:

```
ENCUT = 600
LASPH = True
EDIFF = 9.6e-06
ISMEAR = 0
SIGMA = 0.03
ISPIN = 2
LDAU = True
LDAUL = -1 -1 2 -1 -1
LDAUU = 0.0 0.0 2.5 0.0 0.0
METAGGA = R2SCAN
LEFG = True

       N       E                     dE             d eps       ncg     rms          rms(c)
DAV:  22    -0.130414181859E+04    0.29307E-04   -0.20322E-05  8835   0.720E-02    0.185E-02
DAV:  23    -0.130414179903E+04    0.19562E-04   -0.28427E-05  9735   0.668E-02    0.862E-03
DAV:  24    -0.130414179239E+04    0.66404E-05   -0.14722E-05  7905   0.315E-02
   1 F= -.13041418E+04 E0= -.13041418E+04  d E =-.687857E-16  mag=    -0.0000

Electric field gradients (V/A^2)
---------------------------------------------------------------------
 ion       V_xx      V_yy      V_zz      V_xy      V_xz      V_yz
---------------------------------------------------------------------
   1      -1.558    11.018    -9.460   -15.245    -2.878    36.155
   2      -1.509    11.093    -9.584    15.497     2.814    36.110
   3      -1.558    11.018    -9.460   -15.245    -2.878    36.155
   4      -1.509    11.093    -9.584    15.497     2.814    36.110
   5      16.422   -12.222    -4.200    12.009     3.366   -17.633
   6      15.855   -12.140    -3.715   -11.954    -3.335   -17.256
   7      24.223   -12.922   -11.301   -16.802     0.818   -10.976
   8      25.310   -13.221   -12.089    17.351    -0.630   -11.533
   9     -49.741     7.871    41.871    27.998   -68.804  -119.334
  10     -11.836     1.692    10.144    -8.269    40.234   -59.940
  11      77.207   -20.857   -56.350    35.534     6.117   -16.008
  12      77.136   -20.943   -56.194   -35.736    -5.798   -17.013
  13      77.207   -20.857   -56.350    35.534     6.117   -16.008
  14      77.136   -20.943   -56.194   -35.736    -5.798   -17.013
  15     -49.741     7.871    41.871    27.998   -68.804  -119.334
  16     -11.836     1.692    10.144    -8.269    40.234   -59.940
  17     -38.667   -19.385    58.052   -10.134     0.427   -29.715
  18     -38.667   -19.385    58.052   -10.134     0.427   -29.715
  19     -47.763    47.527     0.235   -65.865   -30.415   154.141
  20     -47.260    48.895    -1.634    66.854    29.739   153.723
  21     -12.136     1.524    10.611     7.214   -39.906   -58.590
  22     -49.353     9.388    39.965   -29.205    68.249  -120.709
  23     138.841   -51.518   -87.323    82.476     6.315   -11.141
  24     138.799   -51.240   -87.560   -83.311    -5.655   -12.444
  25     138.841   -51.518   -87.323    82.476     6.315   -11.141
  26     138.799   -51.240   -87.560   -83.311    -5.655   -12.444
  27     -47.763    47.527     0.235   -65.865   -30.415   154.141
  28     -47.260    48.895    -1.634    66.854    29.739   153.723
  29     -12.136     1.524    10.611     7.214   -39.906   -58.590
  30     -49.353     9.388    39.965   -29.205    68.249  -120.709
  31     -39.029   -19.718    58.747    10.997     0.222   -30.175
  32     -39.029   -19.718    58.747    10.997     0.222   -30.175
  33       3.774     0.099    -3.874   -38.814   -23.313    13.643
  34       3.485     0.655    -4.140    38.327    24.211    12.728
  35     -87.065    60.373    26.691     3.928    11.237   -32.099
  36     -87.065    60.373    26.691     3.928    11.237   -32.099
  37      17.804    -2.321   -15.483    22.161    -7.401    28.256
  38      26.183    -7.973   -18.210    -8.894    -5.231    37.125
  39      17.804    -2.321   -15.483    22.161    -7.401    28.256
  40      26.183    -7.973   -18.210    -8.894    -5.231    37.125
  41       3.774     0.099    -3.874   -38.814   -23.313    13.643
  42       3.485     0.655    -4.140    38.327    24.211    12.728
  43     -86.426    60.126    26.300    -6.207   -12.113   -31.445
  44     -86.426    60.126    26.300    -6.207   -12.113   -31.445
  45      28.080    -8.261   -19.818     9.676     5.080    36.549
  46      16.958    -1.866   -15.092   -21.093     6.972    28.741
  47      28.080    -8.261   -19.818     9.676     5.080    36.549
  48      16.958    -1.866   -15.092   -21.093     6.972    28.741
```

For an error bar it is repeated in LAK+U, on a 3×2×2 mesh of k-points. Its settings, its last cycles and its gradients are:

```
ENCUT = 600
LASPH = True
EDIFF = 9.6e-06
ISMEAR = 0
SIGMA = 0.03
ISPIN = 2
LDAU = True
LDAUL = -1 -1 2 -1 -1
LDAUU = 0.0 0.0 2.5 0.0 0.0
METAGGA = LAK
LEFG = True

       N       E                     dE             d eps       ncg     rms          rms(c)
DAV:  22     0.125389241619E+04    0.59726E-04   -0.36461E-05  9525   0.795E-02    0.145E-02
DAV:  23     0.125389244360E+04    0.27409E-04   -0.52172E-05 11880   0.430E-02    0.102E-02
DAV:  24     0.125389244867E+04    0.50760E-05   -0.13931E-05  8070   0.290E-02
   1 F= 0.12538924E+04 E0= 0.12538924E+04  d E =-.529642E-24  mag=    -0.0000

Electric field gradients (V/A^2)
---------------------------------------------------------------------
 ion       V_xx      V_yy      V_zz      V_xy      V_xz      V_yz
---------------------------------------------------------------------
   1      -3.905    12.607    -8.702   -14.064    -3.404    36.136
   2      -3.859    12.756    -8.897    14.334     3.362    36.114
   3      -3.905    12.607    -8.702   -14.064    -3.404    36.136
   4      -3.859    12.756    -8.897    14.334     3.362    36.114
   5      16.103   -11.996    -4.108    11.813     3.378   -17.592
   6      15.506   -11.900    -3.606   -11.731    -3.347   -17.220
   7      26.157   -13.375   -12.782   -18.308     0.218   -12.034
   8      27.375   -13.721   -13.653    18.915    -0.024   -12.581
   9     -49.429     5.214    44.214    33.032   -68.312  -119.112
  10     -13.313    -0.953    14.266   -13.525    41.624   -62.511
  11      78.593   -24.152   -54.441    38.665     5.467   -13.916
  12      78.481   -24.033   -54.448   -38.929    -5.216   -14.794
  13      78.593   -24.152   -54.441    38.665     5.467   -13.916
  14      78.481   -24.033   -54.448   -38.929    -5.216   -14.794
  15     -49.429     5.214    44.214    33.032   -68.312  -119.112
  16     -13.313    -0.953    14.266   -13.525    41.624   -62.511
  17     -39.986   -15.020    55.005    -9.578     1.207   -20.302
  18     -39.986   -15.020    55.005    -9.578     1.207   -20.302
  19     -51.682    50.000     1.682   -62.145   -31.655   152.167
  20     -51.236    51.477    -0.241    63.189    31.010   151.866
  21     -13.707    -0.984    14.691    12.640   -41.522   -61.313
  22     -49.004     6.650    42.354   -34.116    67.689  -120.413
  23     136.623   -52.867   -83.757    82.097     6.095    -9.311
  24     136.603   -52.457   -84.146   -82.980    -5.484   -10.480
  25     136.623   -52.867   -83.757    82.097     6.095    -9.311
  26     136.603   -52.457   -84.146   -82.980    -5.484   -10.480
  27     -51.682    50.000     1.682   -62.145   -31.655   152.167
  28     -51.236    51.477    -0.241    63.189    31.010   151.866
  29     -13.707    -0.984    14.691    12.640   -41.522   -61.313
  30     -49.004     6.650    42.354   -34.116    67.689  -120.413
  31     -40.416   -15.265    55.681     9.969    -0.615   -20.660
  32     -40.416   -15.265    55.681     9.969    -0.615   -20.660
  33       2.738    -0.551    -2.186   -37.680   -20.727    14.762
  34       2.459    -0.038    -2.421    37.250    21.577    13.854
  35     -82.983    56.106    26.877     3.952    10.666   -29.845
  36     -82.983    56.106    26.877     3.952    10.666   -29.845
  37      18.905    -0.914   -17.991    20.318    -6.290    27.375
  38      26.885    -6.497   -20.388    -7.798    -5.852    36.039
  39      18.905    -0.914   -17.991    20.318    -6.290    27.375
  40      26.885    -6.497   -20.388    -7.798    -5.852    36.039
  41       2.738    -0.551    -2.186   -37.680   -20.727    14.762
  42       2.459    -0.038    -2.421    37.250    21.577    13.854
  43     -82.377    55.861    26.516    -6.215   -11.452   -29.225
  44     -82.377    55.861    26.516    -6.215   -11.452   -29.225
  45      28.683    -6.766   -21.917     8.551     5.739    35.529
  46      18.146    -0.459   -17.688   -19.286     5.930    27.832
  47      28.683    -6.766   -21.917     8.551     5.739    35.529
  48      18.146    -0.459   -17.688   -19.286     5.930    27.832
```

VASP's hyperfine couplings need a net moment, so for those the cell is run in r²SCAN with its spins parallel, as a strong field would leave them.

```
       N       E                     dE             d eps       ncg     rms          rms(c)
DAV:  22    -0.130414028237E+04    0.34116E-04   -0.18970E-05  8550   0.704E-02    0.186E-02
DAV:  23    -0.130414026484E+04    0.17528E-04   -0.38843E-05 10560   0.666E-02    0.110E-02
DAV:  24    -0.130414026580E+04   -0.95786E-06   -0.10931E-05  7470   0.371E-02
   1 F= -.13041403E+04 E0= -.13041403E+04  d E =-.148057E-91  mag=    10.0000
```

In r²SCAN, every nucleus was given a gyromagnetic ratio of 1 MHz/T, so a coupling in MHz, times half of the cell's moment of 10.000 μB, is a field in tesla.

```
Fermi contact (isotropic) hyperfine coupling parameter (MHz)
 -------------------------------------------------------------
  ion      A_pw      A_1PS     A_1AE     A_1c      A_tot
 -------------------------------------------------------------
   1      -0.001    -0.001     0.023    -0.001     0.023
   2      -0.001    -0.001     0.022    -0.001     0.022
   3      -0.001    -0.001     0.023    -0.001     0.023
   4      -0.001    -0.001     0.022    -0.001     0.022
   5       0.001     0.001     0.006    -0.001     0.006
   6       0.001     0.001     0.006    -0.001     0.006
   7      12.320    12.316    15.693   -20.837    15.698
   8      12.320    12.315    15.709   -20.836    15.714
   9      -0.044    -0.047     1.295    -0.033     1.298
  10      -0.001    -0.001     0.055    -0.001     0.055
  11      -0.000    -0.000     0.020    -0.000     0.021
  12      -0.000    -0.000     0.021    -0.000     0.021
  13      -0.000    -0.000     0.020    -0.000     0.021
  14      -0.000    -0.000     0.021    -0.000     0.021
  15      -0.044    -0.047     1.295    -0.033     1.298
  16      -0.001    -0.001     0.055    -0.001     0.055
  17      -0.003    -0.003     0.077    -0.002     0.077
  18      -0.003    -0.003     0.077    -0.002     0.077
  19      -0.047    -0.050     1.420    -0.035     1.422
  20      -0.047    -0.049     1.417    -0.035     1.420
  21      -0.001    -0.001     0.058    -0.001     0.058
  22      -0.044    -0.047     1.302    -0.033     1.305
  23      -0.037    -0.039     1.411    -0.026     1.413
  24      -0.037    -0.039     1.413    -0.026     1.415
  25      -0.037    -0.039     1.411    -0.026     1.413
  26      -0.037    -0.039     1.413    -0.026     1.415
  27      -0.047    -0.050     1.420    -0.035     1.422
  28      -0.047    -0.049     1.417    -0.035     1.420
  29      -0.001    -0.001     0.058    -0.001     0.058
  30      -0.044    -0.047     1.302    -0.033     1.305
  31      -0.003    -0.003     0.077    -0.002     0.077
  32      -0.003    -0.003     0.077    -0.002     0.077
  33      -0.000    -0.000     3.603     0.014     3.603
  34      -0.000    -0.000     3.519     0.014     3.519
  35       0.000     0.000     2.556     0.010     2.556
  36       0.000     0.000     2.556     0.010     2.556
  37       0.000    -0.000     8.377     0.033     8.377
  38       0.000     0.000     0.139     0.001     0.139
  39       0.000    -0.000     8.377     0.033     8.377
  40       0.000     0.000     0.139     0.001     0.139
  41      -0.000    -0.000     3.603     0.014     3.603
  42      -0.000    -0.000     3.519     0.014     3.519
  43       0.000    -0.000     2.500     0.010     2.500
  44       0.000    -0.000     2.500     0.010     2.500
  45       0.000     0.000     0.137     0.001     0.137
  46       0.000    -0.000     8.329     0.032     8.329
  47       0.000     0.000     0.137     0.001     0.137
  48       0.000    -0.000     8.329     0.032     8.329

Dipolar hyperfine coupling parameters (MHz)
 ---------------------------------------------------------------------
  ion      A_xx      A_yy      A_zz      A_xy      A_xz      A_yz
 ---------------------------------------------------------------------
   1      -0.011    -0.010     0.021    -0.001     0.001    -0.001
   2      -0.011    -0.010     0.021     0.001    -0.001    -0.001
   3      -0.011    -0.010     0.021    -0.001     0.001    -0.001
   4      -0.011    -0.010     0.021     0.001    -0.001    -0.001
   5      -0.006    -0.005     0.011    -0.000    -0.000     0.001
   6      -0.006    -0.005     0.011     0.000     0.000     0.001
   7       0.049    -0.037    -0.012    -0.022     0.010    -0.025
   8       0.049    -0.036    -0.013     0.023    -0.010    -0.027
   9      -0.506     0.068     0.438     0.317    -0.429    -1.026
  10      -0.001    -0.016     0.017    -0.005    -0.002     0.017
  11      -0.012    -0.010     0.022    -0.000    -0.000    -0.003
  12      -0.012    -0.010     0.022     0.000     0.000    -0.003
  13      -0.012    -0.010     0.022    -0.000    -0.000    -0.003
  14      -0.012    -0.010     0.022     0.000     0.000    -0.003
  15      -0.506     0.068     0.438     0.317    -0.429    -1.026
  16      -0.001    -0.016     0.017    -0.005    -0.002     0.017
  17       0.028     0.009    -0.036    -0.034    -0.024    -0.028
  18       0.028     0.009    -0.036    -0.034    -0.024    -0.028
  19      -0.454     0.190     0.264    -0.267    -0.348     0.848
  20      -0.457     0.208     0.249     0.277     0.352     0.849
  21      -0.001    -0.016     0.017     0.005     0.002     0.017
  22      -0.507     0.088     0.419    -0.315     0.420    -1.030
  23       1.062    -0.310    -0.752     0.782    -0.032    -0.044
  24       1.055    -0.305    -0.750    -0.785     0.034    -0.044
  25       1.062    -0.310    -0.752     0.782    -0.032    -0.044
  26       1.055    -0.305    -0.750    -0.785     0.034    -0.044
  27      -0.454     0.190     0.264    -0.267    -0.348     0.848
  28      -0.457     0.208     0.249     0.277     0.352     0.849
  29      -0.001    -0.016     0.017     0.005     0.002     0.017
  30      -0.507     0.088     0.419    -0.315     0.420    -1.030
  31       0.027     0.010    -0.037     0.034     0.024    -0.028
  32       0.027     0.010    -0.037     0.034     0.024    -0.028
  33      -0.007     0.007     0.000    -0.039    -0.004     0.019
  34      -0.007     0.006     0.001     0.038     0.004     0.019
  35      -0.006    -0.010     0.016    -0.006    -0.021     0.005
  36      -0.006    -0.010     0.016    -0.006    -0.021     0.005
  37       0.078     0.005    -0.083     0.009    -0.004    -0.004
  38      -0.006    -0.006     0.012     0.001    -0.000    -0.000
  39       0.078     0.005    -0.083     0.009    -0.004    -0.004
  40      -0.006    -0.006     0.012     0.001    -0.000    -0.000
  41      -0.007     0.007     0.000    -0.039    -0.004     0.019
  42      -0.007     0.006     0.001     0.038     0.004     0.019
  43      -0.005    -0.011     0.016     0.005     0.021     0.006
  44      -0.005    -0.011     0.016     0.005     0.021     0.006
  45      -0.006    -0.006     0.012    -0.001     0.000    -0.000
  46       0.079     0.005    -0.083    -0.009     0.004    -0.004
  47      -0.006    -0.006     0.012    -0.001     0.000    -0.000
  48       0.079     0.005    -0.083    -0.009     0.004    -0.004
```

VASP's hyperfine couplings need a net moment, so for those the cell is run in LAK with its spins parallel, as a strong field would leave them.

```
       N       E                     dE             d eps       ncg     rms          rms(c)
DAV:  22     0.125389368908E+04    0.12310E-03   -0.54440E-05 10680   0.696E-02    0.140E-02
DAV:  23     0.125389366837E+04   -0.20702E-04   -0.53753E-05 11655   0.448E-02    0.885E-03
DAV:  24     0.125389367633E+04    0.79565E-05   -0.65356E-06  7545   0.302E-02
   1 F= 0.12538937E+04 E0= 0.12538937E+04  d E =-.891002E-22  mag=    10.0000
```

In LAK, every nucleus was given a gyromagnetic ratio of 1 MHz/T, so a coupling in MHz, times half of the cell's moment of 10.000 μB, is a field in tesla.

```
Fermi contact (isotropic) hyperfine coupling parameter (MHz)
 -------------------------------------------------------------
  ion      A_pw      A_1PS     A_1AE     A_1c      A_tot
 -------------------------------------------------------------
   1      -0.001    -0.001     0.032    -0.001     0.032
   2      -0.001    -0.001     0.032    -0.001     0.032
   3      -0.001    -0.001     0.032    -0.001     0.032
   4      -0.001    -0.001     0.032    -0.001     0.032
   5       0.001     0.001     0.007    -0.001     0.007
   6       0.001     0.001     0.007    -0.001     0.007
   7      12.689    12.670    17.352   -21.349    17.371
   8      12.689    12.670    17.370   -21.348    17.389
   9      -0.051    -0.048     1.822    -0.030     1.819
  10      -0.001    -0.001     0.078    -0.000     0.078
  11      -0.000    -0.000     0.027    -0.000     0.027
  12      -0.000    -0.000     0.027    -0.000     0.027
  13      -0.000    -0.000     0.027    -0.000     0.027
  14      -0.000    -0.000     0.027    -0.000     0.027
  15      -0.051    -0.048     1.822    -0.030     1.819
  16      -0.001    -0.001     0.078    -0.000     0.078
  17      -0.003    -0.003     0.128    -0.002     0.128
  18      -0.003    -0.003     0.128    -0.002     0.128
  19      -0.054    -0.051     1.936    -0.032     1.933
  20      -0.054    -0.051     1.933    -0.032     1.930
  21      -0.001    -0.001     0.082    -0.000     0.082
  22      -0.051    -0.048     1.828    -0.030     1.825
  23      -0.043    -0.041     1.818    -0.024     1.816
  24      -0.043    -0.041     1.821    -0.024     1.818
  25      -0.043    -0.041     1.818    -0.024     1.816
  26      -0.043    -0.041     1.821    -0.024     1.818
  27      -0.054    -0.051     1.936    -0.032     1.933
  28      -0.054    -0.051     1.933    -0.032     1.930
  29      -0.001    -0.001     0.082    -0.000     0.082
  30      -0.051    -0.048     1.828    -0.030     1.825
  31      -0.003    -0.003     0.128    -0.002     0.128
  32      -0.003    -0.003     0.128    -0.002     0.128
  33      -0.000    -0.000     3.498     0.013     3.498
  34      -0.000    -0.000     3.427     0.013     3.427
  35      -0.000    -0.000     2.342     0.009     2.342
  36      -0.000    -0.000     2.342     0.009     2.342
  37      -0.000    -0.000     7.995     0.031     7.995
  38       0.000     0.000     0.118     0.000     0.118
  39      -0.000    -0.000     7.995     0.031     7.995
  40       0.000     0.000     0.118     0.000     0.118
  41      -0.000    -0.000     3.498     0.013     3.498
  42      -0.000    -0.000     3.427     0.013     3.427
  43      -0.000    -0.000     2.279     0.009     2.279
  44      -0.000    -0.000     2.279     0.009     2.279
  45       0.000     0.000     0.113     0.000     0.113
  46      -0.000    -0.000     7.951     0.031     7.951
  47       0.000     0.000     0.113     0.000     0.113
  48      -0.000    -0.000     7.951     0.031     7.951

Dipolar hyperfine coupling parameters (MHz)
 ---------------------------------------------------------------------
  ion      A_xx      A_yy      A_zz      A_xy      A_xz      A_yz
 ---------------------------------------------------------------------
   1      -0.011    -0.009     0.020    -0.002     0.001    -0.000
   2      -0.011    -0.009     0.020     0.002    -0.000    -0.000
   3      -0.011    -0.009     0.020    -0.002     0.001    -0.000
   4      -0.011    -0.009     0.020     0.002    -0.000    -0.000
   5      -0.007    -0.005     0.011    -0.000    -0.000     0.002
   6      -0.007    -0.005     0.011     0.000     0.000     0.001
   7       0.036    -0.025    -0.011    -0.014     0.005    -0.015
   8       0.036    -0.025    -0.012     0.015    -0.005    -0.016
   9      -0.524     0.073     0.451     0.336    -0.446    -1.056
  10      -0.001    -0.017     0.018    -0.006     0.000     0.017
  11      -0.012    -0.010     0.022     0.000    -0.001    -0.003
  12      -0.012    -0.010     0.022    -0.000     0.001    -0.003
  13      -0.012    -0.010     0.022     0.000    -0.001    -0.003
  14      -0.012    -0.010     0.022    -0.000     0.001    -0.003
  15      -0.524     0.073     0.451     0.336    -0.446    -1.056
  16      -0.001    -0.017     0.018    -0.006     0.000     0.017
  17       0.025     0.011    -0.036    -0.035    -0.022    -0.025
  18       0.025     0.011    -0.036    -0.035    -0.022    -0.025
  19      -0.480     0.218     0.262    -0.294    -0.358     0.897
  20      -0.482     0.236     0.245     0.305     0.361     0.897
  21       0.000    -0.018     0.018     0.006    -0.001     0.018
  22      -0.526     0.094     0.432    -0.335     0.437    -1.060
  23       1.096    -0.321    -0.775     0.808    -0.031    -0.041
  24       1.089    -0.316    -0.773    -0.811     0.032    -0.042
  25       1.096    -0.321    -0.775     0.808    -0.031    -0.041
  26       1.089    -0.316    -0.773    -0.811     0.032    -0.042
  27      -0.480     0.218     0.262    -0.294    -0.358     0.897
  28      -0.482     0.236     0.245     0.305     0.361     0.897
  29       0.000    -0.018     0.018     0.006    -0.001     0.018
  30      -0.526     0.094     0.432    -0.335     0.437    -1.060
  31       0.024     0.012    -0.036     0.035     0.022    -0.025
  32       0.024     0.012    -0.036     0.035     0.022    -0.025
  33      -0.007     0.007     0.000    -0.036    -0.004     0.018
  34      -0.007     0.006     0.000     0.036     0.004     0.018
  35      -0.005    -0.011     0.016    -0.005    -0.019     0.005
  36      -0.005    -0.011     0.016    -0.005    -0.019     0.005
  37       0.078     0.004    -0.082     0.008    -0.013    -0.008
  38      -0.006    -0.006     0.012     0.001    -0.000    -0.000
  39       0.078     0.004    -0.082     0.008    -0.013    -0.008
  40      -0.006    -0.006     0.012     0.001    -0.000    -0.000
  41      -0.007     0.007     0.000    -0.036    -0.004     0.018
  42      -0.007     0.006     0.000     0.036     0.004     0.018
  43      -0.004    -0.012     0.016     0.004     0.019     0.005
  44      -0.004    -0.012     0.016     0.004     0.019     0.005
  45      -0.006    -0.006     0.012    -0.001     0.000    -0.000
  46       0.078     0.004    -0.082    -0.007     0.014    -0.008
  47      -0.006    -0.006     0.012    -0.001     0.000    -0.000
  48       0.078     0.004    -0.082    -0.007     0.014    -0.008
```

At Br6, atom 19 of the table, the tensor's principal values are -62.26, -137.35 and 199.61 V/Å². As 1 V/Å² is 10²⁰ V/m², Vzz = 19.961×10²¹ V/m², and η = |-6.226 − (-13.735)|/19.961 = 0.38. Its coupling is C_Q = eQVzz/h = 0.02418 × (308.7) × (19.961) = 148.995 MHz. At Fe1 the Mössbauer line splits by (e|QVzz|/2)√(1 + η²/3) c/Eγ = (160×10⁻³¹ × 3.124×10²¹/2) × 1.074 × c/(14.41×10³) = 0.56 mm/s.

| Site | Atoms | Vzz (10²¹ V/m²) | η |
| --- | --- | --- | --- |
| Cl1 | 2 | +4.277 ± 0.063 | 0.79 ± 0.09 |
| Cl2 | 2 | +4.284 ± 0.068 | 0.79 ± 0.09 |
| Sc1 | 1 | -2.922 ± 0.026 | 0.46 ± 0.01 |
| Sc2 | 1 | -2.868 ± 0.028 | 0.45 ± 0.01 |
| Fe1 | 1 | +3.124 ± 0.257 | 0.68 ± 0.01 |
| Fe2 | 1 | +3.250 ± 0.271 | 0.68 ± 0.01 |
| Br1 | 2 | +16.831 ± 0.182 | 0.30 ± 0.06 |
| Br2 | 2 | +7.993 ± 0.624 | 0.62 ± 0.13 |
| Br3 | 2 | +8.873 ± 0.279 | 0.47 ± 0.09 |
| Br4 | 2 | +8.878 ± 0.281 | 0.48 ± 0.09 |
| Br5 | 2 | +6.827 ± 0.767 | 0.31 ± 0.13 |
| Br6 | 2 | +19.961 ± 0.124 | 0.38 ± 0.04 |
| Br7 | 2 | +19.950 ± 0.108 | 0.38 ± 0.04 |
| Br8 | 2 | +7.830 ± 0.659 | 0.63 ± 0.14 |
| Br9 | 2 | +16.930 ± 0.166 | 0.30 ± 0.05 |
| Br10 | 2 | +16.962 ± 0.235 | 0.15 ± 0.02 |
| Br11 | 2 | +17.015 ± 0.229 | 0.16 ± 0.02 |
| Br12 | 2 | +6.911 ± 0.775 | 0.33 ± 0.11 |
| Tl1 | 2 | +5.303 ± 0.222 | 0.45 ± 0.01 |
| Tl2 | 2 | +5.270 ± 0.221 | 0.46 ± <0.01 |
| Tl3 | 2 | -8.852 ± 0.416 | 0.80 ± 0.03 |
| Tl4 | 2 | -4.434 ± 0.129 | 0.55 ± 0.02 |
| Tl5 | 2 | -5.062 ± 0.047 | 0.40 ± 0.01 |
| Tl6 | 2 | -8.835 ± 0.415 | 0.79 ± 0.03 |
| Tl7 | 2 | -5.112 ± 0.044 | 0.43 ± <0.01 |
| Tl8 | 2 | -4.387 ± 0.117 | 0.53 ± 0.01 |

| Site | Nucleus | C_Q (MHz) | Lines with no applied or hyperfine field (MHz) |
| --- | --- | --- | --- |
| Cl1 | ³⁵Cl | -8.45 ± 0.12 | 4.64 |
| Cl2 | ³⁵Cl | -8.46 ± 0.13 | 4.65 |
| Sc1 | ⁴⁵Sc | +15.55 ± 0.14 | 1.74, 2.07, 3.26 |
| Sc2 | ⁴⁵Sc | +15.26 ± 0.15 | 1.69, 2.03, 3.20 |
| Br1 | ⁷⁹Br | +125.6 ± 1.4 | 63.8 |
| Br2 | ⁷⁹Br | +59.7 ± 4.7 | 31.7 |
| Br3 | ⁷⁹Br | +66.2 ± 2.1 | 34.3 |
| Br4 | ⁷⁹Br | +66.3 ± 2.1 | 34.4 |
| Br5 | ⁷⁹Br | +51.0 ± 5.7 | 25.9 |
| Br6 | ⁷⁹Br | +149.0 ± 0.9 | 76.2 |
| Br7 | ⁷⁹Br | +148.9 ± 0.8 | 76.2 |
| Br8 | ⁷⁹Br | +58.4 ± 4.9 | 31.1 |
| Br9 | ⁷⁹Br | +126.4 ± 1.2 | 64.1 |
| Br10 | ⁷⁹Br | +126.6 ± 1.8 | 63.5 |
| Br11 | ⁷⁹Br | +127.0 ± 1.7 | 63.8 |
| Br12 | ⁷⁹Br | +51.6 ± 5.8 | 26.3 |

| Site | Nucleus | Quadrupole splitting (mm/s) |
| --- | --- | --- |
| Fe1 | ⁵⁷Fe | 0.56 ± 0.05 |
| Fe2 | ⁵⁷Fe | 0.58 ± 0.05 |

A contact field is the valence coupling A_tot and the core's A_1c together. The table's values are r²SCAN's, but for its last column. At Fe1 the field is (15.698 + (-20.837)) × 5.000 = -25.70 T. A negative field opposes the cell's net magnetic moment. Moments are those inside a sphere round each atom.

| Site | Moment (μB) | Valence part (T) | Core part (T) | Contact field (T) | Largest dipolar part (T) | Contact field in LAK (T) |
| --- | --- | --- | --- | --- | --- | --- |
| Cl1 | +0.002 | +0.12 | -0.01 | +0.11 ± 0.05 | +0.11 | +0.16 |
| Cl2 | +0.002 | +0.11 | -0.01 | +0.11 ± 0.05 | +0.11 | +0.16 |
| Sc1 | +0.001 | +0.03 | -0.01 | +0.03 ± 0.01 | +0.06 | +0.03 |
| Sc2 | +0.001 | +0.03 | -0.01 | +0.03 ± 0.01 | +0.06 | +0.03 |
| Fe1 | +4.058 | +78.49 | -104.19 | -25.70 ± 5.80 | +0.29 | -19.89 |
| Fe2 | +4.058 | +78.57 | -104.18 | -25.61 ± 5.81 | +0.29 | -19.80 |
| Br1 | +0.095 | +6.49 | -0.17 | +6.33 ± 2.62 | +7.21 | +8.95 |
| Br2 | +0.002 | +0.28 | -0.01 | +0.27 ± 0.12 | +0.12 | +0.39 |
| Br3 | +0.001 | +0.11 | +0.00 | +0.11 ± 0.03 | +0.11 | +0.14 |
| Br4 | +0.001 | +0.11 | +0.00 | +0.11 ± 0.03 | +0.11 | +0.14 |
| Br5 | +0.006 | +0.39 | -0.01 | +0.38 ± 0.26 | -0.32 | +0.63 |
| Br6 | +0.102 | +7.11 | -0.18 | +6.94 ± 2.57 | +5.96 | +9.51 |
| Br7 | +0.101 | +7.10 | -0.18 | +6.93 ± 2.57 | +5.99 | +9.49 |
| Br8 | +0.002 | +0.29 | -0.01 | +0.29 ± 0.13 | +0.12 | +0.41 |
| Br9 | +0.095 | +6.53 | -0.17 | +6.36 ± 2.62 | +7.19 | +8.98 |
| Br10 | +0.081 | +7.07 | -0.13 | +6.94 ± 2.03 | +7.09 | +8.96 |
| Br11 | +0.081 | +7.08 | -0.13 | +6.95 ± 2.03 | +7.07 | +8.97 |
| Br12 | +0.006 | +0.39 | -0.01 | +0.38 ± 0.26 | -0.33 | +0.63 |
| Tl1 | +0.004 | +18.02 | +0.07 | +18.09 ± 0.53 | +0.23 | +17.56 |
| Tl2 | +0.004 | +17.60 | +0.07 | +17.67 ± 0.46 | +0.22 | +17.20 |
| Tl3 | +0.003 | +12.78 | +0.05 | +12.83 ± 1.07 | +0.15 | +11.76 |
| Tl4 | +0.009 | +41.89 | +0.17 | +42.05 ± 1.92 | -0.42 | +40.13 |
| Tl5 | +0.000 | +0.70 | +0.01 | +0.70 ± 0.11 | +0.06 | +0.59 |
| Tl6 | +0.002 | +12.50 | +0.05 | +12.55 ± 1.11 | +0.15 | +11.44 |
| Tl7 | +0.000 | +0.69 | +0.01 | +0.69 ± 0.12 | +0.06 | +0.57 |
| Tl8 | +0.009 | +41.65 | +0.16 | +41.81 ± 1.89 | -0.42 | +39.91 |

### TlBr, a competing phase

Within 0.02 Å its space group is Pm-3m, and its cell of 2 atoms has these vectors in Å, which fix x, y and z: a₁ = (3.9564, 0.0000, 0.0000); a₂ = (0.0000, 3.9564, 0.0000); a₃ = (0.0000, 0.0000, 3.9564). Each atom's number in VASP's tables for this cell (a supercell has its own), its site and its fractional coordinates are:

```
  1 Br1   0.50000 0.50000 0.50000
  2 Tl1   0.00000 0.00000 0.00000
```

| Site | Atoms in the cell | Neighbours (within 1.2 times either atom's nearest, as they are or scaled by covalent radii, with no atom but hydrogen between; a cation among anions lists only those) |
| --- | --- | --- |
| Br1 | 1 | 8 Tl at 3.43 Å; 6 Br at 3.96 Å |
| Tl1 | 1 | 8 Br at 3.43 Å |

The main run is in r²SCAN, on a 6×6×6 mesh of k-points. Its settings, its last cycles and its gradients are:

```
ENCUT = 600
LASPH = True
EDIFF = 4e-07
ISMEAR = 0
SIGMA = 0.03
METAGGA = R2SCAN
LEFG = True

       N       E                     dE             d eps       ncg     rms          rms(c)
DAV:   6    -0.682942472989E+02   -0.19022E-05   -0.33735E-07  1728   0.353E-03    0.158E-03
DAV:   7    -0.682942485060E+02   -0.12071E-05   -0.25412E-07  1584   0.293E-03    0.420E-04
DAV:   8    -0.682942486871E+02   -0.18106E-06   -0.47408E-09  1056   0.495E-04
   1 F= -.68294249E+02 E0= -.68294249E+02  d E =-.227486E-87

Electric field gradients (V/A^2)
---------------------------------------------------------------------
 ion       V_xx      V_yy      V_zz      V_xy      V_xz      V_yz
---------------------------------------------------------------------
   1      -0.000    -0.000     0.000     0.000     0.000    -0.000
   2      -0.000    -0.000     0.000     0.000    -0.000    -0.000
```

For an error bar it is repeated in LAK, on a 6×6×6 mesh of k-points. Its settings, its last cycles and its gradients are:

```
ENCUT = 600
LASPH = True
EDIFF = 4e-07
ISMEAR = 0
SIGMA = 0.03
METAGGA = LAK
LEFG = True

       N       E                     dE             d eps       ncg     rms          rms(c)
DAV:   6     0.711588132439E+02   -0.62429E-05   -0.63417E-06  1728   0.126E-02    0.391E-03
DAV:   7     0.711588141775E+02    0.93367E-06   -0.22544E-06  1600   0.114E-02    0.894E-04
DAV:   8     0.711588141719E+02   -0.56666E-08   -0.97359E-08  1280   0.280E-03
   1 F= 0.71158814E+02 E0= 0.71158814E+02  d E =-.479889E-13

Electric field gradients (V/A^2)
---------------------------------------------------------------------
 ion       V_xx      V_yy      V_zz      V_xy      V_xz      V_yz
---------------------------------------------------------------------
   1       0.000    -0.000     0.000     0.000    -0.000    -0.000
   2      -0.000    -0.000     0.000     0.000     0.000     0.000
```

Every gradient is under 0.005×10²¹ V/m², which is the numerical noise.

| Site | Atoms | Vzz (10²¹ V/m²) | η |
| --- | --- | --- | --- |
| Br1 | 1 | +0.000 ± <0.001 | none |
| Tl1 | 1 | +0.000 ± <0.001 | none |

### ScTl3Br6, a competing phase

Within 0.02 Å its space group is P42/m, and its cell of 20 atoms has these vectors in Å, which fix x, y and z: a₁ = (0.0000, 0.0000, 7.4887); a₂ = (9.1022, 0.0000, 0.0000); a₃ = (0.0000, 9.1022, 0.0000). Each atom's number in VASP's tables for this cell (a supercell has its own), its site and its fractional coordinates are:

```
  1 Sc1   0.00000 0.00000 0.50000
  2 Sc1   0.50000 0.50000 0.00000
  3 Br1   0.74826 0.43928 0.80254
  4 Br1   0.74826 0.56072 0.19746
  5 Br1   0.24826 0.80254 0.56072
  6 Br1   0.24826 0.19746 0.43928
  7 Br1   0.25174 0.56072 0.19746
  8 Br1   0.25174 0.43928 0.80254
  9 Br1   0.75174 0.19746 0.43928
 10 Br1   0.75174 0.80254 0.56072
 11 Br2   0.50000 0.78285 0.92960
 12 Br2   0.50000 0.21715 0.07040
 13 Br2   0.00000 0.92960 0.21715
 14 Br2   0.00000 0.07040 0.78285
 15 Tl1   0.00000 0.50000 0.50000
 16 Tl1   0.50000 0.50000 0.50000
 17 Tl2   0.00000 0.73440 0.91142
 18 Tl2   0.00000 0.26560 0.08858
 19 Tl2   0.50000 0.91142 0.26560
 20 Tl2   0.50000 0.08858 0.73440
```

| Site | Atoms in the cell | Neighbours (within 1.2 times either atom's nearest, as they are or scaled by covalent radii, with no atom but hydrogen between; a cation among anions lists only those) |
| --- | --- | --- |
| Sc1 | 2 | 6 Br at 2.64–2.65 Å |
| Br1 | 8 | 1 Sc at 2.64 Å; 5 Tl at 3.37–3.75 Å |
| Br2 | 4 | 1 Sc at 2.65 Å; 2 Tl at 3.27–3.30 Å; 2 Tl at 3.77 Å |
| Tl1 | 2 | 8 Br at 3.37–3.38 Å |
| Tl2 | 4 | 10 Br at 3.27–3.77 Å |

The main run is in r²SCAN, on a 3×3×3 mesh of k-points. Its settings, its last cycles and its gradients are:

```
ENCUT = 600
LASPH = True
EDIFF = 4e-06
ISMEAR = 0
SIGMA = 0.03
METAGGA = R2SCAN
LEFG = True

       N       E                     dE             d eps       ncg     rms          rms(c)
DAV:   6    -0.533307485753E+03   -0.70922E-04   -0.81636E-04  2296   0.166E-01    0.221E-02
DAV:   7    -0.533307495762E+03   -0.10009E-04   -0.78350E-05  1944   0.609E-02    0.608E-03
DAV:   8    -0.533307497723E+03   -0.19613E-05   -0.79056E-06  1128   0.241E-02
   1 F= -.53330750E+03 E0= -.53330750E+03  d E =-.440493E-62

Electric field gradients (V/A^2)
---------------------------------------------------------------------
 ion       V_xx      V_yy      V_zz      V_xy      V_xz      V_yz
---------------------------------------------------------------------
   1      -0.260    -1.470     1.730     3.393     0.000     0.000
   2      -1.470    -0.260     1.730    -3.393    -0.000    -0.000
   3     -72.370    55.963    16.407    17.455    -0.536   -53.981
   4     -72.370    55.963    16.407    17.455     0.536    53.981
   5      55.963   -72.370    16.407   -17.455   -53.981     0.536
   6      55.963   -72.370    16.407   -17.455    53.981    -0.536
   7     -72.370    55.963    16.407    17.455    -0.536   -53.981
   8     -72.370    55.963    16.407    17.455     0.536    53.981
   9      55.963   -72.370    16.407   -17.455   -53.981     0.536
  10      55.963   -72.370    16.407   -17.455    53.981    -0.536
  11     109.494   -57.312   -52.182   -37.631    -0.000     0.000
  12     109.494   -57.312   -52.182   -37.631     0.000     0.000
  13     -57.312   109.494   -52.182    37.631     0.000    -0.000
  14     -57.312   109.494   -52.182    37.631     0.000    -0.000
  15     -20.365    23.998    -3.632   -13.964    -0.000     0.000
  16      23.998   -20.365    -3.632    13.964     0.000    -0.000
  17     -57.630    10.573    47.057    -0.928     0.000     0.000
  18     -57.630    10.573    47.057    -0.928     0.000    -0.000
  19      10.573   -57.630    47.057     0.928    -0.000    -0.000
  20      10.573   -57.630    47.057     0.928    -0.000     0.000
```

For an error bar it is repeated in LAK, on a 3×3×3 mesh of k-points. Its settings, its last cycles and its gradients are:

```
ENCUT = 600
LASPH = True
EDIFF = 4e-06
ISMEAR = 0
SIGMA = 0.03
METAGGA = LAK
LEFG = True

       N       E                     dE             d eps       ncg     rms          rms(c)
DAV:   7     0.508510111626E+03   -0.60709E-04   -0.29646E-04  1984   0.776E-02    0.192E-02
DAV:   8     0.508510102229E+03   -0.93975E-05   -0.48394E-05  1696   0.406E-02    0.692E-03
DAV:   9     0.508510102542E+03    0.31305E-06   -0.82365E-06  1148   0.260E-02
   1 F= 0.50851010E+03 E0= 0.50851010E+03  d E =-.184321-102

Electric field gradients (V/A^2)
---------------------------------------------------------------------
 ion       V_xx      V_yy      V_zz      V_xy      V_xz      V_yz
---------------------------------------------------------------------
   1      -0.420    -1.396     1.816     3.593     0.000     0.000
   2      -1.396    -0.420     1.816    -3.593    -0.000    -0.000
   3     -67.854    51.086    16.768    19.150    -4.302   -56.673
   4     -67.854    51.086    16.768    19.150     4.302    56.673
   5      51.086   -67.854    16.768   -19.150   -56.673     4.302
   6      51.086   -67.854    16.768   -19.150    56.673    -4.302
   7     -67.854    51.086    16.768    19.150    -4.302   -56.673
   8     -67.854    51.086    16.768    19.150     4.302    56.673
   9      51.086   -67.854    16.768   -19.150   -56.673     4.302
  10      51.086   -67.854    16.768   -19.150    56.673    -4.302
  11     108.467   -62.216   -46.251   -34.541    -0.000     0.000
  12     108.467   -62.216   -46.251   -34.541     0.000     0.000
  13     -62.216   108.467   -46.251    34.541     0.000    -0.000
  14     -62.216   108.467   -46.251    34.541     0.000    -0.000
  15     -21.480    22.569    -1.089   -12.852    -0.000     0.000
  16      22.569   -21.480    -1.089    12.852     0.000    -0.000
  17     -55.211    10.783    44.429    -1.087    -0.000    -0.000
  18     -55.211    10.783    44.429    -1.087     0.000    -0.000
  19      10.783   -55.211    44.429     1.087    -0.000     0.000
  20      10.783   -55.211    44.429     1.087    -0.000     0.000
```

At Br2, atom 11 of the table, the tensor's principal values are -52.18, -65.41 and 117.59 V/Å². As 1 V/Å² is 10²⁰ V/m², Vzz = 11.759×10²¹ V/m², and η = |-5.218 − (-6.541)|/11.759 = 0.11. Its coupling is C_Q = eQVzz/h = 0.02418 × (308.7) × (11.759) = 87.773 MHz.

| Site | Atoms | Vzz (10²¹ V/m²) | η |
| --- | --- | --- | --- |
| Sc1 | 2 | -0.431 ± 0.022 | 0.20 ± <0.01 |
| Br1 | 8 | +9.496 ± 0.016 | 0.59 ± 0.09 |
| Br2 | 4 | +11.759 ± 0.240 | 0.11 ± 0.08 |
| Tl1 | 2 | +2.803 ± 0.198 | 0.74 ± 0.18 |
| Tl2 | 4 | -5.764 ± 0.241 | 0.63 ± 0.02 |

| Site | Nucleus | C_Q (MHz) | Lines with no applied or hyperfine field (MHz) |
| --- | --- | --- | --- |
| Sc1 | ⁴⁵Sc | +2.29 ± 0.12 | 0.19, 0.32, 0.49 |
| Br1 | ⁷⁹Br | +70.9 ± 0.1 | 37.4 |
| Br2 | ⁷⁹Br | +87.8 ± 1.8 | 44.0 |

### TlFeBr4, a competing phase

Within 0.02 Å its space group is Pnna, and its cell of 24 atoms has these vectors in Å, which fix x, y and z: a₁ = (7.7134, 0.0000, 0.0000); a₂ = (0.0000, 10.0756, 0.0000); a₃ = (0.0000, 0.0000, 10.1103). Each atom's number in VASP's tables for this cell (a supercell has its own), its site and its fractional coordinates are:

```
  1 Fe1   0.75000 0.00000 0.81795
  2 Fe1   0.25000 0.50000 0.31795
  3 Fe1   0.25000 0.00000 0.18205
  4 Fe1   0.75000 0.50000 0.68205
  5 Br1   0.48999 0.54806 0.18316
  6 Br1   0.01001 0.04806 0.31683
  7 Br1   0.01001 0.45194 0.18316
  8 Br1   0.48999 0.95194 0.31683
  9 Br2   0.66732 0.81893 0.94889
 10 Br2   0.66732 0.68107 0.55111
 11 Br2   0.83268 0.18107 0.94889
 12 Br2   0.83268 0.31893 0.55111
 13 Br2   0.33268 0.18107 0.05111
 14 Br2   0.33268 0.31893 0.44889
 15 Br2   0.16732 0.81893 0.05111
 16 Br2   0.16732 0.68107 0.44889
 17 Br1   0.98999 0.95194 0.68316
 18 Br1   0.98999 0.54806 0.81684
 19 Br1   0.51001 0.04806 0.68316
 20 Br1   0.51001 0.45194 0.81684
 21 Tl1   0.83206 0.75000 0.25000
 22 Tl1   0.66793 0.25000 0.25000
 23 Tl1   0.16793 0.25000 0.75000
 24 Tl1   0.33206 0.75000 0.75000
```

| Site | Atoms in the cell | Neighbours (within 1.2 times either atom's nearest, as they are or scaled by covalent radii, with no atom but hydrogen between; a cation among anions lists only those) |
| --- | --- | --- |
| Fe1 | 4 | 4 Br at 2.34–2.35 Å |
| Br1 | 8 | 1 Fe at 2.35 Å; 2 Tl at 3.37–3.40 Å |
| Br2 | 8 | 1 Fe at 2.34 Å; 2 Tl at 3.35–3.37 Å |
| Tl1 | 4 | 8 Br at 3.35–3.40 Å |

The main run is in r²SCAN+U, on a 3×3×3 mesh of k-points. Its settings, its last cycles and its gradients are:

```
ENCUT = 600
LASPH = True
EDIFF = 4.8e-06
ISMEAR = 0
SIGMA = 0.03
ISPIN = 2
LDAU = True
LDAUL = 2 -1 -1
LDAUU = 2.5 0.0 0.0
METAGGA = R2SCAN
LEFG = True
LHYPERFINE = True
NGYROMAG = 1 1 1

       N       E                     dE             d eps       ncg     rms          rms(c)
DAV:  24    -0.502764751724E+03   -0.87041E-05   -0.47782E-05  5984   0.149E-01    0.523E-02
DAV:  25    -0.502764741242E+03    0.10482E-04   -0.73822E-06  3760   0.763E-02    0.142E-02
DAV:  26    -0.502764744668E+03   -0.34257E-05   -0.60667E-06  3352   0.297E-02
   1 F= -.50276474E+03 E0= -.50276474E+03  d E =-.123707E-13  mag=    20.0000

Electric field gradients (V/A^2)
---------------------------------------------------------------------
 ion       V_xx      V_yy      V_zz      V_xy      V_xz      V_yz
---------------------------------------------------------------------
   1      -6.287     2.693     3.594    -8.549    -0.000    -0.000
   2      -6.287     2.693     3.594     8.549     0.000     0.000
   3      -6.287     2.693     3.594    -8.549     0.000    -0.000
   4      -6.287     2.693     3.594     8.549     0.000     0.000
   5      97.285   -64.312   -32.972    44.631  -132.800   -34.232
   6      97.285   -64.312   -32.972   -44.631  -132.800    34.232
   7      97.285   -64.312   -32.972    44.631   132.800    34.232
   8      97.285   -64.312   -32.972   -44.631   132.800   -34.232
   9     -77.084    57.447    19.638    80.160    -5.177  -127.202
  10     -77.084    57.447    19.638   -80.160     5.177  -127.202
  11     -77.084    57.447    19.638    80.160     5.177   127.202
  12     -77.084    57.447    19.638   -80.160    -5.177   127.202
  13     -77.084    57.447    19.638    80.160    -5.177  -127.202
  14     -77.084    57.447    19.638   -80.160     5.177  -127.202
  15     -77.084    57.447    19.638    80.160     5.177   127.202
  16     -77.084    57.447    19.638   -80.160    -5.177   127.202
  17      97.285   -64.312   -32.972   -44.631  -132.800    34.232
  18      97.285   -64.312   -32.972    44.631   132.800    34.232
  19      97.285   -64.312   -32.972   -44.631   132.800   -34.232
  20      97.285   -64.312   -32.972    44.631  -132.800   -34.232
  21     -15.557     3.175    12.382     0.000     0.000     2.078
  22     -15.557     3.175    12.382    -0.000    -0.000    -2.078
  23     -15.557     3.175    12.382    -0.000     0.000     2.078
  24     -15.557     3.175    12.382     0.000    -0.000    -2.078
```

For an error bar it is repeated in LAK+U, on a 3×3×3 mesh of k-points. Its settings, its last cycles and its gradients are:

```
ENCUT = 600
LASPH = True
EDIFF = 4.8e-06
ISMEAR = 0
SIGMA = 0.03
ISPIN = 2
LDAU = True
LDAUL = 2 -1 -1
LDAUU = 2.5 0.0 0.0
METAGGA = LAK
LEFG = True
LHYPERFINE = True
NGYROMAG = 1 1 1

       N       E                     dE             d eps       ncg     rms          rms(c)
DAV:  24     0.491631231629E+03    0.64665E-05   -0.31151E-06  3344   0.354E-02    0.714E-03
DAV:  25     0.491631245031E+03    0.13402E-04   -0.25670E-06  3224   0.249E-02    0.503E-03
DAV:  26     0.491631247965E+03    0.29342E-05   -0.17614E-06  3200   0.379E-02
   1 F= 0.49163125E+03 E0= 0.49163125E+03  d E =-.162555E-35  mag=    20.0000

Electric field gradients (V/A^2)
---------------------------------------------------------------------
 ion       V_xx      V_yy      V_zz      V_xy      V_xz      V_yz
---------------------------------------------------------------------
   1      -4.379     1.796     2.583    -5.864    -0.000    -0.000
   2      -4.379     1.796     2.583     5.864     0.000     0.000
   3      -4.379     1.796     2.583    -5.864     0.000    -0.000
   4      -4.379     1.796     2.583     5.864     0.000     0.000
   5      93.576   -66.685   -26.892    41.869  -127.894   -30.938
   6      93.576   -66.685   -26.892   -41.869  -127.894    30.938
   7      93.576   -66.685   -26.892    41.869   127.894    30.938
   8      93.576   -66.685   -26.892   -41.869   127.894   -30.938
   9     -74.699    59.706    14.993    75.352   -11.608  -120.073
  10     -74.699    59.706    14.993   -75.352    11.608  -120.073
  11     -74.699    59.706    14.993    75.352    11.608   120.073
  12     -74.699    59.706    14.993   -75.352   -11.608   120.073
  13     -74.699    59.706    14.993    75.352   -11.608  -120.073
  14     -74.699    59.706    14.993   -75.352    11.608  -120.073
  15     -74.699    59.706    14.993    75.352    11.608   120.073
  16     -74.699    59.706    14.993   -75.352   -11.608   120.073
  17      93.576   -66.685   -26.892   -41.869  -127.894    30.938
  18      93.576   -66.685   -26.892    41.869   127.894    30.938
  19      93.576   -66.685   -26.892   -41.869   127.894   -30.938
  20      93.576   -66.685   -26.892    41.869  -127.894   -30.938
  21     -13.731     2.624    11.106     0.000     0.000     1.774
  22     -13.731     2.624    11.106    -0.000    -0.000    -1.774
  23     -13.731     2.624    11.106    -0.000     0.000     1.774
  24     -13.731     2.624    11.106     0.000    -0.000    -1.774
```

In r²SCAN, every nucleus was given a gyromagnetic ratio of 1 MHz/T, so a coupling in MHz, times half of the cell's moment of 20.000 μB, is a field in tesla.

```
Fermi contact (isotropic) hyperfine coupling parameter (MHz)
 -------------------------------------------------------------
  ion      A_pw      A_1PS     A_1AE     A_1c      A_tot
 -------------------------------------------------------------
   1       6.062     6.059     8.238   -10.241     8.242
   2       6.062     6.059     8.238   -10.241     8.242
   3       6.062     6.059     8.238   -10.241     8.242
   4       6.062     6.059     8.238   -10.241     8.242
   5      -0.035    -0.036     0.798    -0.027     0.799
   6      -0.035    -0.036     0.798    -0.027     0.799
   7      -0.035    -0.036     0.798    -0.027     0.799
   8      -0.035    -0.036     0.798    -0.027     0.799
   9      -0.034    -0.036     0.730    -0.027     0.732
  10      -0.034    -0.036     0.730    -0.027     0.732
  11      -0.034    -0.036     0.730    -0.027     0.732
  12      -0.034    -0.036     0.730    -0.027     0.732
  13      -0.034    -0.036     0.730    -0.027     0.732
  14      -0.034    -0.036     0.730    -0.027     0.732
  15      -0.034    -0.036     0.730    -0.027     0.732
  16      -0.034    -0.036     0.730    -0.027     0.732
  17      -0.035    -0.036     0.798    -0.027     0.799
  18      -0.035    -0.036     0.798    -0.027     0.799
  19      -0.035    -0.036     0.798    -0.027     0.799
  20      -0.035    -0.036     0.798    -0.027     0.799
  21      -0.000    -0.000     8.609     0.033     8.609
  22      -0.000    -0.000     8.609     0.033     8.609
  23      -0.000    -0.000     8.609     0.033     8.609
  24      -0.000    -0.000     8.609     0.033     8.609

Dipolar hyperfine coupling parameters (MHz)
 ---------------------------------------------------------------------
  ion      A_xx      A_yy      A_zz      A_xy      A_xz      A_yz
 ---------------------------------------------------------------------
   1      -0.013     0.006     0.007    -0.009     0.000     0.000
   2      -0.013     0.006     0.007     0.009     0.000     0.000
   3      -0.013     0.006     0.007    -0.009     0.000     0.000
   4      -0.013     0.006     0.007     0.009     0.000     0.000
   5       0.062    -0.112     0.050     0.030    -0.186    -0.035
   6       0.062    -0.112     0.050    -0.030    -0.186     0.035
   7       0.062    -0.112     0.050     0.030     0.186     0.035
   8       0.062    -0.112     0.050    -0.030     0.186    -0.035
   9      -0.066     0.129    -0.063     0.077    -0.108    -0.142
  10      -0.066     0.129    -0.063    -0.077     0.108    -0.142
  11      -0.066     0.129    -0.063     0.077     0.108     0.142
  12      -0.066     0.129    -0.063    -0.077    -0.108     0.142
  13      -0.066     0.129    -0.063     0.077    -0.108    -0.142
  14      -0.066     0.129    -0.063    -0.077     0.108    -0.142
  15      -0.066     0.129    -0.063     0.077     0.108     0.142
  16      -0.066     0.129    -0.063    -0.077    -0.108     0.142
  17       0.062    -0.112     0.050    -0.030    -0.186     0.035
  18       0.062    -0.112     0.050     0.030     0.186     0.035
  19       0.062    -0.112     0.050    -0.030     0.186    -0.035
  20       0.062    -0.112     0.050     0.030    -0.186    -0.035
  21       0.020    -0.008    -0.012    -0.000     0.000    -0.032
  22       0.020    -0.008    -0.012     0.000     0.000     0.032
  23       0.020    -0.008    -0.012    -0.000     0.000    -0.032
  24       0.020    -0.008    -0.012     0.000     0.000     0.032
```

In LAK, every nucleus was given a gyromagnetic ratio of 1 MHz/T, so a coupling in MHz, times half of the cell's moment of 20.000 μB, is a field in tesla.

```
Fermi contact (isotropic) hyperfine coupling parameter (MHz)
 -------------------------------------------------------------
  ion      A_pw      A_1PS     A_1AE     A_1c      A_tot
 -------------------------------------------------------------
   1       6.261     6.250     9.366   -10.507     9.378
   2       6.261     6.250     9.366   -10.507     9.378
   3       6.261     6.250     9.366   -10.507     9.378
   4       6.261     6.250     9.366   -10.507     9.378
   5      -0.040    -0.037     1.204    -0.024     1.201
   6      -0.040    -0.037     1.204    -0.024     1.201
   7      -0.040    -0.037     1.204    -0.024     1.201
   8      -0.040    -0.037     1.204    -0.024     1.201
   9      -0.039    -0.036     1.103    -0.024     1.100
  10      -0.039    -0.036     1.103    -0.024     1.100
  11      -0.039    -0.036     1.103    -0.024     1.100
  12      -0.039    -0.036     1.103    -0.024     1.100
  13      -0.039    -0.036     1.103    -0.024     1.100
  14      -0.039    -0.036     1.103    -0.024     1.100
  15      -0.039    -0.036     1.103    -0.024     1.100
  16      -0.039    -0.036     1.103    -0.024     1.100
  17      -0.040    -0.037     1.204    -0.024     1.201
  18      -0.040    -0.037     1.204    -0.024     1.201
  19      -0.040    -0.037     1.204    -0.024     1.201
  20      -0.040    -0.037     1.204    -0.024     1.201
  21      -0.000    -0.000     7.998     0.031     7.998
  22      -0.000    -0.000     7.998     0.031     7.998
  23      -0.000    -0.000     7.998     0.031     7.998
  24      -0.000    -0.000     7.998     0.031     7.998

Dipolar hyperfine coupling parameters (MHz)
 ---------------------------------------------------------------------
  ion      A_xx      A_yy      A_zz      A_xy      A_xz      A_yz
 ---------------------------------------------------------------------
   1      -0.011     0.006     0.005    -0.006     0.000     0.000
   2      -0.011     0.006     0.005     0.006     0.000     0.000
   3      -0.011     0.006     0.005    -0.006     0.000     0.000
   4      -0.011     0.006     0.005     0.006     0.000     0.000
   5       0.091    -0.136     0.045     0.046    -0.222    -0.043
   6       0.091    -0.136     0.045    -0.046    -0.222     0.043
   7       0.091    -0.136     0.045     0.046     0.222     0.043
   8       0.091    -0.136     0.045    -0.046     0.222    -0.043
   9      -0.087     0.145    -0.058     0.102    -0.113    -0.183
  10      -0.087     0.145    -0.058    -0.102     0.113    -0.183
  11      -0.087     0.145    -0.058     0.102     0.113     0.183
  12      -0.087     0.145    -0.058    -0.102    -0.113     0.183
  13      -0.087     0.145    -0.058     0.102    -0.113    -0.183
  14      -0.087     0.145    -0.058    -0.102     0.113    -0.183
  15      -0.087     0.145    -0.058     0.102     0.113     0.183
  16      -0.087     0.145    -0.058    -0.102    -0.113     0.183
  17       0.091    -0.136     0.045    -0.046    -0.222     0.043
  18       0.091    -0.136     0.045     0.046     0.222     0.043
  19       0.091    -0.136     0.045    -0.046     0.222    -0.043
  20       0.091    -0.136     0.045     0.046    -0.222    -0.043
  21       0.018    -0.007    -0.011    -0.000     0.000    -0.030
  22       0.018    -0.007    -0.011     0.000     0.000     0.030
  23       0.018    -0.007    -0.011    -0.000     0.000    -0.030
  24       0.018    -0.007    -0.011     0.000     0.000     0.030
```

At Br1, atom 5 of the table, the tensor's principal values are -75.82, -116.47 and 192.29 V/Å². As 1 V/Å² is 10²⁰ V/m², Vzz = 19.229×10²¹ V/m², and η = |-7.582 − (-11.647)|/19.229 = 0.21. Its coupling is C_Q = eQVzz/h = 0.02418 × (308.7) × (19.229) = 143.529 MHz. At Fe1 the Mössbauer line splits by (e|QVzz|/2)√(1 + η²/3) c/Eγ = (160×10⁻³¹ × 1.145×10²¹/2) × 1.023 × c/(14.41×10³) = 0.19 mm/s.

| Site | Atoms | Vzz (10²¹ V/m²) | η |
| --- | --- | --- | --- |
| Fe1 | 4 | -1.145 ± 0.353 | 0.37 ± 0.02 |
| Br1 | 8 | +19.229 ± 0.688 | 0.21 ± 0.04 |
| Br2 | 8 | +18.344 ± 0.656 | 0.51 ± 0.08 |
| Tl1 | 4 | -1.556 ± 0.183 | 0.65 ± 0.02 |

| Site | Nucleus | C_Q (MHz) | Lines with no applied or hyperfine field (MHz) |
| --- | --- | --- | --- |
| Br1 | ⁷⁹Br | +143.5 ± 5.1 | 72.3 |
| Br2 | ⁷⁹Br | +136.9 ± 4.9 | 71.4 |

| Site | Nucleus | Quadrupole splitting (mm/s) |
| --- | --- | --- |
| Fe1 | ⁵⁷Fe | 0.19 ± 0.06 |

A contact field is the valence coupling A_tot and the core's A_1c together. The table's values are r²SCAN's, but for its last column. At Fe1 the field is (8.242 + (-10.241)) × 10.000 = -19.99 T. A negative field opposes the cell's net magnetic moment. Moments are those inside a sphere round each atom.

| Site | Moment (μB) | Valence part (T) | Core part (T) | Contact field (T) | Largest dipolar part (T) | Contact field in LAK (T) |
| --- | --- | --- | --- | --- | --- | --- |
| Fe1 | +3.942 | +82.42 | -102.41 | -19.99 ± 8.70 | -0.17 | -11.29 |
| Br1 | +0.133 | +7.99 | -0.27 | +7.72 ± 4.05 | +2.48 | +11.77 |
| Br2 | +0.131 | +7.32 | -0.27 | +7.05 ± 3.71 | +2.50 | +10.76 |
| Tl1 | +0.023 | +86.09 | +0.33 | +86.42 ± 6.13 | -0.42 | +80.29 |

### ScTl3Cl6, a competing phase

Within 0.02 Å its space group is P42/m, and its cell of 20 atoms has these vectors in Å, which fix x, y and z: a₁ = (0.0000, 0.0000, 7.1529); a₂ = (8.6990, 0.0000, 0.0000); a₃ = (0.0000, 8.6990, 0.0000). Each atom's number in VASP's tables for this cell (a supercell has its own), its site and its fractional coordinates are:

```
  1 Cl1   0.74504 0.43918 0.80613
  2 Cl1   0.74504 0.56082 0.19387
  3 Cl1   0.24504 0.80613 0.56082
  4 Cl1   0.24504 0.19387 0.43918
  5 Cl1   0.25496 0.56082 0.19387
  6 Cl1   0.25496 0.43918 0.80613
  7 Cl1   0.75496 0.19387 0.43918
  8 Cl1   0.75496 0.80613 0.56082
  9 Cl2   0.50000 0.77652 0.92680
 10 Cl2   0.50000 0.22348 0.07320
 11 Cl2   0.00000 0.92680 0.22348
 12 Cl2   0.00000 0.07320 0.77652
 13 Sc1   0.00000 0.00000 0.50000
 14 Sc1   0.50000 0.50000 0.00000
 15 Tl1   0.00000 0.50000 0.50000
 16 Tl1   0.50000 0.50000 0.50000
 17 Tl2   0.00000 0.73656 0.91377
 18 Tl2   0.00000 0.26344 0.08623
 19 Tl2   0.50000 0.91377 0.26344
 20 Tl2   0.50000 0.08623 0.73656
```

| Site | Atoms in the cell | Neighbours (within 1.2 times either atom's nearest, as they are or scaled by covalent radii, with no atom but hydrogen between; a cation among anions lists only those) |
| --- | --- | --- |
| Cl1 | 8 | 1 Sc at 2.49 Å; 5 Tl at 3.23–3.59 Å |
| Cl2 | 4 | 1 Sc at 2.49 Å; 2 Tl at 3.16 Å; 2 Tl at 3.60 Å |
| Sc1 | 2 | 6 Cl at 2.49 Å |
| Tl1 | 2 | 8 Cl at 3.23–3.27 Å |
| Tl2 | 4 | 10 Cl at 3.16–3.60 Å |

The main run is in r²SCAN, on a 3×3×3 mesh of k-points. Its settings, its last cycles and its gradients are:

```
ENCUT = 600
LASPH = True
EDIFF = 4e-06
ISMEAR = 0
SIGMA = 0.03
METAGGA = R2SCAN
LEFG = True

       N       E                     dE             d eps       ncg     rms          rms(c)
DAV:   5    -0.453229562398E+03   -0.13197E-03   -0.54329E-04  2464   0.160E-01    0.791E-02
DAV:   6    -0.453229582595E+03   -0.20198E-04   -0.66404E-05  2128   0.569E-02    0.149E-02
DAV:   7    -0.453229584586E+03   -0.19910E-05   -0.25337E-06  1024   0.161E-02
   1 F= -.45322958E+03 E0= -.45322958E+03  d E =-.269122E-13

Electric field gradients (V/A^2)
---------------------------------------------------------------------
 ion       V_xx      V_yy      V_zz      V_xy      V_xz      V_yz
---------------------------------------------------------------------
   1     -30.696    23.853     6.843     6.730     0.062   -21.388
   2     -30.696    23.853     6.843     6.730    -0.062    21.388
   3      23.853   -30.696     6.843    -6.730   -21.388    -0.062
   4      23.853   -30.696     6.843    -6.730    21.388     0.062
   5     -30.696    23.853     6.843     6.730     0.062   -21.388
   6     -30.696    23.853     6.843     6.730    -0.062    21.388
   7      23.853   -30.696     6.843    -6.730   -21.388    -0.062
   8      23.853   -30.696     6.843    -6.730    21.388     0.062
   9      46.070   -26.199   -19.871   -16.019     0.000    -0.000
  10      46.070   -26.199   -19.871   -16.019     0.000     0.000
  11     -26.199    46.070   -19.871    16.019     0.000    -0.000
  12     -26.199    46.070   -19.871    16.019    -0.000     0.000
  13       0.757    -3.299     2.542     2.797    -0.000    -0.000
  14      -3.299     0.757     2.542    -2.797     0.000     0.000
  15     -23.376    27.740    -4.363   -13.502     0.000    -0.000
  16      27.740   -23.376    -4.363    13.502    -0.000     0.000
  17     -41.830     3.687    38.143     1.528     0.000     0.000
  18     -41.830     3.687    38.143     1.528     0.000     0.000
  19       3.687   -41.830    38.143    -1.528    -0.000    -0.000
  20       3.687   -41.830    38.143    -1.528     0.000    -0.000
```

For an error bar it is repeated in LAK, on a 3×3×3 mesh of k-points. Its settings, its last cycles and its gradients are:

```
ENCUT = 600
LASPH = True
EDIFF = 4e-06
ISMEAR = 0
SIGMA = 0.03
METAGGA = LAK
LEFG = True

       N       E                     dE             d eps       ncg     rms          rms(c)
DAV:   7     0.298406606522E+03   -0.15136E-04   -0.10426E-04  1772   0.526E-02    0.270E-02
DAV:   8     0.298406599348E+03   -0.71743E-05   -0.88641E-06  1136   0.339E-02    0.823E-03
DAV:   9     0.298406598790E+03   -0.55792E-06   -0.81764E-06  1108   0.271E-02
   1 F= 0.29840660E+03 E0= 0.29840660E+03  d E =-.877686E-19

Electric field gradients (V/A^2)
---------------------------------------------------------------------
 ion       V_xx      V_yy      V_zz      V_xy      V_xz      V_yz
---------------------------------------------------------------------
   1     -28.065    21.055     7.011     7.424    -1.645   -22.360
   2     -28.065    21.055     7.011     7.424     1.645    22.360
   3      21.055   -28.065     7.011    -7.424   -22.360     1.645
   4      21.055   -28.065     7.011    -7.424    22.360    -1.645
   5     -28.065    21.055     7.011     7.424    -1.645   -22.360
   6     -28.065    21.055     7.011     7.424     1.645    22.360
   7      21.055   -28.065     7.011    -7.424   -22.360     1.645
   8      21.055   -28.065     7.011    -7.424    22.360    -1.645
   9      44.850   -27.537   -17.313   -14.444     0.000    -0.000
  10      44.850   -27.537   -17.313   -14.444     0.000     0.000
  11     -27.537    44.850   -17.313    14.444     0.000    -0.000
  12     -27.537    44.850   -17.313    14.444    -0.000    -0.000
  13       0.738    -3.329     2.591     2.929    -0.000    -0.000
  14      -3.329     0.738     2.591    -2.929     0.000     0.000
  15     -24.063    25.309    -1.246   -12.039    -0.000     0.000
  16      25.309   -24.063    -1.246    12.039    -0.000    -0.000
  17     -39.560     3.820    35.740     1.217    -0.000     0.000
  18     -39.560     3.820    35.740     1.217     0.000    -0.000
  19       3.820   -39.560    35.740    -1.217    -0.000    -0.000
  20       3.820   -39.560    35.740    -1.217     0.000    -0.000
```

At Cl2, atom 9 of the table, the tensor's principal values are -19.87, -29.59 and 49.46 V/Å². As 1 V/Å² is 10²⁰ V/m², Vzz = 4.946×10²¹ V/m², and η = |-1.987 − (-2.959)|/4.946 = 0.20. Its coupling is C_Q = eQVzz/h = 0.02418 × (-81.7) × (4.946) = -9.771 MHz.

| Site | Atoms | Vzz (10²¹ V/m²) | η |
| --- | --- | --- | --- |
| Cl1 | 8 | +3.881 ± 0.061 | 0.64 ± 0.10 |
| Cl2 | 4 | +4.946 ± 0.184 | 0.20 ± 0.08 |
| Sc1 | 2 | -0.473 ± 0.014 | 0.08 ± 0.01 |
| Tl1 | 2 | +3.109 ± 0.300 | 0.72 ± 0.19 |
| Tl2 | 4 | -4.188 ± 0.229 | 0.82 ± 0.02 |

| Site | Nucleus | C_Q (MHz) | Lines with no applied or hyperfine field (MHz) |
| --- | --- | --- | --- |
| Cl1 | ³⁵Cl | -7.67 ± 0.12 | 4.08 |
| Cl2 | ³⁵Cl | -9.77 ± 0.36 | 4.92 |
| Sc1 | ⁴⁵Sc | +2.51 ± 0.07 | 0.18, 0.36, 0.54 |

### Mössbauer parameters from our DFT code

A Mössbauer spectrum senses three things at a nucleus. The electrons' density there moves the centre of the lines, which is the isomer shift. An electric field gradient splits them through the nucleus's quadrupole moment, and a magnetic field splits them through its magnetic moment.

The VASP runs don't give the electrons' total density at a nucleus, so a second plane-wave program, our DFT code, was given the same cell and atomic positions for F2-121, F2-1 and TlFeBr4. It was set to use r²SCAN and HSE06, a cutoff of 500 eV, Gaussian smearing and no spin–orbit coupling, with the atoms held still. Its PAW datasets are its own defaults, not VASP's. It was given no Hubbard U, since a value found for VASP doesn't carry over to it, so for F2-121, F2-1 and TlFeBr4 the two programs also differ in that. Spins in F2-121, F2-1 and TlFeBr4 were collinear and started from the same moments as in VASP's runs for the field gradients.

Our DFT code returns values at every nucleus. Those at Fe, which this study treats as a Mössbauer element, are listed below, rounded and with the atoms numbered as in VASP's tables. The column 'density' is the electrons' density at the nucleus in e/Å³. The column 'spin' is the density of spin-up minus spin-down electrons there, inner shells included, in the same unit, and 'moment' is the atom's spin moment in μB. The last six columns are the Cartesian components of the electric field gradient in 10²¹ V/m².

```
F2-121, r²SCAN, 2×2×2 k-points, smearing of 0.03 eV
warnings on these values: gradients_without_spin_orbit, stability_check_not_made
atom site       density      spin  moment       xx       yy       zz       xy       xz       yz
   7 Fe1     100465.364   -2.4438   3.905    1.967   -1.255   -0.713   -1.385    0.032   -1.219
   8 Fe2     100465.425   -2.4800   3.871    2.208   -1.390   -0.818   -1.568   -0.116   -1.678

F2-121, HSE06, 2×1×1 k-points, smearing of 0.03 eV
warnings on these values: gradients_without_spin_orbit, stability_check_not_made
atom site       density      spin  moment       xx       yy       zz       xy       xz       yz
   7 Fe1     100460.307   -4.9372   4.046    2.217   -1.316   -0.901   -1.384   -0.063   -1.257
   8 Fe2     100460.345   -4.9789   4.012    2.436   -1.446   -0.990   -1.558   -0.207   -1.702
```

```
F2-1, r²SCAN, 2×2×2 k-points, smearing of 0.03 eV
warnings on these values: gradients_without_spin_orbit, stability_check_not_made
atom site       density      spin  moment       xx       yy       zz       xy       xz       yz
   7 Fe1     100465.381   -2.4282   3.908    2.283   -1.337   -0.946   -1.578    0.135   -1.136
   8 Fe2     100465.411    2.4184  -3.907    2.384   -1.359   -1.025    1.637   -0.116   -1.196

F2-1, HSE06, 2×1×1 k-points, smearing of 0.03 eV
warnings on these values: gradients_without_spin_orbit, stability_check_not_made
atom site       density      spin  moment       xx       yy       zz       xy       xz       yz
   7 Fe1     100460.323   -4.9255   4.049    2.580   -1.370   -1.210   -1.599    0.007   -1.193
   8 Fe2     100460.350    4.9150  -4.048    2.696   -1.400   -1.296    1.653    0.015   -1.253
```

```
TlFeBr4, r²SCAN, 3×2×2 k-points, smearing of 0.03 eV
warnings on these values: gradients_without_spin_orbit, stability_check_not_made
atom site       density      spin  moment       xx       yy       zz       xy       xz       yz
   1 Fe1     100470.939   -2.0339   3.768   -0.647    0.238    0.409   -0.866    0.000    0.000
   2 Fe1     100470.939   -2.0339   3.768   -0.647    0.238    0.409    0.866    0.000    0.000
   3 Fe1     100470.939   -2.0339   3.768   -0.647    0.238    0.409   -0.866    0.000    0.000
   4 Fe1     100470.939   -2.0339   3.768   -0.647    0.238    0.409    0.866    0.000    0.000

TlFeBr4, HSE06, 3×2×2 k-points, smearing of 0.03 eV
warnings on these values: gradients_without_spin_orbit, stability_check_not_made
atom site       density      spin  moment       xx       yy       zz       xy       xz       yz
   1 Fe1     100465.979   -4.5394   3.917   -0.699    0.308    0.391   -0.997    0.000    0.000
   2 Fe1     100465.979   -4.5394   3.917   -0.699    0.308    0.391    0.997    0.000    0.000
   3 Fe1     100465.979   -4.5394   3.917   -0.699    0.308    0.391   -0.997    0.000    0.000
   4 Fe1     100465.979   -4.5394   3.917   -0.699    0.308    0.391    0.997    0.000    0.000
```

The warning gradients_without_spin_orbit means that spin–orbit coupling, which was left out, can change the field gradients at and near heavy atoms. The warning stability_check_not_made means that the run didn't test whether a lower electronic state lies close to the one that it found.

Where a site has several atoms, its value is their mean. Where r²SCAN gives a and HSE06 gives b, the result is (a + b)/2 ± |a − b|/2. That ± shows how much the choice of functional matters, together with the k-mesh where the two runs' meshes differ. It leaves out any error that both runs share, such as from the structure or from the atoms' vibrations.

The isomer shift between two sites of one isotope is δ = α Δρ, where Δρ is the difference between the electrons' densities at their nuclei. The factor α depends on how the nucleus's size changes when it is excited, and can have either sign. These runs don't give α, so no shift is stated in mm/s, and whether a spectrometer would resolve two sites is left open. The ratios between one element's differences in density are still those between its differences in isomer shift. A measured line also moves with the atoms' vibrations (the second-order Doppler shift), which isn't included.

Nearly all of the density at a nucleus comes from the innermost shells, which bonding hardly changes, and its total depends on the functional. So a difference is only taken within one functional, from a calculated site that serves as the element's zero. The zero for Fe is Fe1 of TlFeBr4. There r²SCAN's total minus HSE06's is 100470.939 − 100465.979 = +4.960 e/Å³.

| Phase | Site | Atoms | r²SCAN | HSE06 | Density difference Δρ (e/Å³) |
| --- | --- | --- | --- | --- | --- |
| F2-121 | Fe1 | 1 | 100465.364 − 100470.939 = -5.575 | 100460.307 − 100465.979 = -5.672 | -5.62 ± 0.05 |
| F2-121 | Fe2 | 1 | 100465.425 − 100470.939 = -5.514 | 100460.345 − 100465.979 = -5.634 | -5.57 ± 0.06 |
| F2-1 | Fe1 | 1 | 100465.381 − 100470.939 = -5.558 | 100460.323 − 100465.979 = -5.656 | -5.61 ± 0.05 |
| F2-1 | Fe2 | 1 | 100465.411 − 100470.939 = -5.528 | 100460.350 − 100465.979 = -5.629 | -5.58 ± 0.05 |
| TlFeBr4 | Fe1 | 4 | 100470.939 − 100470.939 = +0.000 | 100465.979 − 100465.979 = +0.000 | 0 (by definition) |

Between F2-121 and a competing phase, the two sites of Fe in the table that an isomer shift would separate least are Fe2 of F2-121 and Fe1 of TlFeBr4. Their difference is 100465.425 − 100470.939 = -5.514 e/Å³ in r²SCAN and 100460.345 − 100465.979 = -5.634 e/Å³ in HSE06, or -5.57 ± 0.06 e/Å³. Between F2-1 and a competing phase, the two sites of Fe in the table that an isomer shift would separate least are Fe2 of F2-1 and Fe1 of TlFeBr4. Their difference is 100465.411 − 100470.939 = -5.528 e/Å³ in r²SCAN and 100460.350 − 100465.979 = -5.629 e/Å³ in HSE06, or -5.58 ± 0.05 e/Å³.

The field gradient sets the quadrupole splitting, and our DFT code's is a second program's value to set beside VASP's. Each atom's tensor above is diagonalised by itself, and the site's eigenvalues are named so that |Vzz| ≥ |Vyy| ≥ |Vxx|. The asymmetry is η = (Vxx − Vyy)/Vzz. The eigenvalues are in 10²¹ V/m².

| Phase | Site | Functional | Vxx | Vyy | Vzz | η |
| --- | --- | --- | --- | --- | --- | --- |
| F2-121 | Fe1 | r²SCAN | -0.049 | -2.502 | +2.550 | (-0.049 − (-2.502))/2.550 = 0.962 |
| F2-121 | Fe1 | HSE06 | -0.088 | -2.643 | +2.732 | (-0.088 − (-2.643))/2.732 = 0.935 |
| F2-121 | Fe2 | r²SCAN | +0.255 | +2.869 | -3.124 | (0.255 − 2.869)/(-3.124) = 0.837 |
| F2-121 | Fe2 | HSE06 | +0.224 | +3.023 | -3.248 | (0.224 − 3.023)/(-3.248) = 0.862 |
| F2-1 | Fe1 | r²SCAN | -0.369 | -2.580 | +2.949 | (-0.369 − (-2.580))/2.949 = 0.750 |
| F2-1 | Fe1 | HSE06 | -0.423 | -2.762 | +3.186 | (-0.423 − (-2.762))/3.186 = 0.734 |
| F2-1 | Fe2 | r²SCAN | -0.378 | -2.693 | +3.071 | (-0.378 − (-2.693))/3.071 = 0.754 |
| F2-1 | Fe2 | HSE06 | -0.432 | -2.885 | +3.317 | (-0.432 − (-2.885))/3.317 = 0.740 |
| TlFeBr4 | Fe1 | r²SCAN | +0.409 | +0.768 | -1.177 | (0.409 − 0.768)/(-1.177) = 0.305 |
| TlFeBr4 | Fe1 | HSE06 | +0.391 | +0.921 | -1.312 | (0.391 − 0.921)/(-1.312) = 0.404 |

Taken together, the runs give these gradients.

| Phase | Site | Atoms | Vzz (10²¹ V/m²) | η |
| --- | --- | --- | --- | --- |
| F2-121 | Fe1 | 1 | +2.64 ± 0.09 | 0.95 ± 0.01 |
| F2-121 | Fe2 | 1 | -3.19 ± 0.06 | 0.85 ± 0.01 |
| F2-1 | Fe1 | 1 | +3.07 ± 0.12 | 0.74 ± 0.01 |
| F2-1 | Fe2 | 1 | +3.19 ± 0.12 | 0.75 ± 0.01 |
| TlFeBr4 | Fe1 | 4 | -1.24 ± 0.07 | 0.35 ± 0.05 |

A spin density s at the nucleus makes the Fermi contact field B = (2/3) μ₀ μB s, which splits the lines magnetically while the spins are ordered. With SciPy's physical constants, 1 e/Å³ gives (2/3) × 1.25664×10⁻⁶ T m/A × 9.27401×10⁻²⁴ A m² × 10³⁰ m⁻³ = 7.769 T. Where a site's atoms have moments of at least 0.5 μB in every run, s is multiplied by the sign of the atom's moment, so that a negative field opposes that moment.

| Phase | Site | Atoms | Cell's starting spins | r²SCAN | HSE06 | Contact field (T) |
| --- | --- | --- | --- | --- | --- | --- |
| F2-121 | Fe1 | 1 | parallel | 7.769 × (-2.4438) = -18.99 | 7.769 × (-4.9372) = -38.36 | -28.7 ± 9.7 |
| F2-121 | Fe2 | 1 | parallel | 7.769 × (-2.4800) = -19.27 | 7.769 × (-4.9789) = -38.68 | -29.0 ± 9.7 |
| F2-1 | Fe1 | 1 | opposed | 7.769 × (-2.4282) = -18.86 | 7.769 × (-4.9255) = -38.27 | -28.6 ± 9.7 |
| F2-1 | Fe2 | 1 | opposed | 7.769 × (-2.4184) = -18.79 | 7.769 × (-4.9150) = -38.18 | -28.5 ± 9.7 |
| TlFeBr4 | Fe1 | 4 | parallel | 7.769 × (-2.0339) = -15.80 | 7.769 × (-4.5394) = -35.27 | -25.5 ± 9.7 |

This is only the contact part of the hyperfine field. A measured splitting also holds the orbital and dipolar parts, which aren't included here. For F2-1 our DFT code started from opposed spins, whereas VASP's hyperfine runs started from parallel ones, so the two programs' fields can differ in what an atom's neighbours add.

### Pictures

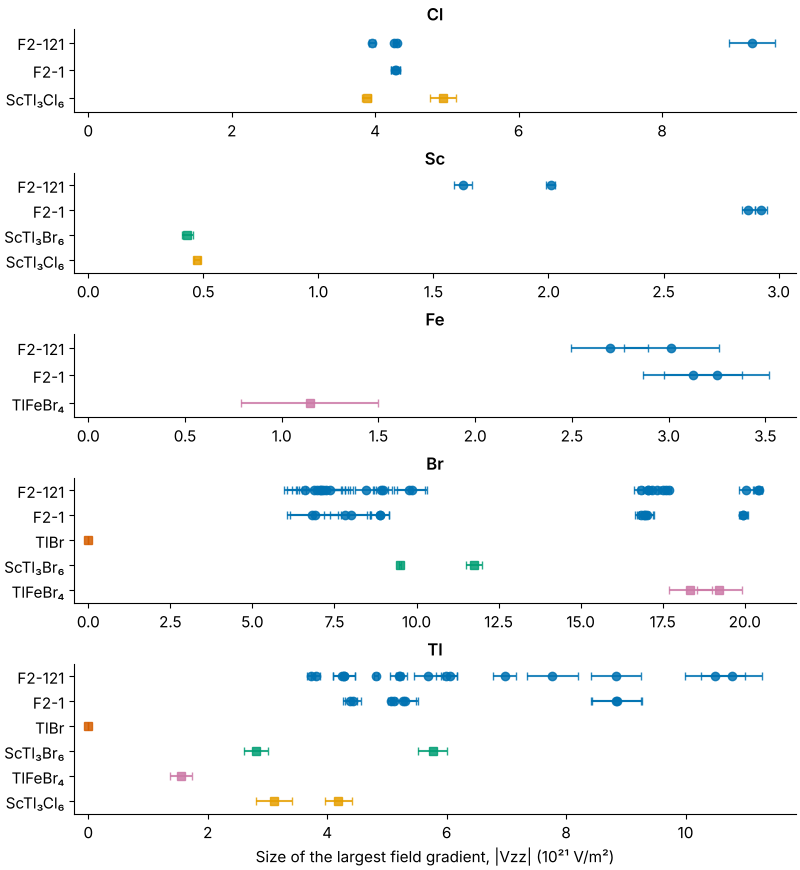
The size of the largest principal field gradient, |Vzz|, at each site of ScTl8FeBr12Cl2 (F2), as circles, and of its competing phases, as squares, in VASP's r²SCAN+U. A bar is the change to LAK. Each element has its own scale.

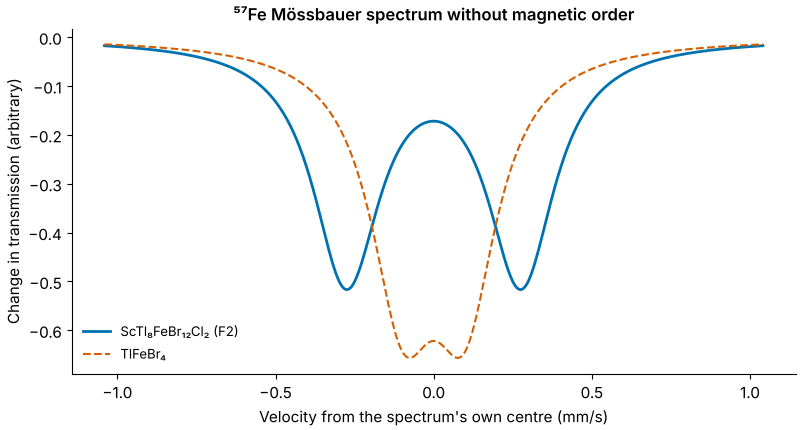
The ⁵⁷Fe Mössbauer spectrum of a powder with no static magnetic field, from VASP's gradients in r²SCAN+U. Lines are drawn 0.25 mm/s wide. Isomer shifts aren't drawn, so every site is centred on zero.

Each is the whole time from the start to the converged result. Like runs can differ several times over from one machine to another.

```
Our DFT code, r²SCAN, densities at the nuclei, ScTl8FeBr12Cl2 (F2-121), 48 atoms, 500 eV, 2×2×2 k-points: 5.0 min on 16 virtual CPU cores (Intel(R) Xeon(R) Processor @ 2.50GHz)
Our DFT code, HSE06, densities at the nuclei, ScTl8FeBr12Cl2 (F2-121), 48 atoms, 500 eV, 2×1×1 k-points: 11.4 min on 16 virtual CPU cores (Intel(R) Xeon(R) Processor @ 2.70GHz)
Our DFT code, r²SCAN, densities at the nuclei, ScTl8FeBr12Cl2 (F2-1), 48 atoms, 500 eV, 2×2×2 k-points: 3.7 min on 16 virtual CPU cores (Intel(R) Xeon(R) Processor @ 2.50GHz)
Our DFT code, HSE06, densities at the nuclei, ScTl8FeBr12Cl2 (F2-1), 48 atoms, 500 eV, 2×1×1 k-points: 6.9 min on 16 virtual CPU cores (Intel(R) Xeon(R) Processor @ 2.30GHz)
Our DFT code, r²SCAN, densities at the nuclei, TlFeBr4, 24 atoms, 500 eV, 3×2×2 k-points: 0.50 min on 16 virtual CPU cores (Intel(R) Xeon(R) Processor)
Our DFT code, HSE06, densities at the nuclei, TlFeBr4, 24 atoms, 500 eV, 3×2×2 k-points: 16.6 min on 16 virtual CPU cores (Intel(R) Xeon(R) Processor @ 2.50GHz)
```

Further known sources of error: the PAW files or their frozen cores.

## Valence photoemission of ScTl8FeBr12Cl2, polymorph F2

An X-ray ejects a valence electron from close to a nucleus, where its orbital is much as in the free atom. So the spectrum is the density of filled states, with each element's s, p, d and f parts weighted by that atomic shell's cross-section: I(E) = Σ (σ/s) × D(E), with s the share that is explained below. The weights fall at different rates as the photons harden, so two photon energies tell the orbitals apart.

The states are from r²SCAN+U, at a cutoff of 500 eV, on the structure that r²SCAN+rVV10 relaxed, and are repeated in LAK, a meta-GGA of another design, for an error bar. Their energies are Kohn–Sham levels, which put localised bands at too small a binding energy. Spin–orbit splitting, satellites, lifetimes and the angle of emission are left out. Spectra are broadened to 0.6 eV at half height.

A cross-section is for a whole electron, while D(E) counts only the part of each state that lies inside the atoms' spheres. So each cross-section is divided by the share of the free atom's orbital that lies inside the same sphere. That is rough where the share is small, as for a cation's empty outer shells.

Nothing bound by more than 34 eV is shown.

Orderings of polymorph F2: F2-121, P1, 48 atoms, standing for orderings with 51% of the polymorph's weight at 300 K; F2-1, P-1, 48 atoms, standing for orderings with 39% of the polymorph's weight at 300 K. Within 0.1 Å F2-1 has the symmetry P21/c, so small splittings between sites which that makes alike may be left over from the relaxation.

Spins in F2-121 are parallel (ferromagnetic), as relaxed, which need not be the lowest order; in F2-1 are collinear and opposed, the lowest order that the magnetic study's r²SCAN+U in our DFT code found in this cell, with its own U and structure, though all that were tried are within 1 meV a cell; in TlFeBr4 are parallel (ferromagnetic), as relaxed, which need not be the lowest order. Other methods can rank the orders differently. The atoms of F2-1 stay where they were relaxed with parallel spins, and ± leaves out relaxing them again. U − J is 2.5 eV on Fe (set by HSE06's moment in polymorph F1), in r²SCAN and LAK alike. The orbitals' filling isn't controlled, so a shell that can be filled in several ways need not be in the lowest, or in the same one in every run.

For reference, TlBr, ScTl3Br6, TlFeBr4 and ScTl3Cl6 are relaxed in r²SCAN+rVV10 with no U and put through the same calculation. They made up the lowest mixture of competing phases at 0 K in the learned potential of the structure search. DFT may favour another mixture, so a sample that split could hold other phases, with other spectra.

The cross-sections are calculated for free atoms in their ground configurations, in the Hartree–Fock–Slater model, without relativity. For each electron of a shell l they are σ = (4π²αω/3)[l R(l − 1)² + (l + 1) R(l + 1)²]/(2l + 1), with R the radial dipole integral to the continuum. Each orbital is given the cross-section of the element's outermost shell of that kind. Where the filled s or p shell beneath is in the valence too, states within 6 eV of that deep band's peak are given the deep shell's cross-section instead. A d or f part with no such shell in the valence is mostly the neighbours' tails, and gets no weight.

| Shell | Level in the free atom (eV) | Barns per electron at 1.5 keV | Barns per electron at 6 keV | Radius set for the sphere (Å) | Share inside it |
| --- | --- | --- | --- | --- | --- |
| Cl 3s | -24.7 | 1230 | 44.4 | 1.1 | 0.851 |
| Cl 3p | -12.3 | 378 | 3.89 | 1.1 | 0.719 |
| Sc 4s | -5.9 | 209 | 8.92 | 1.45 | 0.264 |
| Sc 4p | -3.3 | 49.7 | 0.668 | 1.45 | 0.0837 |
| Sc 3p | -39.2 | 1440 | 19 | 1.45 | 0.995 |
| Sc 3d | -7.2 | 56.9 | 0.169 | 1.45 | 0.907 |
| Fe 4s | -7.4 | 330 | 16.4 | 1.32 | 0.387 |
| Fe 4p | -3.6 | 87.4 | 1.55 | 1.32 | 0.124 |
| Fe 3d | -13.1 | 379 | 1.48 | 1.32 | 0.974 |
| Br 4s | -23.4 | 1240 | 75.1 | 1.2 | 0.854 |
| Br 4p | -11.2 | 868 | 23.5 | 1.2 | 0.684 |
| Tl 6s | -10.0 | 470 | 36.6 | 1.45 | 0.576 |
| Tl 6p | -4.6 | 237 | 17.1 | 1.45 | 0.273 |
| Tl 5d | -24.0 | 3410 | 132 | 1.45 | 0.985 |

### ScTl8FeBr12Cl2, polymorph F2, ordering F2-121

In r²SCAN+U, on a 3×3×2 mesh, the highest filled level is at 0.2896 eV. The settings and the last cycles are below, and then, as a sample of VASP's projections, those of the highest filled band of spin up at the first k-point. The atoms are 4 Cl, 2 Sc, 2 Fe, 24 Br, 16 Tl, in that order.

```
ENCUT = 500
ISMEAR = 0
SIGMA = 0.03
ISPIN = 2
LDAU = True
LDAUL = -1 -1 2 -1 -1
LDAUU = 0.0 0.0 2.5 0.0 0.0
METAGGA = R2SCAN
LORBIT = 1
RWIGS = 1.1 1.45 1.32 1.2 1.45

       N       E                     dE             d eps       ncg     rms          rms(c)
DAV:  19    -0.130385560148E+04   -0.19539E-03   -0.27782E-04 13656   0.908E-02    0.496E-02
DAV:  20    -0.130385562422E+04   -0.22745E-04   -0.10212E-04  9696   0.143E-01
   1 F= -.13038556E+04 E0= -.13038556E+04  d E =-.128120E-76  mag=    10.0000

band   250 # energy    0.22850548 # occ.  1.00000000
ion      s     py     pz     px    dxy    dyz    dz2    dxz  x2-y2  fy3x2   fxyz   fyz2    fz3   fxz2   fzx2    fx3    tot
    1  0.000  0.002  0.001  0.000  0.000  0.000  0.000  0.000  0.000  0.000  0.000  0.000  0.000  0.000  0.000  0.000  0.003
    2  0.000  0.004  0.000  0.000  0.000  0.000  0.000  0.000  0.000  0.000  0.000  0.000  0.000  0.000  0.000  0.000  0.004
    3  0.000  0.001  0.000  0.000  0.000  0.000  0.000  0.000  0.000  0.000  0.000  0.000  0.000  0.000  0.000  0.000  0.001
    4  0.000  0.003  0.002  0.000  0.000  0.000  0.000  0.000  0.000  0.000  0.000  0.000  0.000  0.000  0.000  0.000  0.005
    5  0.000  0.000  0.000  0.000  0.000  0.000  0.000  0.000  0.000  0.000  0.000  0.000  0.000  0.000  0.000  0.000  0.001
    6  0.000  0.000  0.000  0.000  0.000  0.000  0.000  0.000  0.000  0.000  0.000  0.000  0.000  0.000  0.000  0.000  0.001
    7  0.000  0.000  0.000  0.000  0.000  0.000  0.000  0.000  0.000  0.000  0.000  0.000  0.000  0.000  0.000  0.000  0.001
    8  0.000  0.000  0.000  0.000  0.000  0.000  0.000  0.000  0.000  0.000  0.000  0.000  0.000  0.000  0.000  0.000  0.001
    9  0.000  0.014  0.003  0.001  0.000  0.000  0.000  0.000  0.000  0.000  0.000  0.000  0.000  0.000  0.000  0.000  0.018
   10  0.000  0.012  0.012  0.001  0.000  0.000  0.000  0.000  0.000  0.000  0.000  0.000  0.000  0.000  0.000  0.000  0.026
   11  0.000  0.005  0.006  0.000  0.000  0.000  0.000  0.000  0.000  0.000  0.000  0.000  0.000  0.000  0.000  0.000  0.011
   12  0.000  0.001  0.000  0.001  0.000  0.000  0.000  0.000  0.000  0.000  0.000  0.000  0.000  0.000  0.000  0.000  0.001
   13  0.000  0.002  0.000  0.002  0.000  0.000  0.000  0.000  0.000  0.000  0.000  0.000  0.000  0.000  0.000  0.000  0.003
   14  0.000  0.017  0.003  0.001  0.000  0.000  0.000  0.000  0.000  0.000  0.000  0.000  0.000  0.000  0.000  0.000  0.020
   15  0.000  0.018  0.002  0.001  0.000  0.000  0.000  0.000  0.000  0.000  0.000  0.000  0.000  0.000  0.000  0.000  0.020
   16  0.000  0.008  0.000  0.001  0.000  0.000  0.000  0.000  0.000  0.000  0.000  0.000  0.000  0.000  0.000  0.000  0.009
   17  0.000  0.003  0.000  0.000  0.000  0.000  0.000  0.000  0.000  0.000  0.000  0.000  0.000  0.000  0.000  0.000  0.003
   18  0.000  0.002  0.000  0.000  0.000  0.000  0.000  0.000  0.000  0.000  0.000  0.000  0.000  0.000  0.000  0.000  0.003
   19  0.000  0.004  0.032  0.000  0.000  0.000  0.000  0.000  0.000  0.000  0.000  0.000  0.000  0.000  0.000  0.000  0.036
   20  0.000  0.013  0.029  0.004  0.000  0.000  0.000  0.000  0.000  0.000  0.000  0.000  0.000  0.000  0.000  0.000  0.046
   21  0.000  0.013  0.011  0.000  0.000  0.000  0.000  0.000  0.000  0.000  0.000  0.000  0.000  0.000  0.000  0.000  0.024
   22  0.000  0.003  0.000  0.000  0.000  0.000  0.000  0.000  0.000  0.000  0.000  0.000  0.000  0.000  0.000  0.000  0.003
   23  0.000  0.002  0.000  0.001  0.000  0.000  0.000  0.000  0.000  0.000  0.000  0.000  0.000  0.000  0.000  0.000  0.003
   24  0.000  0.017  0.000  0.000  0.000  0.000  0.000  0.000  0.000  0.000  0.000  0.000  0.000  0.000  0.000  0.000  0.017
   25  0.000  0.009  0.001  0.001  0.000  0.000  0.000  0.000  0.000  0.000  0.000  0.000  0.000  0.000  0.000  0.000  0.010
   26  0.000  0.018  0.001  0.000  0.000  0.000  0.000  0.000  0.000  0.000  0.000  0.000  0.000  0.000  0.000  0.000  0.020
   27  0.000  0.025  0.001  0.000  0.000  0.000  0.000  0.000  0.000  0.000  0.000  0.000  0.000  0.000  0.000  0.000  0.026
   28  0.000  0.022  0.012  0.001  0.000  0.000  0.000  0.000  0.000  0.000  0.000  0.000  0.000  0.000  0.000  0.000  0.035
   29  0.000  0.000  0.000  0.002  0.000  0.000  0.000  0.000  0.000  0.000  0.000  0.000  0.000  0.000  0.000  0.000  0.002
   30  0.000  0.004  0.000  0.001  0.000  0.000  0.000  0.000  0.000  0.000  0.000  0.000  0.000  0.000  0.000  0.000  0.005
   31  0.000  0.019  0.068  0.004  0.000  0.000  0.000  0.000  0.000  0.000  0.000  0.000  0.000  0.000  0.000  0.000  0.092
   32  0.000  0.002  0.012  0.002  0.000  0.000  0.000  0.000  0.000  0.000  0.000  0.000  0.000  0.000  0.000  0.000  0.016
   33  0.002  0.000  0.000  0.000  0.000  0.000  0.000  0.000  0.000  0.000  0.000  0.000  0.000  0.000  0.000  0.000  0.002
   34  0.000  0.000  0.000  0.000  0.000  0.000  0.000  0.000  0.000  0.000  0.000  0.000  0.000  0.000  0.000  0.000  0.000
   35  0.001  0.000  0.000  0.000  0.000  0.000  0.000  0.000  0.000  0.000  0.000  0.000  0.000  0.000  0.000  0.000  0.001
   36  0.001  0.000  0.000  0.000  0.000  0.000  0.000  0.000  0.000  0.000  0.000  0.000  0.000  0.000  0.000  0.000  0.002
   37  0.023  0.000  0.001  0.000  0.000  0.000  0.000  0.000  0.000  0.000  0.000  0.000  0.000  0.000  0.000  0.000  0.024
   38  0.014  0.000  0.001  0.000  0.000  0.000  0.000  0.000  0.000  0.000  0.000  0.000  0.000  0.000  0.000  0.000  0.015
   39  0.022  0.000  0.001  0.000  0.000  0.000  0.000  0.000  0.000  0.000  0.000  0.000  0.000  0.000  0.000  0.000  0.023
   40  0.026  0.000  0.001  0.000  0.000  0.000  0.000  0.000  0.000  0.000  0.000  0.000  0.000  0.000  0.000  0.000  0.028
   41  0.002  0.000  0.000  0.000  0.000  0.000  0.000  0.000  0.000  0.000  0.000  0.000  0.000  0.000  0.000  0.000  0.002
   42  0.009  0.000  0.000  0.000  0.000  0.000  0.000  0.000  0.000  0.000  0.000  0.000  0.000  0.000  0.000  0.000  0.009
   43  0.002  0.000  0.000  0.000  0.000  0.000  0.000  0.000  0.000  0.000  0.000  0.000  0.000  0.000  0.000  0.000  0.002
   44  0.000  0.000  0.000  0.000  0.000  0.000  0.000  0.000  0.000  0.000  0.000  0.000  0.000  0.000  0.000  0.000  0.000
   45  0.007  0.000  0.000  0.000  0.000  0.000  0.000  0.000  0.000  0.000  0.000  0.000  0.000  0.000  0.000  0.000  0.007
   46  0.049  0.000  0.002  0.000  0.000  0.000  0.000  0.000  0.000  0.000  0.000  0.000  0.000  0.000  0.000  0.000  0.052
   47  0.036  0.000  0.001  0.000  0.000  0.000  0.000  0.000  0.000  0.000  0.000  0.000  0.000  0.000  0.000  0.000  0.038
   48  0.012  0.000  0.000  0.000  0.000  0.000  0.000  0.000  0.000  0.000  0.000  0.000  0.000  0.000  0.000  0.000  0.012
tot    0.207  0.243  0.204  0.024  0.001  0.001  0.001  0.001  0.001  0.000  0.000  0.000  0.000  0.000  0.000  0.000  0.685
```

In LAK+U, on a 3×3×2 mesh, the highest filled level is at 0.3742 eV. The settings and the last cycles are below, and then, as a sample of VASP's projections, those of the highest filled band of spin up at the first k-point. The atoms are 4 Cl, 2 Sc, 2 Fe, 24 Br, 16 Tl, in that order.

```
ENCUT = 500
ISMEAR = 0
SIGMA = 0.03
ISPIN = 2
LDAU = True
LDAUL = -1 -1 2 -1 -1
LDAUU = 0.0 0.0 2.5 0.0 0.0
METAGGA = LAK
LORBIT = 1
RWIGS = 1.1 1.45 1.32 1.2 1.45

       N       E                     dE             d eps       ncg     rms          rms(c)
DAV:  18     0.125426955966E+04    0.57187E-04   -0.42166E-04 15352   0.924E-02    0.133E-01
DAV:  19     0.125426951214E+04   -0.47514E-04   -0.40801E-04 13008   0.264E-01
   1 F= 0.12542695E+04 E0= 0.12542695E+04  d E =-.217579-119  mag=    10.0000

band   250 # energy    0.30006652 # occ.  1.00000000
ion      s     py     pz     px    dxy    dyz    dz2    dxz  x2-y2  fy3x2   fxyz   fyz2    fz3   fxz2   fzx2    fx3    tot
    1  0.000  0.002  0.001  0.000  0.000  0.000  0.000  0.000  0.000  0.000  0.000  0.000  0.000  0.000  0.000  0.000  0.003
    2  0.000  0.004  0.000  0.000  0.000  0.000  0.000  0.000  0.000  0.000  0.000  0.000  0.000  0.000  0.000  0.000  0.004
    3  0.000  0.001  0.000  0.000  0.000  0.000  0.000  0.000  0.000  0.000  0.000  0.000  0.000  0.000  0.000  0.000  0.001
    4  0.000  0.003  0.001  0.000  0.000  0.000  0.000  0.000  0.000  0.000  0.000  0.000  0.000  0.000  0.000  0.000  0.005
    5  0.000  0.000  0.000  0.000  0.000  0.000  0.000  0.000  0.000  0.000  0.000  0.000  0.000  0.000  0.000  0.000  0.001
    6  0.000  0.000  0.000  0.000  0.000  0.000  0.000  0.000  0.000  0.000  0.000  0.000  0.000  0.000  0.000  0.000  0.001
    7  0.000  0.000  0.000  0.000  0.000  0.000  0.000  0.000  0.000  0.000  0.000  0.000  0.000  0.000  0.000  0.000  0.001
    8  0.000  0.000  0.000  0.000  0.000  0.000  0.000  0.000  0.000  0.000  0.000  0.000  0.000  0.000  0.000  0.000  0.001
    9  0.000  0.013  0.003  0.001  0.000  0.000  0.000  0.000  0.000  0.000  0.000  0.000  0.000  0.000  0.000  0.000  0.017
   10  0.000  0.012  0.012  0.001  0.000  0.000  0.000  0.000  0.000  0.000  0.000  0.000  0.000  0.000  0.000  0.000  0.026
   11  0.000  0.005  0.006  0.000  0.000  0.000  0.000  0.000  0.000  0.000  0.000  0.000  0.000  0.000  0.000  0.000  0.011
   12  0.000  0.001  0.000  0.001  0.000  0.000  0.000  0.000  0.000  0.000  0.000  0.000  0.000  0.000  0.000  0.000  0.001
   13  0.000  0.001  0.000  0.002  0.000  0.000  0.000  0.000  0.000  0.000  0.000  0.000  0.000  0.000  0.000  0.000  0.003
   14  0.000  0.016  0.003  0.001  0.000  0.000  0.000  0.000  0.000  0.000  0.000  0.000  0.000  0.000  0.000  0.000  0.020
   15  0.000  0.017  0.002  0.001  0.000  0.000  0.000  0.000  0.000  0.000  0.000  0.000  0.000  0.000  0.000  0.000  0.020
   16  0.000  0.007  0.000  0.001  0.000  0.000  0.000  0.000  0.000  0.000  0.000  0.000  0.000  0.000  0.000  0.000  0.008
   17  0.000  0.002  0.000  0.000  0.000  0.000  0.000  0.000  0.000  0.000  0.000  0.000  0.000  0.000  0.000  0.000  0.003
   18  0.000  0.002  0.000  0.000  0.000  0.000  0.000  0.000  0.000  0.000  0.000  0.000  0.000  0.000  0.000  0.000  0.003
   19  0.000  0.004  0.033  0.000  0.000  0.000  0.000  0.000  0.000  0.000  0.000  0.000  0.000  0.000  0.000  0.000  0.037
   20  0.000  0.014  0.029  0.004  0.000  0.000  0.000  0.000  0.000  0.000  0.000  0.000  0.000  0.000  0.000  0.000  0.047
   21  0.000  0.013  0.011  0.000  0.000  0.000  0.000  0.000  0.000  0.000  0.000  0.000  0.000  0.000  0.000  0.000  0.025
   22  0.000  0.003  0.000  0.000  0.000  0.000  0.000  0.000  0.000  0.000  0.000  0.000  0.000  0.000  0.000  0.000  0.003
   23  0.000  0.002  0.000  0.001  0.000  0.000  0.000  0.000  0.000  0.000  0.000  0.000  0.000  0.000  0.000  0.000  0.003
   24  0.000  0.016  0.000  0.000  0.000  0.000  0.000  0.000  0.000  0.000  0.000  0.000  0.000  0.000  0.000  0.000  0.016
   25  0.000  0.008  0.001  0.001  0.000  0.000  0.000  0.000  0.000  0.000  0.000  0.000  0.000  0.000  0.000  0.000  0.009
   26  0.000  0.017  0.001  0.000  0.000  0.000  0.000  0.000  0.000  0.000  0.000  0.000  0.000  0.000  0.000  0.000  0.019
   27  0.000  0.025  0.001  0.000  0.000  0.000  0.000  0.000  0.000  0.000  0.000  0.000  0.000  0.000  0.000  0.000  0.026
   28  0.000  0.021  0.012  0.001  0.000  0.000  0.000  0.000  0.000  0.000  0.000  0.000  0.000  0.000  0.000  0.000  0.034
   29  0.000  0.000  0.000  0.002  0.000  0.000  0.000  0.000  0.000  0.000  0.000  0.000  0.000  0.000  0.000  0.000  0.002
   30  0.000  0.003  0.000  0.001  0.000  0.000  0.000  0.000  0.000  0.000  0.000  0.000  0.000  0.000  0.000  0.000  0.005
   31  0.000  0.021  0.071  0.005  0.000  0.000  0.000  0.000  0.000  0.000  0.000  0.000  0.000  0.000  0.000  0.000  0.097
   32  0.000  0.002  0.012  0.002  0.000  0.000  0.000  0.000  0.000  0.000  0.000  0.000  0.000  0.000  0.000  0.000  0.016
   33  0.002  0.000  0.000  0.000  0.000  0.000  0.000  0.000  0.000  0.000  0.000  0.000  0.000  0.000  0.000  0.000  0.002
   34  0.000  0.000  0.000  0.000  0.000  0.000  0.000  0.000  0.000  0.000  0.000  0.000  0.000  0.000  0.000  0.000  0.000
   35  0.001  0.000  0.000  0.000  0.000  0.000  0.000  0.000  0.000  0.000  0.000  0.000  0.000  0.000  0.000  0.000  0.001
   36  0.002  0.000  0.000  0.000  0.000  0.000  0.000  0.000  0.000  0.000  0.000  0.000  0.000  0.000  0.000  0.000  0.002
   37  0.022  0.000  0.001  0.000  0.000  0.000  0.000  0.000  0.000  0.000  0.000  0.000  0.000  0.000  0.000  0.000  0.023
   38  0.013  0.000  0.001  0.000  0.000  0.000  0.000  0.000  0.000  0.000  0.000  0.000  0.000  0.000  0.000  0.000  0.014
   39  0.022  0.000  0.001  0.000  0.000  0.000  0.000  0.000  0.000  0.000  0.000  0.000  0.000  0.000  0.000  0.000  0.023
   40  0.026  0.000  0.001  0.000  0.000  0.000  0.000  0.000  0.000  0.000  0.000  0.000  0.000  0.000  0.000  0.000  0.027
   41  0.002  0.000  0.000  0.000  0.000  0.000  0.000  0.000  0.000  0.000  0.000  0.000  0.000  0.000  0.000  0.000  0.002
   42  0.009  0.000  0.000  0.000  0.000  0.000  0.000  0.000  0.000  0.000  0.000  0.000  0.000  0.000  0.000  0.000  0.010
   43  0.002  0.000  0.000  0.000  0.000  0.000  0.000  0.000  0.000  0.000  0.000  0.000  0.000  0.000  0.000  0.000  0.002
   44  0.000  0.000  0.000  0.000  0.000  0.000  0.000  0.000  0.000  0.000  0.000  0.000  0.000  0.000  0.000  0.000  0.000
   45  0.006  0.000  0.000  0.000  0.000  0.000  0.000  0.000  0.000  0.000  0.000  0.000  0.000  0.000  0.000  0.000  0.007
   46  0.049  0.000  0.002  0.000  0.000  0.000  0.000  0.000  0.000  0.000  0.000  0.000  0.000  0.000  0.000  0.000  0.052
   47  0.036  0.000  0.001  0.000  0.000  0.000  0.000  0.000  0.000  0.000  0.000  0.000  0.000  0.000  0.000  0.000  0.038
   48  0.011  0.000  0.000  0.000  0.000  0.000  0.000  0.000  0.000  0.000  0.000  0.000  0.000  0.000  0.000  0.000  0.011
tot    0.204  0.238  0.206  0.026  0.001  0.001  0.001  0.001  0.001  0.000  0.000  0.000  0.000  0.000  0.000  0.000  0.681
```

The filled states of r²SCAN+U, per eV and atom, summed from VASP's projections with a Gaussian of standard deviation 0.15 eV, and the two spectra in barns per eV and atom, are below. Rows with next to no filled states are left out.

| Binding energy (eV) | Cl s | Cl p | Sc s | Sc p | Sc d | Fe s | Fe p | Fe d | Br s | Br p | Tl s | Tl p | Tl d | At 1.5 keV | At 6 keV |
| --- | --- | --- | --- | --- | --- | --- | --- | --- | --- | --- | --- | --- | --- | --- | --- |
| -0.4 | 0.000 | 0.000 | 0.000 | 0.000 | 0.000 | 0.000 | 0.000 | 0.000 | 0.000 | 0.001 | 0.000 | 0.000 | 0.000 | 24.9 | 0.911 |
| -0.2 | 0.000 | 0.001 | 0.000 | 0.000 | 0.000 | 0.000 | 0.000 | 0.000 | 0.000 | 0.021 | 0.008 | 0.000 | 0.000 | 100 | 3.64 |
| 0.0 | 0.000 | 0.004 | 0.000 | 0.000 | 0.001 | 0.000 | 0.000 | 0.002 | 0.000 | 0.139 | 0.050 | 0.002 | 0.001 | 252 | 9.06 |
| 0.2 | 0.000 | 0.011 | 0.000 | 0.000 | 0.002 | 0.000 | 0.000 | 0.004 | 0.001 | 0.301 | 0.102 | 0.004 | 0.002 | 433 | 15.3 |
| 0.4 | 0.000 | 0.015 | 0.000 | 0.000 | 0.002 | 0.000 | 0.000 | 0.007 | 0.001 | 0.373 | 0.105 | 0.005 | 0.002 | 588 | 19.9 |
| 0.6 | 0.000 | 0.020 | 0.000 | 0.000 | 0.003 | 0.000 | 0.001 | 0.010 | 0.001 | 0.475 | 0.088 | 0.007 | 0.003 | 730 | 23.4 |
| 0.8 | 0.000 | 0.034 | 0.000 | 0.001 | 0.003 | 0.000 | 0.001 | 0.012 | 0.001 | 0.634 | 0.065 | 0.009 | 0.005 | 870 | 26.5 |
| 1.0 | 0.000 | 0.055 | 0.000 | 0.001 | 0.003 | 0.000 | 0.001 | 0.012 | 0.001 | 0.713 | 0.049 | 0.010 | 0.006 | 963 | 28.4 |
| 1.2 | 0.000 | 0.074 | 0.000 | 0.002 | 0.004 | 0.000 | 0.002 | 0.010 | 0.001 | 0.713 | 0.043 | 0.012 | 0.007 | 973 | 28.3 |
| 1.4 | 0.000 | 0.086 | 0.000 | 0.003 | 0.006 | 0.000 | 0.002 | 0.009 | 0.001 | 0.639 | 0.045 | 0.013 | 0.006 | 900 | 26.2 |
| 1.6 | 0.000 | 0.091 | 0.000 | 0.002 | 0.007 | 0.000 | 0.002 | 0.009 | 0.001 | 0.503 | 0.045 | 0.013 | 0.006 | 783 | 22.9 |
| 1.8 | 0.000 | 0.097 | 0.000 | 0.003 | 0.009 | 0.000 | 0.002 | 0.009 | 0.002 | 0.413 | 0.041 | 0.013 | 0.005 | 681 | 20 |
| 2.0 | 0.000 | 0.102 | 0.000 | 0.004 | 0.014 | 0.000 | 0.002 | 0.011 | 0.002 | 0.384 | 0.042 | 0.013 | 0.005 | 617 | 18.1 |
| 2.2 | 0.000 | 0.093 | 0.001 | 0.004 | 0.023 | 0.000 | 0.003 | 0.015 | 0.002 | 0.353 | 0.041 | 0.012 | 0.004 | 576 | 16.8 |
| 2.4 | 0.000 | 0.083 | 0.001 | 0.004 | 0.027 | 0.000 | 0.003 | 0.027 | 0.002 | 0.336 | 0.032 | 0.011 | 0.003 | 551 | 15.8 |
| 2.6 | 0.000 | 0.090 | 0.001 | 0.005 | 0.023 | 0.000 | 0.005 | 0.035 | 0.002 | 0.334 | 0.025 | 0.011 | 0.003 | 540 | 15.2 |
| 2.8 | 0.000 | 0.113 | 0.001 | 0.007 | 0.018 | 0.000 | 0.008 | 0.026 | 0.003 | 0.339 | 0.021 | 0.013 | 0.003 | 517 | 14.4 |
| 3.0 | 0.001 | 0.118 | 0.002 | 0.006 | 0.013 | 0.000 | 0.011 | 0.015 | 0.003 | 0.281 | 0.018 | 0.012 | 0.003 | 447 | 12.4 |
| 3.2 | 0.001 | 0.089 | 0.004 | 0.002 | 0.007 | 0.000 | 0.010 | 0.007 | 0.003 | 0.189 | 0.016 | 0.008 | 0.002 | 333 | 9.4 |
| 3.4 | 0.001 | 0.059 | 0.010 | 0.001 | 0.003 | 0.000 | 0.004 | 0.002 | 0.003 | 0.099 | 0.016 | 0.004 | 0.001 | 216 | 6.45 |
| 3.6 | 0.001 | 0.028 | 0.006 | 0.000 | 0.001 | 0.001 | 0.001 | 0.000 | 0.002 | 0.039 | 0.015 | 0.001 | 0.000 | 140 | 5 |
| 3.8 | 0.000 | 0.012 | 0.002 | 0.000 | 0.000 | 0.006 | 0.000 | 0.001 | 0.004 | 0.034 | 0.045 | 0.001 | 0.000 | 134 | 6.22 |
| 4.0 | 0.001 | 0.013 | 0.001 | 0.000 | 0.001 | 0.008 | 0.000 | 0.001 | 0.006 | 0.050 | 0.097 | 0.001 | 0.000 | 190 | 10.1 |
| 4.2 | 0.001 | 0.019 | 0.001 | 0.000 | 0.001 | 0.007 | 0.001 | 0.003 | 0.006 | 0.075 | 0.185 | 0.001 | 0.001 | 281 | 15.5 |
| 4.4 | 0.001 | 0.027 | 0.001 | 0.001 | 0.002 | 0.007 | 0.001 | 0.005 | 0.008 | 0.109 | 0.283 | 0.001 | 0.001 | 356 | 19.9 |
| 4.6 | 0.001 | 0.028 | 0.001 | 0.001 | 0.002 | 0.008 | 0.001 | 0.005 | 0.007 | 0.112 | 0.279 | 0.001 | 0.002 | 362 | 20.2 |
| 4.8 | 0.001 | 0.020 | 0.001 | 0.000 | 0.001 | 0.008 | 0.001 | 0.004 | 0.005 | 0.087 | 0.199 | 0.001 | 0.001 | 292 | 16.2 |
| 5.0 | 0.000 | 0.011 | 0.000 | 0.000 | 0.001 | 0.005 | 0.000 | 0.003 | 0.002 | 0.052 | 0.120 | 0.000 | 0.001 | 186 | 10.3 |
| 5.2 | 0.000 | 0.003 | 0.000 | 0.000 | 0.000 | 0.001 | 0.000 | 0.001 | 0.001 | 0.017 | 0.040 | 0.000 | 0.000 | 89.3 | 4.92 |
| 5.4 | 0.000 | 0.000 | 0.000 | 0.000 | 0.000 | 0.000 | 0.000 | 0.000 | 0.000 | 0.002 | 0.004 | 0.000 | 0.000 | 29.5 | 1.63 |
| 6.2 | 0.000 | 0.000 | 0.000 | 0.000 | 0.000 | 0.000 | 0.000 | 0.010 | 0.000 | 0.000 | 0.000 | 0.000 | 0.000 | 30 | 0.228 |
| 6.4 | 0.000 | 0.000 | 0.000 | 0.000 | 0.000 | 0.000 | 0.000 | 0.147 | 0.001 | 0.005 | 0.000 | 0.000 | 0.000 | 81.7 | 0.61 |
| 6.6 | 0.000 | 0.002 | 0.000 | 0.000 | 0.000 | 0.000 | 0.000 | 0.448 | 0.002 | 0.013 | 0.001 | 0.000 | 0.000 | 123 | 0.906 |
| 6.8 | 0.000 | 0.002 | 0.000 | 0.000 | 0.000 | 0.000 | 0.000 | 0.279 | 0.001 | 0.007 | 0.001 | 0.000 | 0.000 | 103 | 0.748 |
| 7.0 | 0.000 | 0.000 | 0.000 | 0.000 | 0.000 | 0.000 | 0.000 | 0.035 | 0.000 | 0.001 | 0.000 | 0.000 | 0.000 | 47.7 | 0.343 |
| 7.2 | 0.000 | 0.000 | 0.000 | 0.000 | 0.000 | 0.000 | 0.000 | 0.001 | 0.000 | 0.000 | 0.000 | 0.000 | 0.000 | 12.2 | 0.0874 |
| 9.4 | 0.000 | 0.000 | 0.000 | 0.000 | 0.000 | 0.000 | 0.000 | 0.000 | 0.000 | 0.000 | 0.000 | 0.000 | 0.024 | 1800 | 69.8 |
| 9.6 | 0.000 | 0.000 | 0.000 | 0.000 | 0.000 | 0.000 | 0.000 | 0.000 | 0.002 | 0.000 | 0.000 | 0.000 | 0.743 | 6690 | 259 |
| 9.8 | 0.001 | 0.000 | 0.000 | 0.000 | 0.000 | 0.000 | 0.000 | 0.000 | 0.008 | 0.002 | 0.000 | 0.000 | 4.925 | 13900 | 541 |
| 10.0 | 0.001 | 0.000 | 0.000 | 0.000 | 0.000 | 0.000 | 0.000 | 0.000 | 0.009 | 0.003 | 0.000 | 0.000 | 7.403 | 16400 | 634 |
| 10.2 | 0.000 | 0.000 | 0.000 | 0.000 | 0.000 | 0.000 | 0.000 | 0.000 | 0.002 | 0.001 | 0.000 | 0.000 | 2.551 | 10800 | 418 |
| 10.4 | 0.000 | 0.000 | 0.000 | 0.000 | 0.000 | 0.000 | 0.000 | 0.000 | 0.000 | 0.000 | 0.000 | 0.000 | 0.196 | 4000 | 155 |
| 10.6 | 0.000 | 0.000 | 0.000 | 0.000 | 0.000 | 0.000 | 0.000 | 0.000 | 0.000 | 0.000 | 0.000 | 0.000 | 0.003 | 833 | 32.3 |
| 13.0 | 0.000 | 0.000 | 0.000 | 0.000 | 0.000 | 0.000 | 0.000 | 0.000 | 0.006 | 0.000 | 0.000 | 0.000 | 0.000 | 70.8 | 4.23 |
| 13.2 | 0.000 | 0.000 | 0.000 | 0.000 | 0.000 | 0.000 | 0.000 | 0.000 | 0.103 | 0.000 | 0.000 | 0.000 | 0.001 | 199 | 11.9 |
| 13.4 | 0.000 | 0.000 | 0.000 | 0.000 | 0.000 | 0.000 | 0.000 | 0.000 | 0.315 | 0.000 | 0.001 | 0.000 | 0.004 | 340 | 20.3 |
| 13.6 | 0.000 | 0.000 | 0.000 | 0.000 | 0.000 | 0.000 | 0.000 | 0.000 | 0.211 | 0.000 | 0.000 | 0.000 | 0.002 | 470 | 28.1 |
| 13.8 | 0.002 | 0.000 | 0.000 | 0.001 | 0.001 | 0.000 | 0.000 | 0.001 | 0.390 | 0.000 | 0.000 | 0.000 | 0.001 | 724 | 43.3 |
| 14.0 | 0.008 | 0.000 | 0.000 | 0.002 | 0.002 | 0.000 | 0.001 | 0.003 | 0.874 | 0.000 | 0.000 | 0.000 | 0.003 | 1030 | 61.4 |
| 14.2 | 0.034 | 0.000 | 0.000 | 0.002 | 0.001 | 0.000 | 0.002 | 0.003 | 0.831 | 0.000 | 0.001 | 0.000 | 0.003 | 1120 | 65.3 |
| 14.4 | 0.102 | 0.000 | 0.001 | 0.002 | 0.001 | 0.001 | 0.002 | 0.001 | 0.552 | 0.000 | 0.001 | 0.000 | 0.002 | 940 | 52.9 |
| 14.6 | 0.176 | 0.000 | 0.001 | 0.001 | 0.001 | 0.002 | 0.001 | 0.000 | 0.250 | 0.000 | 0.001 | 0.000 | 0.001 | 673 | 35.4 |
| 14.8 | 0.176 | 0.000 | 0.001 | 0.001 | 0.001 | 0.002 | 0.000 | 0.000 | 0.112 | 0.000 | 0.001 | 0.000 | 0.000 | 430 | 20.8 |
| 15.0 | 0.098 | 0.000 | 0.001 | 0.000 | 0.000 | 0.001 | 0.000 | 0.000 | 0.036 | 0.000 | 0.000 | 0.000 | 0.000 | 229 | 10.4 |
| 15.2 | 0.017 | 0.000 | 0.000 | 0.000 | 0.000 | 0.000 | 0.000 | 0.000 | 0.005 | 0.000 | 0.000 | 0.000 | 0.000 | 89.5 | 3.9 |
| 15.4 | 0.001 | 0.000 | 0.000 | 0.000 | 0.000 | 0.000 | 0.000 | 0.000 | 0.000 | 0.000 | 0.000 | 0.000 | 0.000 | 22.8 | 0.972 |
| 28.4 | 0.000 | 0.000 | 0.000 | 0.001 | 0.000 | 0.000 | 0.000 | 0.000 | 0.000 | 0.000 | 0.000 | 0.000 | 0.000 | 50.4 | 0.667 |
| 28.6 | 0.000 | 0.000 | 0.000 | 0.039 | 0.000 | 0.000 | 0.000 | 0.000 | 0.000 | 0.000 | 0.000 | 0.000 | 0.000 | 205 | 2.71 |
| 28.8 | 0.000 | 0.000 | 0.000 | 0.370 | 0.000 | 0.000 | 0.000 | 0.000 | 0.000 | 0.000 | 0.000 | 0.000 | 0.000 | 450 | 5.96 |
| 29.0 | 0.000 | 0.000 | 0.000 | 0.610 | 0.000 | 0.000 | 0.000 | 0.000 | 0.000 | 0.000 | 0.000 | 0.000 | 0.000 | 536 | 7.1 |
| 29.2 | 0.000 | 0.000 | 0.000 | 0.173 | 0.000 | 0.000 | 0.000 | 0.000 | 0.000 | 0.000 | 0.000 | 0.000 | 0.000 | 345 | 4.57 |
| 29.4 | 0.000 | 0.000 | 0.000 | 0.009 | 0.000 | 0.000 | 0.000 | 0.000 | 0.000 | 0.000 | 0.000 | 0.000 | 0.000 | 120 | 1.6 |

The peaks at 1.5 keV are below. A peak's place in LAK is the energy that has the same share of the electrons above it.

| Phase | Binding energy (eV) | In LAK (eV) | Height (b/eV per atom) | Made of |
| --- | --- | --- | --- | --- |
| F2-121 | 1.1 ± <0.1 | 1.1 | 979 | Br p 88% |
| F2-121 | 4.5 ± <0.1 | 4.5 | 370 | Tl s 55%, Br p 34% |
| F2-121 | 6.6 ± 0.4 | 7.0 | 123 | Fe d 88% |
| F2-121 | 10.0 ± <0.1 | 10.0 | 16400 | Tl d 100% |
| F2-121 | 14.2 ± <0.1 | 14.2 | 1120 | Br s 92% |
| F2-121 | 29.0 ± 0.4 | 29.4 | 536 | Sc p 100% |

### ScTl8FeBr12Cl2, polymorph F2, ordering F2-1

In r²SCAN+U, on a 3×3×2 mesh, the highest filled level is at 0.2607 eV. The settings and the last cycles are below, and then, as a sample of VASP's projections, those of the highest filled band of spin up at the first k-point. The atoms are 4 Cl, 2 Sc, 2 Fe, 24 Br, 16 Tl, in that order.

```
ENCUT = 500
ISMEAR = 0
SIGMA = 0.03
ISPIN = 2
LDAU = True
LDAUL = -1 -1 2 -1 -1
LDAUU = 0.0 0.0 2.5 0.0 0.0
METAGGA = R2SCAN
LORBIT = 1
RWIGS = 1.1 1.45 1.32 1.2 1.45

       N       E                     dE             d eps       ncg     rms          rms(c)
DAV:  21    -0.130395973641E+04   -0.54208E-04   -0.26228E-04 11744   0.133E-01    0.405E-02
DAV:  22    -0.130395971740E+04    0.19009E-04   -0.43996E-05  8960   0.103E-01
   1 F= -.13039597E+04 E0= -.13039597E+04  d E =-.517129E-51  mag=    -0.0000

band   245 # energy    0.22351083 # occ.  1.00000000
ion      s     py     pz     px    dxy    dyz    dz2    dxz  x2-y2  fy3x2   fxyz   fyz2    fz3   fxz2   fzx2    fx3    tot
    1  0.000  0.005  0.002  0.000  0.000  0.000  0.000  0.000  0.000  0.000  0.000  0.000  0.000  0.000  0.000  0.000  0.006
    2  0.000  0.005  0.002  0.000  0.000  0.000  0.000  0.000  0.000  0.000  0.000  0.000  0.000  0.000  0.000  0.000  0.007
    3  0.000  0.005  0.002  0.000  0.000  0.000  0.000  0.000  0.000  0.000  0.000  0.000  0.000  0.000  0.000  0.000  0.006
    4  0.000  0.005  0.002  0.000  0.000  0.000  0.000  0.000  0.000  0.000  0.000  0.000  0.000  0.000  0.000  0.000  0.007
    5  0.000  0.000  0.000  0.000  0.000  0.000  0.000  0.000  0.000  0.000  0.000  0.000  0.000  0.000  0.000  0.000  0.001
    6  0.000  0.000  0.000  0.000  0.000  0.000  0.000  0.000  0.000  0.000  0.000  0.000  0.000  0.000  0.000  0.000  0.001
    7  0.000  0.000  0.000  0.000  0.000  0.000  0.000  0.000  0.000  0.000  0.000  0.000  0.000  0.000  0.000  0.000  0.001
    8  0.000  0.000  0.000  0.000  0.000  0.000  0.000  0.000  0.000  0.000  0.000  0.000  0.000  0.000  0.000  0.000  0.001
    9  0.000  0.003  0.000  0.000  0.000  0.000  0.000  0.000  0.000  0.000  0.000  0.000  0.000  0.000  0.000  0.000  0.003
   10  0.000  0.001  0.000  0.000  0.000  0.000  0.000  0.000  0.000  0.000  0.000  0.000  0.000  0.000  0.000  0.000  0.002
   11  0.000  0.017  0.001  0.000  0.000  0.000  0.000  0.000  0.000  0.000  0.000  0.000  0.000  0.000  0.000  0.000  0.018
   12  0.000  0.017  0.001  0.000  0.000  0.000  0.000  0.000  0.000  0.000  0.000  0.000  0.000  0.000  0.000  0.000  0.018
   13  0.000  0.017  0.001  0.000  0.000  0.000  0.000  0.000  0.000  0.000  0.000  0.000  0.000  0.000  0.000  0.000  0.018
   14  0.000  0.017  0.001  0.000  0.000  0.000  0.000  0.000  0.000  0.000  0.000  0.000  0.000  0.000  0.000  0.000  0.018
   15  0.000  0.003  0.000  0.000  0.000  0.000  0.000  0.000  0.000  0.000  0.000  0.000  0.000  0.000  0.000  0.000  0.003
   16  0.000  0.001  0.000  0.000  0.000  0.000  0.000  0.000  0.000  0.000  0.000  0.000  0.000  0.000  0.000  0.000  0.002
   17  0.000  0.010  0.034  0.002  0.000  0.000  0.000  0.000  0.000  0.000  0.000  0.000  0.000  0.000  0.000  0.000  0.046
   18  0.000  0.010  0.034  0.002  0.000  0.000  0.000  0.000  0.000  0.000  0.000  0.000  0.000  0.000  0.000  0.000  0.046
   19  0.000  0.013  0.007  0.000  0.000  0.000  0.000  0.000  0.000  0.000  0.000  0.000  0.000  0.000  0.000  0.000  0.021
   20  0.000  0.010  0.005  0.000  0.000  0.000  0.000  0.000  0.000  0.000  0.000  0.000  0.000  0.000  0.000  0.000  0.016
   21  0.000  0.002  0.000  0.000  0.000  0.000  0.000  0.000  0.000  0.000  0.000  0.000  0.000  0.000  0.000  0.000  0.002
   22  0.000  0.003  0.000  0.000  0.000  0.000  0.000  0.000  0.000  0.000  0.000  0.000  0.000  0.000  0.000  0.000  0.003
   23  0.000  0.021  0.001  0.000  0.000  0.000  0.000  0.000  0.000  0.000  0.000  0.000  0.000  0.000  0.000  0.000  0.022
   24  0.000  0.018  0.001  0.000  0.000  0.000  0.000  0.000  0.000  0.000  0.000  0.000  0.000  0.000  0.000  0.000  0.019
   25  0.000  0.021  0.001  0.000  0.000  0.000  0.000  0.000  0.000  0.000  0.000  0.000  0.000  0.000  0.000  0.000  0.022
   26  0.000  0.018  0.001  0.000  0.000  0.000  0.000  0.000  0.000  0.000  0.000  0.000  0.000  0.000  0.000  0.000  0.019
   27  0.000  0.013  0.007  0.000  0.000  0.000  0.000  0.000  0.000  0.000  0.000  0.000  0.000  0.000  0.000  0.000  0.021
   28  0.000  0.010  0.005  0.000  0.000  0.000  0.000  0.000  0.000  0.000  0.000  0.000  0.000  0.000  0.000  0.000  0.016
   29  0.000  0.002  0.000  0.000  0.000  0.000  0.000  0.000  0.000  0.000  0.000  0.000  0.000  0.000  0.000  0.000  0.002
   30  0.000  0.003  0.000  0.000  0.000  0.000  0.000  0.000  0.000  0.000  0.000  0.000  0.000  0.000  0.000  0.000  0.003
   31  0.000  0.010  0.035  0.001  0.000  0.000  0.000  0.000  0.000  0.000  0.000  0.000  0.000  0.000  0.000  0.000  0.045
   32  0.000  0.010  0.035  0.001  0.000  0.000  0.000  0.000  0.000  0.000  0.000  0.000  0.000  0.000  0.000  0.000  0.045
   33  0.004  0.000  0.000  0.000  0.000  0.000  0.000  0.000  0.000  0.000  0.000  0.000  0.000  0.000  0.000  0.000  0.004
   34  0.004  0.000  0.000  0.000  0.000  0.000  0.000  0.000  0.000  0.000  0.000  0.000  0.000  0.000  0.000  0.000  0.004
   35  0.000  0.000  0.000  0.000  0.000  0.000  0.000  0.000  0.000  0.000  0.000  0.000  0.000  0.000  0.000  0.000  0.000
   36  0.000  0.000  0.000  0.000  0.000  0.000  0.000  0.000  0.000  0.000  0.000  0.000  0.000  0.000  0.000  0.000  0.000
   37  0.028  0.000  0.001  0.000  0.000  0.000  0.000  0.000  0.000  0.000  0.000  0.000  0.000  0.000  0.000  0.000  0.029
   38  0.021  0.000  0.001  0.000  0.000  0.000  0.000  0.000  0.000  0.000  0.000  0.000  0.000  0.000  0.000  0.000  0.022
   39  0.028  0.000  0.001  0.000  0.000  0.000  0.000  0.000  0.000  0.000  0.000  0.000  0.000  0.000  0.000  0.000  0.029
   40  0.021  0.000  0.001  0.000  0.000  0.000  0.000  0.000  0.000  0.000  0.000  0.000  0.000  0.000  0.000  0.000  0.022
   41  0.004  0.000  0.000  0.000  0.000  0.000  0.000  0.000  0.000  0.000  0.000  0.000  0.000  0.000  0.000  0.000  0.004
   42  0.004  0.000  0.000  0.000  0.000  0.000  0.000  0.000  0.000  0.000  0.000  0.000  0.000  0.000  0.000  0.000  0.004
   43  0.001  0.000  0.000  0.000  0.000  0.000  0.000  0.000  0.000  0.000  0.000  0.000  0.000  0.000  0.000  0.000  0.001
   44  0.001  0.000  0.000  0.000  0.000  0.000  0.000  0.000  0.000  0.000  0.000  0.000  0.000  0.000  0.000  0.000  0.001
   45  0.022  0.000  0.001  0.000  0.000  0.000  0.000  0.000  0.000  0.000  0.000  0.000  0.000  0.000  0.000  0.000  0.023
   46  0.028  0.000  0.001  0.000  0.000  0.000  0.000  0.000  0.000  0.000  0.000  0.000  0.000  0.000  0.000  0.000  0.029
   47  0.022  0.000  0.001  0.000  0.000  0.000  0.000  0.000  0.000  0.000  0.000  0.000  0.000  0.000  0.000  0.000  0.023
   48  0.028  0.000  0.001  0.000  0.000  0.000  0.000  0.000  0.000  0.000  0.000  0.000  0.000  0.000  0.000  0.000  0.029
tot    0.215  0.270  0.187  0.009  0.001  0.001  0.000  0.000  0.001  0.000  0.000  0.000  0.000  0.000  0.000  0.000  0.687
```

In LAK+U, on a 3×3×2 mesh, the highest filled level is at 0.3439 eV. The settings and the last cycles are below, and then, as a sample of VASP's projections, those of the highest filled band of spin up at the first k-point. The atoms are 4 Cl, 2 Sc, 2 Fe, 24 Br, 16 Tl, in that order.

```
ENCUT = 500
ISMEAR = 0
SIGMA = 0.03
ISPIN = 2
LDAU = True
LDAUL = -1 -1 2 -1 -1
LDAUU = 0.0 0.0 2.5 0.0 0.0
METAGGA = LAK
LORBIT = 1
RWIGS = 1.1 1.45 1.32 1.2 1.45

       N       E                     dE             d eps       ncg     rms          rms(c)
DAV:  20     0.125417376240E+04   -0.85129E-04   -0.70350E-04 15520   0.212E-01    0.367E-02
DAV:  21     0.125417379430E+04    0.31899E-04   -0.77082E-05  9352   0.124E-01
   1 F= 0.12541738E+04 E0= 0.12541738E+04  d E =-.102484E-93  mag=     0.0000

band   245 # energy    0.29550367 # occ.  1.00000000
ion      s     py     pz     px    dxy    dyz    dz2    dxz  x2-y2  fy3x2   fxyz   fyz2    fz3   fxz2   fzx2    fx3    tot
    1  0.000  0.004  0.001  0.000  0.000  0.000  0.000  0.000  0.000  0.000  0.000  0.000  0.000  0.000  0.000  0.000  0.006
    2  0.000  0.004  0.001  0.000  0.000  0.000  0.000  0.000  0.000  0.000  0.000  0.000  0.000  0.000  0.000  0.000  0.006
    3  0.000  0.004  0.001  0.000  0.000  0.000  0.000  0.000  0.000  0.000  0.000  0.000  0.000  0.000  0.000  0.000  0.006
    4  0.000  0.004  0.001  0.000  0.000  0.000  0.000  0.000  0.000  0.000  0.000  0.000  0.000  0.000  0.000  0.000  0.006
    5  0.000  0.000  0.000  0.000  0.000  0.000  0.000  0.000  0.000  0.000  0.000  0.000  0.000  0.000  0.000  0.000  0.001
    6  0.000  0.000  0.000  0.000  0.000  0.000  0.000  0.000  0.000  0.000  0.000  0.000  0.000  0.000  0.000  0.000  0.001
    7  0.000  0.000  0.000  0.000  0.000  0.000  0.000  0.000  0.000  0.000  0.000  0.000  0.000  0.000  0.000  0.000  0.001
    8  0.000  0.000  0.000  0.000  0.000  0.000  0.000  0.000  0.000  0.000  0.000  0.000  0.000  0.000  0.000  0.000  0.001
    9  0.000  0.002  0.000  0.000  0.000  0.000  0.000  0.000  0.000  0.000  0.000  0.000  0.000  0.000  0.000  0.000  0.003
   10  0.000  0.001  0.000  0.000  0.000  0.000  0.000  0.000  0.000  0.000  0.000  0.000  0.000  0.000  0.000  0.000  0.002
   11  0.000  0.016  0.001  0.000  0.000  0.000  0.000  0.000  0.000  0.000  0.000  0.000  0.000  0.000  0.000  0.000  0.018
   12  0.000  0.017  0.001  0.000  0.000  0.000  0.000  0.000  0.000  0.000  0.000  0.000  0.000  0.000  0.000  0.000  0.017
   13  0.000  0.016  0.001  0.000  0.000  0.000  0.000  0.000  0.000  0.000  0.000  0.000  0.000  0.000  0.000  0.000  0.018
   14  0.000  0.017  0.001  0.000  0.000  0.000  0.000  0.000  0.000  0.000  0.000  0.000  0.000  0.000  0.000  0.000  0.017
   15  0.000  0.002  0.000  0.000  0.000  0.000  0.000  0.000  0.000  0.000  0.000  0.000  0.000  0.000  0.000  0.000  0.003
   16  0.000  0.001  0.000  0.000  0.000  0.000  0.000  0.000  0.000  0.000  0.000  0.000  0.000  0.000  0.000  0.000  0.002
   17  0.000  0.011  0.035  0.002  0.000  0.000  0.000  0.000  0.000  0.000  0.000  0.000  0.000  0.000  0.000  0.000  0.048
   18  0.000  0.011  0.035  0.002  0.000  0.000  0.000  0.000  0.000  0.000  0.000  0.000  0.000  0.000  0.000  0.000  0.048
   19  0.000  0.014  0.008  0.001  0.000  0.000  0.000  0.000  0.000  0.000  0.000  0.000  0.000  0.000  0.000  0.000  0.022
   20  0.000  0.010  0.005  0.000  0.000  0.000  0.000  0.000  0.000  0.000  0.000  0.000  0.000  0.000  0.000  0.000  0.016
   21  0.000  0.002  0.000  0.000  0.000  0.000  0.000  0.000  0.000  0.000  0.000  0.000  0.000  0.000  0.000  0.000  0.002
   22  0.000  0.003  0.000  0.000  0.000  0.000  0.000  0.000  0.000  0.000  0.000  0.000  0.000  0.000  0.000  0.000  0.003
   23  0.000  0.020  0.002  0.000  0.000  0.000  0.000  0.000  0.000  0.000  0.000  0.000  0.000  0.000  0.000  0.000  0.022
   24  0.000  0.017  0.001  0.000  0.000  0.000  0.000  0.000  0.000  0.000  0.000  0.000  0.000  0.000  0.000  0.000  0.018
   25  0.000  0.020  0.002  0.000  0.000  0.000  0.000  0.000  0.000  0.000  0.000  0.000  0.000  0.000  0.000  0.000  0.022
   26  0.000  0.017  0.001  0.000  0.000  0.000  0.000  0.000  0.000  0.000  0.000  0.000  0.000  0.000  0.000  0.000  0.018
   27  0.000  0.014  0.008  0.001  0.000  0.000  0.000  0.000  0.000  0.000  0.000  0.000  0.000  0.000  0.000  0.000  0.022
   28  0.000  0.010  0.005  0.000  0.000  0.000  0.000  0.000  0.000  0.000  0.000  0.000  0.000  0.000  0.000  0.000  0.016
   29  0.000  0.002  0.000  0.000  0.000  0.000  0.000  0.000  0.000  0.000  0.000  0.000  0.000  0.000  0.000  0.000  0.002
   30  0.000  0.003  0.000  0.000  0.000  0.000  0.000  0.000  0.000  0.000  0.000  0.000  0.000  0.000  0.000  0.000  0.003
   31  0.000  0.010  0.035  0.001  0.000  0.000  0.000  0.000  0.000  0.000  0.000  0.000  0.000  0.000  0.000  0.000  0.047
   32  0.000  0.010  0.035  0.001  0.000  0.000  0.000  0.000  0.000  0.000  0.000  0.000  0.000  0.000  0.000  0.000  0.047
   33  0.004  0.000  0.000  0.000  0.000  0.000  0.000  0.000  0.000  0.000  0.000  0.000  0.000  0.000  0.000  0.000  0.004
   34  0.004  0.000  0.000  0.000  0.000  0.000  0.000  0.000  0.000  0.000  0.000  0.000  0.000  0.000  0.000  0.000  0.004
   35  0.000  0.000  0.000  0.000  0.000  0.000  0.000  0.000  0.000  0.000  0.000  0.000  0.000  0.000  0.000  0.000  0.000
   36  0.000  0.000  0.000  0.000  0.000  0.000  0.000  0.000  0.000  0.000  0.000  0.000  0.000  0.000  0.000  0.000  0.000
   37  0.027  0.000  0.001  0.000  0.000  0.000  0.000  0.000  0.000  0.000  0.000  0.000  0.000  0.000  0.000  0.000  0.029
   38  0.020  0.000  0.001  0.000  0.000  0.000  0.000  0.000  0.000  0.000  0.000  0.000  0.000  0.000  0.000  0.000  0.022
   39  0.027  0.000  0.001  0.000  0.000  0.000  0.000  0.000  0.000  0.000  0.000  0.000  0.000  0.000  0.000  0.000  0.029
   40  0.020  0.000  0.001  0.000  0.000  0.000  0.000  0.000  0.000  0.000  0.000  0.000  0.000  0.000  0.000  0.000  0.022
   41  0.004  0.000  0.000  0.000  0.000  0.000  0.000  0.000  0.000  0.000  0.000  0.000  0.000  0.000  0.000  0.000  0.004
   42  0.004  0.000  0.000  0.000  0.000  0.000  0.000  0.000  0.000  0.000  0.000  0.000  0.000  0.000  0.000  0.000  0.004
   43  0.001  0.000  0.000  0.000  0.000  0.000  0.000  0.000  0.000  0.000  0.000  0.000  0.000  0.000  0.000  0.000  0.001
   44  0.001  0.000  0.000  0.000  0.000  0.000  0.000  0.000  0.000  0.000  0.000  0.000  0.000  0.000  0.000  0.000  0.001
   45  0.022  0.000  0.001  0.000  0.000  0.000  0.000  0.000  0.000  0.000  0.000  0.000  0.000  0.000  0.000  0.000  0.023
   46  0.028  0.000  0.001  0.000  0.000  0.000  0.000  0.000  0.000  0.000  0.000  0.000  0.000  0.000  0.000  0.000  0.029
   47  0.022  0.000  0.001  0.000  0.000  0.000  0.000  0.000  0.000  0.000  0.000  0.000  0.000  0.000  0.000  0.000  0.023
   48  0.028  0.000  0.001  0.000  0.000  0.000  0.000  0.000  0.000  0.000  0.000  0.000  0.000  0.000  0.000  0.000  0.029
tot    0.212  0.265  0.190  0.010  0.001  0.001  0.000  0.000  0.001  0.000  0.000  0.000  0.000  0.000  0.000  0.000  0.683
```

The filled states of r²SCAN+U, per eV and atom, summed from VASP's projections with a Gaussian of standard deviation 0.15 eV, and the two spectra in barns per eV and atom, are below. Rows with next to no filled states are left out.

| Binding energy (eV) | Cl s | Cl p | Sc s | Sc p | Sc d | Fe s | Fe p | Fe d | Br s | Br p | Tl s | Tl p | Tl d | At 1.5 keV | At 6 keV |
| --- | --- | --- | --- | --- | --- | --- | --- | --- | --- | --- | --- | --- | --- | --- | --- |
| -0.4 | 0.000 | 0.000 | 0.000 | 0.000 | 0.000 | 0.000 | 0.000 | 0.000 | 0.000 | 0.001 | 0.000 | 0.000 | 0.000 | 28.6 | 1.05 |
| -0.2 | 0.000 | 0.001 | 0.000 | 0.000 | 0.000 | 0.000 | 0.000 | 0.000 | 0.000 | 0.025 | 0.010 | 0.000 | 0.000 | 113 | 4.11 |
| 0.0 | 0.000 | 0.007 | 0.000 | 0.000 | 0.001 | 0.000 | 0.000 | 0.002 | 0.000 | 0.158 | 0.059 | 0.002 | 0.001 | 275 | 9.93 |
| 0.2 | 0.000 | 0.014 | 0.000 | 0.000 | 0.002 | 0.000 | 0.000 | 0.006 | 0.001 | 0.323 | 0.110 | 0.005 | 0.002 | 459 | 16.2 |
| 0.4 | 0.000 | 0.018 | 0.000 | 0.000 | 0.002 | 0.000 | 0.000 | 0.009 | 0.001 | 0.380 | 0.106 | 0.006 | 0.003 | 607 | 20.5 |
| 0.6 | 0.000 | 0.023 | 0.000 | 0.000 | 0.002 | 0.000 | 0.001 | 0.011 | 0.001 | 0.485 | 0.084 | 0.007 | 0.003 | 745 | 23.7 |
| 0.8 | 0.000 | 0.043 | 0.000 | 0.001 | 0.003 | 0.000 | 0.001 | 0.012 | 0.001 | 0.644 | 0.061 | 0.009 | 0.005 | 884 | 26.7 |
| 1.0 | 0.000 | 0.068 | 0.000 | 0.001 | 0.003 | 0.000 | 0.001 | 0.011 | 0.001 | 0.719 | 0.048 | 0.011 | 0.006 | 974 | 28.6 |
| 1.2 | 0.000 | 0.082 | 0.000 | 0.002 | 0.004 | 0.000 | 0.002 | 0.009 | 0.001 | 0.716 | 0.046 | 0.012 | 0.007 | 975 | 28.3 |
| 1.4 | 0.000 | 0.091 | 0.000 | 0.002 | 0.005 | 0.000 | 0.002 | 0.009 | 0.001 | 0.620 | 0.046 | 0.013 | 0.007 | 890 | 25.9 |
| 1.6 | 0.000 | 0.095 | 0.000 | 0.002 | 0.006 | 0.000 | 0.002 | 0.009 | 0.001 | 0.487 | 0.045 | 0.013 | 0.006 | 767 | 22.4 |
| 1.8 | 0.000 | 0.093 | 0.000 | 0.002 | 0.009 | 0.000 | 0.002 | 0.009 | 0.002 | 0.404 | 0.041 | 0.013 | 0.005 | 664 | 19.5 |
| 2.0 | 0.000 | 0.099 | 0.000 | 0.003 | 0.015 | 0.000 | 0.002 | 0.011 | 0.002 | 0.373 | 0.041 | 0.013 | 0.005 | 597 | 17.5 |
| 2.2 | 0.000 | 0.090 | 0.001 | 0.004 | 0.022 | 0.000 | 0.003 | 0.018 | 0.002 | 0.329 | 0.037 | 0.011 | 0.004 | 557 | 16.2 |
| 2.4 | 0.000 | 0.100 | 0.001 | 0.006 | 0.026 | 0.000 | 0.004 | 0.031 | 0.002 | 0.321 | 0.032 | 0.010 | 0.003 | 545 | 15.5 |
| 2.6 | 0.001 | 0.124 | 0.001 | 0.007 | 0.025 | 0.000 | 0.006 | 0.038 | 0.003 | 0.336 | 0.025 | 0.012 | 0.003 | 550 | 15.3 |
| 2.8 | 0.001 | 0.124 | 0.001 | 0.007 | 0.020 | 0.000 | 0.010 | 0.023 | 0.003 | 0.348 | 0.020 | 0.014 | 0.003 | 531 | 14.7 |
| 3.0 | 0.000 | 0.094 | 0.001 | 0.005 | 0.013 | 0.000 | 0.012 | 0.009 | 0.003 | 0.308 | 0.017 | 0.013 | 0.003 | 446 | 12.5 |
| 3.2 | 0.001 | 0.053 | 0.004 | 0.002 | 0.006 | 0.000 | 0.008 | 0.003 | 0.002 | 0.173 | 0.014 | 0.007 | 0.002 | 311 | 8.96 |
| 3.4 | 0.001 | 0.050 | 0.010 | 0.000 | 0.003 | 0.001 | 0.002 | 0.001 | 0.002 | 0.073 | 0.017 | 0.003 | 0.001 | 190 | 5.92 |
| 3.6 | 0.001 | 0.027 | 0.006 | 0.000 | 0.001 | 0.002 | 0.000 | 0.000 | 0.003 | 0.035 | 0.021 | 0.001 | 0.000 | 129 | 4.91 |
| 3.8 | 0.000 | 0.009 | 0.001 | 0.000 | 0.001 | 0.006 | 0.000 | 0.000 | 0.004 | 0.035 | 0.047 | 0.000 | 0.000 | 139 | 6.63 |
| 4.0 | 0.000 | 0.011 | 0.001 | 0.000 | 0.001 | 0.009 | 0.000 | 0.001 | 0.006 | 0.060 | 0.105 | 0.001 | 0.000 | 208 | 11 |
| 4.2 | 0.001 | 0.018 | 0.001 | 0.000 | 0.002 | 0.009 | 0.001 | 0.003 | 0.007 | 0.090 | 0.205 | 0.001 | 0.001 | 302 | 16.6 |
| 4.4 | 0.001 | 0.024 | 0.001 | 0.001 | 0.002 | 0.008 | 0.001 | 0.005 | 0.008 | 0.115 | 0.289 | 0.001 | 0.001 | 367 | 20.5 |
| 4.6 | 0.001 | 0.023 | 0.001 | 0.000 | 0.002 | 0.008 | 0.001 | 0.005 | 0.007 | 0.112 | 0.270 | 0.001 | 0.002 | 357 | 19.9 |
| 4.8 | 0.000 | 0.014 | 0.001 | 0.000 | 0.001 | 0.007 | 0.000 | 0.004 | 0.004 | 0.083 | 0.188 | 0.001 | 0.001 | 276 | 15.3 |
| 5.0 | 0.000 | 0.007 | 0.000 | 0.000 | 0.001 | 0.003 | 0.000 | 0.002 | 0.002 | 0.046 | 0.107 | 0.000 | 0.001 | 168 | 9.31 |
| 5.2 | 0.000 | 0.002 | 0.000 | 0.000 | 0.000 | 0.001 | 0.000 | 0.001 | 0.000 | 0.012 | 0.029 | 0.000 | 0.000 | 75 | 4.18 |
| 5.4 | 0.000 | 0.000 | 0.000 | 0.000 | 0.000 | 0.000 | 0.000 | 0.000 | 0.000 | 0.001 | 0.003 | 0.000 | 0.000 | 22.7 | 1.27 |
| 6.0 | 0.000 | 0.000 | 0.000 | 0.000 | 0.000 | 0.000 | 0.000 | 0.001 | 0.000 | 0.000 | 0.000 | 0.000 | 0.000 | 12.4 | 0.1 |
| 6.2 | 0.000 | 0.000 | 0.000 | 0.000 | 0.000 | 0.000 | 0.000 | 0.032 | 0.000 | 0.001 | 0.000 | 0.000 | 0.000 | 49.2 | 0.384 |
| 6.4 | 0.000 | 0.000 | 0.000 | 0.000 | 0.000 | 0.000 | 0.000 | 0.287 | 0.002 | 0.011 | 0.001 | 0.000 | 0.000 | 106 | 0.817 |
| 6.6 | 0.000 | 0.000 | 0.000 | 0.000 | 0.000 | 0.000 | 0.000 | 0.462 | 0.002 | 0.015 | 0.001 | 0.000 | 0.000 | 125 | 0.946 |
| 6.8 | 0.000 | 0.000 | 0.000 | 0.000 | 0.000 | 0.000 | 0.000 | 0.133 | 0.001 | 0.004 | 0.000 | 0.000 | 0.000 | 80.3 | 0.597 |
| 7.0 | 0.000 | 0.000 | 0.000 | 0.000 | 0.000 | 0.000 | 0.000 | 0.007 | 0.000 | 0.000 | 0.000 | 0.000 | 0.000 | 28 | 0.205 |
| 9.4 | 0.000 | 0.000 | 0.000 | 0.000 | 0.000 | 0.000 | 0.000 | 0.000 | 0.000 | 0.000 | 0.000 | 0.000 | 0.049 | 2360 | 91.6 |
| 9.6 | 0.000 | 0.000 | 0.000 | 0.000 | 0.000 | 0.000 | 0.000 | 0.000 | 0.002 | 0.000 | 0.000 | 0.000 | 1.145 | 7950 | 308 |
| 9.8 | 0.001 | 0.000 | 0.000 | 0.000 | 0.000 | 0.000 | 0.000 | 0.000 | 0.009 | 0.002 | 0.000 | 0.000 | 5.912 | 15000 | 582 |
| 10.0 | 0.001 | 0.000 | 0.000 | 0.000 | 0.000 | 0.000 | 0.000 | 0.000 | 0.007 | 0.002 | 0.000 | 0.000 | 6.896 | 15900 | 616 |
| 10.2 | 0.000 | 0.000 | 0.000 | 0.000 | 0.000 | 0.000 | 0.000 | 0.000 | 0.001 | 0.001 | 0.000 | 0.000 | 1.749 | 9410 | 365 |
| 10.4 | 0.000 | 0.000 | 0.000 | 0.000 | 0.000 | 0.000 | 0.000 | 0.000 | 0.000 | 0.000 | 0.000 | 0.000 | 0.092 | 3110 | 120 |
| 10.6 | 0.000 | 0.000 | 0.000 | 0.000 | 0.000 | 0.000 | 0.000 | 0.000 | 0.000 | 0.000 | 0.000 | 0.000 | 0.001 | 570 | 22.1 |
| 13.0 | 0.000 | 0.000 | 0.000 | 0.000 | 0.000 | 0.000 | 0.000 | 0.000 | 0.010 | 0.000 | 0.000 | 0.000 | 0.000 | 88.3 | 5.27 |
| 13.2 | 0.000 | 0.000 | 0.000 | 0.000 | 0.000 | 0.000 | 0.000 | 0.000 | 0.142 | 0.000 | 0.000 | 0.000 | 0.002 | 225 | 13.5 |
| 13.4 | 0.000 | 0.000 | 0.000 | 0.000 | 0.000 | 0.000 | 0.000 | 0.000 | 0.327 | 0.000 | 0.001 | 0.001 | 0.004 | 352 | 21 |
| 13.6 | 0.001 | 0.000 | 0.000 | 0.000 | 0.000 | 0.000 | 0.000 | 0.000 | 0.181 | 0.000 | 0.000 | 0.000 | 0.002 | 467 | 27.9 |
| 13.8 | 0.004 | 0.000 | 0.000 | 0.001 | 0.001 | 0.000 | 0.000 | 0.002 | 0.416 | 0.000 | 0.000 | 0.000 | 0.001 | 719 | 42.8 |
| 14.0 | 0.015 | 0.000 | 0.000 | 0.001 | 0.002 | 0.000 | 0.002 | 0.004 | 0.820 | 0.001 | 0.000 | 0.000 | 0.003 | 1040 | 61.1 |
| 14.2 | 0.072 | 0.000 | 0.000 | 0.002 | 0.002 | 0.000 | 0.003 | 0.003 | 0.846 | 0.001 | 0.001 | 0.000 | 0.003 | 1160 | 66.5 |
| 14.4 | 0.187 | 0.000 | 0.000 | 0.003 | 0.002 | 0.001 | 0.001 | 0.001 | 0.538 | 0.000 | 0.001 | 0.000 | 0.002 | 1000 | 55 |
| 14.6 | 0.207 | 0.000 | 0.002 | 0.002 | 0.001 | 0.003 | 0.000 | 0.000 | 0.253 | 0.001 | 0.001 | 0.000 | 0.001 | 697 | 36.3 |
| 14.8 | 0.111 | 0.000 | 0.002 | 0.000 | 0.001 | 0.002 | 0.000 | 0.000 | 0.128 | 0.000 | 0.001 | 0.000 | 0.000 | 385 | 19.3 |
| 15.0 | 0.018 | 0.000 | 0.000 | 0.000 | 0.000 | 0.000 | 0.000 | 0.000 | 0.021 | 0.000 | 0.000 | 0.000 | 0.000 | 154 | 7.61 |
| 15.2 | 0.001 | 0.000 | 0.000 | 0.000 | 0.000 | 0.000 | 0.000 | 0.000 | 0.001 | 0.000 | 0.000 | 0.000 | 0.000 | 39.5 | 1.94 |
| 28.4 | 0.000 | 0.000 | 0.000 | 0.001 | 0.000 | 0.000 | 0.000 | 0.000 | 0.000 | 0.000 | 0.000 | 0.000 | 0.000 | 62.6 | 0.829 |
| 28.6 | 0.000 | 0.000 | 0.000 | 0.058 | 0.000 | 0.000 | 0.000 | 0.000 | 0.000 | 0.000 | 0.000 | 0.000 | 0.000 | 235 | 3.11 |
| 28.8 | 0.000 | 0.000 | 0.000 | 0.435 | 0.000 | 0.000 | 0.000 | 0.000 | 0.000 | 0.000 | 0.000 | 0.000 | 0.000 | 476 | 6.31 |
| 29.0 | 0.000 | 0.000 | 0.000 | 0.571 | 0.000 | 0.000 | 0.000 | 0.000 | 0.000 | 0.000 | 0.000 | 0.000 | 0.000 | 524 | 6.94 |
| 29.2 | 0.000 | 0.000 | 0.000 | 0.130 | 0.000 | 0.000 | 0.000 | 0.000 | 0.000 | 0.000 | 0.000 | 0.000 | 0.000 | 312 | 4.13 |
| 29.4 | 0.000 | 0.000 | 0.000 | 0.005 | 0.000 | 0.000 | 0.000 | 0.000 | 0.000 | 0.000 | 0.000 | 0.000 | 0.000 | 101 | 1.34 |

The peaks at 1.5 keV are below. A peak's place in LAK is the energy that has the same share of the electrons above it.

| Phase | Binding energy (eV) | In LAK (eV) | Height (b/eV per atom) | Made of |
| --- | --- | --- | --- | --- |
| F2-1 | 1.1 ± <0.1 | 1.1 | 987 | Br p 88% |
| F2-1 | 4.5 ± <0.1 | 4.5 | 372 | Tl s 55%, Br p 35% |
| F2-1 | 6.6 ± 0.4 | 7.0 | 125 | Fe d 88% |
| F2-1 | 9.9 ± <0.1 | 9.9 | 16600 | Tl d 100% |
| F2-1 | 14.2 ± <0.1 | 14.2 | 1160 | Br s 88%, Cl s 11% |
| F2-1 | 28.9 ± 0.4 | 29.3 | 539 | Sc p 100% |

### TlBr, a competing phase

In r²SCAN, on a 7×7×7 mesh, the highest filled level is at 0.5821 eV. The settings and the last cycles are below, and then, as a sample of VASP's projections, those of the highest filled band at the first k-point. The atoms are 1 Br, 1 Tl, in that order.

```
ENCUT = 500
ISMEAR = 0
SIGMA = 0.03
METAGGA = R2SCAN
LORBIT = 1
RWIGS = 1.2 1.45

       N       E                     dE             d eps       ncg     rms          rms(c)
DAV:   5    -0.682928489026E+02   -0.20406E-04   -0.43780E-05  1080   0.611E-02    0.472E-03
DAV:   6    -0.682928506336E+02   -0.17310E-05   -0.77287E-07   952   0.857E-03
   1 F= -.68292851E+02 E0= -.68292851E+02  d E =-.828352E-29

band    11 # energy   -0.70575881 # occ.  2.00000000
ion      s     py     pz     px    dxy    dyz    dz2    dxz  x2-y2  fy3x2   fxyz   fyz2    fz3   fxz2   fzx2    fx3    tot
    1  0.000  0.239  0.222  0.092  0.000  0.000  0.000  0.000  0.000  0.000  0.000  0.000  0.000  0.000  0.000  0.000  0.553
    2  0.000  0.010  0.009  0.004  0.000  0.000  0.000  0.000  0.000  0.001  0.000  0.000  0.001  0.000  0.000  0.000  0.026
tot    0.000  0.249  0.231  0.096  0.000  0.000  0.000  0.000  0.000  0.001  0.000  0.000  0.001  0.000  0.000  0.000  0.578
```

In LAK, on a 7×7×7 mesh, the highest filled level is at 0.6968 eV. The settings and the last cycles are below, and then, as a sample of VASP's projections, those of the highest filled band at the first k-point. The atoms are 1 Br, 1 Tl, in that order.

```
ENCUT = 500
ISMEAR = 0
SIGMA = 0.03
METAGGA = LAK
LORBIT = 1
RWIGS = 1.2 1.45

       N       E                     dE             d eps       ncg     rms          rms(c)
DAV:   6     0.711619539100E+02   -0.69661E-05   -0.94564E-06  1344   0.275E-02    0.488E-03
DAV:   7     0.711619544607E+02    0.55061E-06   -0.37168E-06  1184   0.222E-02
   1 F= 0.71161954E+02 E0= 0.71161954E+02  d E =-.326962E-63

band    11 # energy   -0.55802810 # occ.  2.00000000
ion      s     py     pz     px    dxy    dyz    dz2    dxz  x2-y2  fy3x2   fxyz   fyz2    fz3   fxz2   fzx2    fx3    tot
    1  0.000  0.049  0.028  0.476  0.000  0.000  0.000  0.000  0.000  0.000  0.000  0.000  0.000  0.000  0.000  0.000  0.554
    2  0.000  0.002  0.001  0.019  0.000  0.000  0.000  0.000  0.000  0.000  0.000  0.000  0.000  0.001  0.000  0.001  0.024
tot    0.000  0.051  0.030  0.495  0.000  0.000  0.000  0.000  0.000  0.000  0.000  0.000  0.000  0.001  0.000  0.001  0.578
```

The filled states of r²SCAN, per eV and atom, summed from VASP's projections with a Gaussian of standard deviation 0.15 eV, and the two spectra in barns per eV and atom, are below. Rows with next to no filled states are left out.

| Binding energy (eV) | Br s | Br p | Tl s | Tl p | Tl d | At 1.5 keV | At 6 keV |
| --- | --- | --- | --- | --- | --- | --- | --- |
| -0.4 | 0.000 | 0.001 | 0.000 | 0.000 | 0.000 | 22.7 | 0.871 |
| -0.2 | 0.000 | 0.016 | 0.008 | 0.000 | 0.000 | 98.9 | 3.76 |
| 0.0 | 0.001 | 0.129 | 0.053 | 0.001 | 0.001 | 266 | 10 |
| 0.2 | 0.001 | 0.348 | 0.138 | 0.003 | 0.002 | 468 | 17.4 |
| 0.4 | 0.001 | 0.385 | 0.153 | 0.005 | 0.002 | 613 | 21.9 |
| 0.6 | 0.001 | 0.448 | 0.087 | 0.006 | 0.003 | 750 | 24.7 |
| 0.8 | 0.001 | 0.679 | 0.039 | 0.006 | 0.008 | 958 | 29.9 |
| 1.0 | 0.001 | 0.929 | 0.090 | 0.016 | 0.013 | 1160 | 36.1 |
| 1.2 | 0.001 | 0.903 | 0.146 | 0.023 | 0.013 | 1170 | 37.4 |
| 1.4 | 0.002 | 0.643 | 0.081 | 0.021 | 0.011 | 1020 | 32.6 |
| 1.6 | 0.003 | 0.618 | 0.027 | 0.025 | 0.012 | 861 | 26.9 |
| 1.8 | 0.002 | 0.475 | 0.032 | 0.022 | 0.010 | 752 | 23.7 |
| 2.0 | 0.001 | 0.428 | 0.065 | 0.023 | 0.011 | 720 | 23.3 |
| 2.2 | 0.002 | 0.570 | 0.064 | 0.044 | 0.010 | 697 | 22.7 |
| 2.4 | 0.002 | 0.430 | 0.024 | 0.036 | 0.007 | 550 | 17.7 |
| 2.6 | 0.000 | 0.144 | 0.008 | 0.013 | 0.002 | 333 | 10.9 |
| 2.8 | 0.000 | 0.110 | 0.030 | 0.012 | 0.001 | 184 | 6.48 |
| 3.0 | 0.000 | 0.046 | 0.029 | 0.005 | 0.000 | 105 | 4.33 |
| 3.2 | 0.000 | 0.008 | 0.021 | 0.001 | 0.000 | 70.7 | 3.74 |
| 3.4 | 0.000 | 0.016 | 0.079 | 0.002 | 0.001 | 73.3 | 4.59 |
| 3.6 | 0.000 | 0.014 | 0.072 | 0.002 | 0.001 | 88.4 | 5.7 |
| 3.8 | 0.000 | 0.017 | 0.076 | 0.002 | 0.001 | 116 | 7.41 |
| 4.0 | 0.000 | 0.039 | 0.163 | 0.004 | 0.002 | 151 | 9.56 |
| 4.2 | 0.001 | 0.035 | 0.136 | 0.004 | 0.001 | 173 | 10.9 |
| 4.4 | 0.002 | 0.028 | 0.112 | 0.002 | 0.001 | 227 | 14.3 |
| 4.6 | 0.009 | 0.075 | 0.307 | 0.005 | 0.003 | 340 | 21.5 |
| 4.8 | 0.017 | 0.098 | 0.433 | 0.005 | 0.004 | 418 | 26.6 |
| 5.0 | 0.014 | 0.079 | 0.341 | 0.002 | 0.004 | 387 | 24.4 |
| 5.2 | 0.006 | 0.061 | 0.226 | 0.001 | 0.004 | 279 | 17.4 |
| 5.4 | 0.001 | 0.032 | 0.106 | 0.001 | 0.002 | 159 | 9.75 |
| 5.6 | 0.000 | 0.009 | 0.027 | 0.000 | 0.001 | 67.4 | 4.08 |
| 5.8 | 0.000 | 0.001 | 0.003 | 0.000 | 0.000 | 19.9 | 1.19 |
| 9.6 | 0.000 | 0.000 | 0.000 | 0.000 | 0.007 | 1670 | 64.7 |
| 9.8 | 0.001 | 0.000 | 0.000 | 0.000 | 0.440 | 7490 | 290 |
| 10.0 | 0.011 | 0.003 | 0.000 | 0.000 | 5.200 | 18500 | 718 |
| 10.2 | 0.021 | 0.007 | 0.001 | 0.000 | 11.967 | 25300 | 979 |
| 10.4 | 0.007 | 0.004 | 0.001 | 0.000 | 5.593 | 19000 | 738 |
| 10.6 | 0.000 | 0.000 | 0.000 | 0.000 | 0.551 | 7960 | 309 |
| 10.8 | 0.000 | 0.000 | 0.000 | 0.000 | 0.011 | 1850 | 71.6 |
| 13.2 | 0.001 | 0.000 | 0.000 | 0.000 | 0.000 | 77 | 4.61 |
| 13.4 | 0.052 | 0.000 | 0.000 | 0.000 | 0.001 | 354 | 21.2 |
| 13.6 | 0.509 | 0.000 | 0.000 | 0.000 | 0.006 | 954 | 57.1 |
| 13.8 | 1.454 | 0.000 | 0.002 | 0.002 | 0.015 | 1520 | 90.9 |
| 14.0 | 1.264 | 0.000 | 0.004 | 0.002 | 0.009 | 1430 | 85.8 |
| 14.2 | 0.360 | 0.000 | 0.002 | 0.001 | 0.001 | 805 | 48.3 |
| 14.4 | 0.035 | 0.000 | 0.000 | 0.000 | 0.000 | 271 | 16.3 |
| 14.6 | 0.001 | 0.000 | 0.000 | 0.000 | 0.000 | 55 | 3.31 |

The peaks at 1.5 keV are below. A peak's place in LAK is the energy that has the same share of the electrons above it.

| Phase | Binding energy (eV) | In LAK (eV) | Height (b/eV per atom) | Made of |
| --- | --- | --- | --- | --- |
| TlBr | 1.1 ± <0.1 | 1.1 | 1190 | Br p 88% |
| TlBr | 4.8 ± 0.1 | 4.7 | 418 | Tl s 68%, Br p 24% |
| TlBr | 10.2 ± 0.1 | 10.3 | 25300 | Tl d 100% |
| TlBr | 13.9 ± <0.1 | 13.9 | 1570 | Br s 98% |

### ScTl3Br6, a competing phase

In r²SCAN, on a 4×3×3 mesh, the highest filled level is at 0.2571 eV. The settings and the last cycles are below, and then, as a sample of VASP's projections, those of the highest filled band at the first k-point. The atoms are 2 Sc, 12 Br, 6 Tl, in that order.

```
ENCUT = 500
ISMEAR = 0
SIGMA = 0.03
METAGGA = R2SCAN
LORBIT = 1
RWIGS = 1.45 1.2 1.45

       N       E                     dE             d eps       ncg     rms          rms(c)
DAV:   6    -0.533271531512E+03   -0.43396E-04   -0.58572E-04  3216   0.156E-01    0.243E-02
DAV:   7    -0.533271521633E+03    0.98788E-05   -0.10453E-04  2244   0.675E-02
   1 F= -.53327152E+03 E0= -.53327152E+03  d E =-.467829E-71

band    98 # energy   -0.11305170 # occ.  2.00000000
ion      s     py     pz     px    dxy    dyz    dz2    dxz  x2-y2  fy3x2   fxyz   fyz2    fz3   fxz2   fzx2    fx3    tot
    1  0.000  0.000  0.000  0.000  0.000  0.001  0.000  0.003  0.000  0.000  0.000  0.000  0.000  0.000  0.000  0.000  0.004
    2  0.000  0.000  0.000  0.000  0.000  0.000  0.000  0.000  0.000  0.000  0.000  0.000  0.000  0.000  0.000  0.000  0.000
    3  0.000  0.001  0.011  0.038  0.000  0.000  0.000  0.000  0.000  0.000  0.000  0.000  0.000  0.000  0.000  0.000  0.050
    4  0.000  0.001  0.011  0.038  0.000  0.000  0.000  0.000  0.000  0.000  0.000  0.000  0.000  0.000  0.000  0.000  0.050
    5  0.000  0.003  0.038  0.031  0.000  0.000  0.000  0.000  0.000  0.000  0.000  0.000  0.000  0.000  0.000  0.000  0.073
    6  0.000  0.003  0.038  0.031  0.000  0.000  0.000  0.000  0.000  0.000  0.000  0.000  0.000  0.000  0.000  0.000  0.073
    7  0.000  0.001  0.011  0.038  0.000  0.000  0.000  0.000  0.000  0.000  0.000  0.000  0.000  0.000  0.000  0.000  0.050
    8  0.000  0.001  0.011  0.038  0.000  0.000  0.000  0.000  0.000  0.000  0.000  0.000  0.000  0.000  0.000  0.000  0.050
    9  0.000  0.003  0.038  0.031  0.000  0.000  0.000  0.000  0.000  0.000  0.000  0.000  0.000  0.000  0.000  0.000  0.073
   10  0.000  0.003  0.038  0.031  0.000  0.000  0.000  0.000  0.000  0.000  0.000  0.000  0.000  0.000  0.000  0.000  0.073
   11  0.000  0.000  0.066  0.000  0.000  0.000  0.000  0.000  0.000  0.000  0.000  0.000  0.000  0.000  0.000  0.000  0.066
   12  0.000  0.000  0.066  0.000  0.000  0.000  0.000  0.000  0.000  0.000  0.000  0.000  0.000  0.000  0.000  0.000  0.066
   13  0.000  0.000  0.003  0.000  0.000  0.000  0.000  0.000  0.000  0.000  0.000  0.000  0.000  0.000  0.000  0.000  0.003
   14  0.000  0.000  0.003  0.000  0.000  0.000  0.000  0.000  0.000  0.000  0.000  0.000  0.000  0.000  0.000  0.000  0.003
   15  0.000  0.000  0.000  0.000  0.000  0.000  0.000  0.002  0.000  0.000  0.000  0.000  0.000  0.000  0.000  0.000  0.002
   16  0.000  0.000  0.000  0.000  0.000  0.000  0.000  0.000  0.000  0.000  0.000  0.000  0.000  0.000  0.000  0.000  0.000
   17  0.000  0.000  0.000  0.000  0.000  0.000  0.000  0.001  0.000  0.000  0.000  0.000  0.000  0.000  0.000  0.000  0.001
   18  0.000  0.000  0.000  0.000  0.000  0.000  0.000  0.001  0.000  0.000  0.000  0.000  0.000  0.000  0.000  0.000  0.001
   19  0.000  0.000  0.000  0.000  0.000  0.000  0.000  0.000  0.000  0.000  0.000  0.000  0.000  0.000  0.000  0.000  0.001
   20  0.000  0.000  0.000  0.000  0.000  0.000  0.000  0.000  0.000  0.000  0.000  0.000  0.000  0.000  0.000  0.000  0.001
tot    0.000  0.019  0.333  0.276  0.000  0.001  0.000  0.007  0.000  0.000  0.000  0.000  0.000  0.000  0.000  0.000  0.637
```

In LAK, on a 4×3×3 mesh, the highest filled level is at 0.3327 eV. The settings and the last cycles are below, and then, as a sample of VASP's projections, those of the highest filled band at the first k-point. The atoms are 2 Sc, 12 Br, 6 Tl, in that order.

```
ENCUT = 500
ISMEAR = 0
SIGMA = 0.03
METAGGA = LAK
LORBIT = 1
RWIGS = 1.45 1.2 1.45

       N       E                     dE             d eps       ncg     rms          rms(c)
DAV:   7     0.508589413042E+03   -0.74646E-04   -0.10446E-03  2960   0.133E-01    0.296E-02
DAV:   8     0.508589419231E+03    0.61892E-05   -0.12241E-04  2504   0.749E-02
   1 F= 0.50858942E+03 E0= 0.50858942E+03  d E =-.281904E-12

band    98 # energy   -0.02955075 # occ.  2.00000000
ion      s     py     pz     px    dxy    dyz    dz2    dxz  x2-y2  fy3x2   fxyz   fyz2    fz3   fxz2   fzx2    fx3    tot
    1  0.000  0.000  0.000  0.000  0.000  0.001  0.000  0.002  0.000  0.000  0.000  0.000  0.000  0.000  0.000  0.000  0.003
    2  0.000  0.000  0.000  0.000  0.000  0.001  0.000  0.000  0.000  0.000  0.000  0.000  0.000  0.000  0.000  0.000  0.001
    3  0.000  0.007  0.015  0.032  0.000  0.000  0.000  0.000  0.000  0.000  0.000  0.000  0.000  0.000  0.000  0.000  0.054
    4  0.000  0.007  0.015  0.032  0.000  0.000  0.000  0.000  0.000  0.000  0.000  0.000  0.000  0.000  0.000  0.000  0.054
    5  0.000  0.010  0.034  0.025  0.000  0.000  0.000  0.000  0.000  0.000  0.000  0.000  0.000  0.000  0.000  0.000  0.069
    6  0.000  0.010  0.034  0.025  0.000  0.000  0.000  0.000  0.000  0.000  0.000  0.000  0.000  0.000  0.000  0.000  0.069
    7  0.000  0.007  0.015  0.032  0.000  0.000  0.000  0.000  0.000  0.000  0.000  0.000  0.000  0.000  0.000  0.000  0.054
    8  0.000  0.007  0.015  0.032  0.000  0.000  0.000  0.000  0.000  0.000  0.000  0.000  0.000  0.000  0.000  0.000  0.054
    9  0.000  0.010  0.034  0.025  0.000  0.000  0.000  0.000  0.000  0.000  0.000  0.000  0.000  0.000  0.000  0.000  0.069
   10  0.000  0.010  0.034  0.025  0.000  0.000  0.000  0.000  0.000  0.000  0.000  0.000  0.000  0.000  0.000  0.000  0.069
   11  0.000  0.000  0.053  0.000  0.000  0.000  0.000  0.000  0.000  0.000  0.000  0.000  0.000  0.000  0.000  0.000  0.053
   12  0.000  0.000  0.053  0.000  0.000  0.000  0.000  0.000  0.000  0.000  0.000  0.000  0.000  0.000  0.000  0.000  0.053
   13  0.000  0.000  0.015  0.000  0.000  0.000  0.000  0.000  0.000  0.000  0.000  0.000  0.000  0.000  0.000  0.000  0.015
   14  0.000  0.000  0.015  0.000  0.000  0.000  0.000  0.000  0.000  0.000  0.000  0.000  0.000  0.000  0.000  0.000  0.015
   15  0.000  0.000  0.000  0.000  0.000  0.000  0.000  0.002  0.000  0.000  0.000  0.000  0.000  0.000  0.000  0.000  0.002
   16  0.000  0.000  0.000  0.000  0.000  0.000  0.000  0.000  0.000  0.000  0.000  0.000  0.000  0.000  0.000  0.000  0.001
   17  0.000  0.000  0.000  0.000  0.000  0.000  0.000  0.000  0.000  0.000  0.000  0.000  0.000  0.000  0.000  0.000  0.001
   18  0.000  0.000  0.000  0.000  0.000  0.000  0.000  0.000  0.000  0.000  0.000  0.000  0.000  0.000  0.000  0.000  0.001
   19  0.000  0.000  0.000  0.000  0.000  0.000  0.000  0.000  0.000  0.000  0.000  0.000  0.000  0.000  0.000  0.000  0.001
   20  0.000  0.000  0.000  0.000  0.000  0.000  0.000  0.000  0.000  0.000  0.000  0.000  0.000  0.000  0.000  0.000  0.001
tot    0.000  0.068  0.330  0.228  0.000  0.002  0.000  0.006  0.000  0.000  0.000  0.000  0.000  0.000  0.000  0.000  0.634
```

The filled states of r²SCAN, per eV and atom, summed from VASP's projections with a Gaussian of standard deviation 0.15 eV, and the two spectra in barns per eV and atom, are below. Rows with next to no filled states are left out.

| Binding energy (eV) | Sc s | Sc p | Sc d | Br s | Br p | Tl s | Tl p | Tl d | At 1.5 keV | At 6 keV |
| --- | --- | --- | --- | --- | --- | --- | --- | --- | --- | --- |
| -0.4 | 0.000 | 0.000 | 0.000 | 0.000 | 0.002 | 0.000 | 0.000 | 0.000 | 33.7 | 1.14 |
| -0.2 | 0.000 | 0.000 | 0.000 | 0.000 | 0.035 | 0.009 | 0.000 | 0.000 | 132 | 4.43 |
| 0.0 | 0.000 | 0.000 | 0.002 | 0.000 | 0.187 | 0.044 | 0.001 | 0.001 | 348 | 11.4 |
| 0.2 | 0.000 | 0.001 | 0.006 | 0.001 | 0.452 | 0.088 | 0.002 | 0.002 | 665 | 21.2 |
| 0.4 | 0.000 | 0.003 | 0.009 | 0.001 | 0.765 | 0.090 | 0.005 | 0.004 | 981 | 30.2 |
| 0.6 | 0.000 | 0.005 | 0.010 | 0.002 | 0.961 | 0.069 | 0.007 | 0.005 | 1160 | 35 |
| 0.8 | 0.001 | 0.005 | 0.014 | 0.002 | 0.884 | 0.065 | 0.009 | 0.006 | 1150 | 34.6 |
| 1.0 | 0.001 | 0.005 | 0.020 | 0.002 | 0.729 | 0.068 | 0.008 | 0.005 | 1030 | 31.2 |
| 1.2 | 0.001 | 0.006 | 0.023 | 0.002 | 0.637 | 0.065 | 0.009 | 0.005 | 895 | 27.4 |
| 1.4 | 0.001 | 0.006 | 0.026 | 0.002 | 0.529 | 0.058 | 0.009 | 0.004 | 784 | 24 |
| 1.6 | 0.001 | 0.007 | 0.040 | 0.002 | 0.466 | 0.044 | 0.008 | 0.004 | 737 | 22.4 |
| 1.8 | 0.001 | 0.010 | 0.068 | 0.003 | 0.560 | 0.036 | 0.009 | 0.005 | 765 | 22.7 |
| 2.0 | 0.002 | 0.013 | 0.065 | 0.004 | 0.599 | 0.023 | 0.012 | 0.005 | 808 | 23.7 |
| 2.2 | 0.002 | 0.016 | 0.047 | 0.004 | 0.616 | 0.019 | 0.015 | 0.006 | 810 | 23.6 |
| 2.4 | 0.003 | 0.015 | 0.039 | 0.004 | 0.575 | 0.016 | 0.018 | 0.005 | 741 | 21.6 |
| 2.6 | 0.005 | 0.010 | 0.030 | 0.003 | 0.445 | 0.013 | 0.016 | 0.003 | 596 | 17.6 |
| 2.8 | 0.013 | 0.005 | 0.012 | 0.004 | 0.268 | 0.012 | 0.009 | 0.002 | 428 | 12.9 |
| 3.0 | 0.021 | 0.002 | 0.003 | 0.005 | 0.184 | 0.013 | 0.004 | 0.001 | 288 | 8.92 |
| 3.2 | 0.015 | 0.001 | 0.002 | 0.003 | 0.117 | 0.011 | 0.003 | 0.001 | 175 | 5.6 |
| 3.4 | 0.003 | 0.000 | 0.000 | 0.001 | 0.026 | 0.004 | 0.001 | 0.000 | 91.9 | 3.32 |
| 3.6 | 0.000 | 0.000 | 0.000 | 0.000 | 0.007 | 0.015 | 0.000 | 0.000 | 79.4 | 4.07 |
| 3.8 | 0.001 | 0.000 | 0.001 | 0.002 | 0.031 | 0.084 | 0.000 | 0.000 | 156 | 9.1 |
| 4.0 | 0.003 | 0.001 | 0.003 | 0.005 | 0.087 | 0.241 | 0.001 | 0.001 | 268 | 15.9 |
| 4.2 | 0.002 | 0.001 | 0.003 | 0.006 | 0.111 | 0.312 | 0.001 | 0.001 | 315 | 18.7 |
| 4.4 | 0.001 | 0.001 | 0.002 | 0.004 | 0.069 | 0.187 | 0.001 | 0.001 | 267 | 15.8 |
| 4.6 | 0.001 | 0.001 | 0.002 | 0.003 | 0.050 | 0.131 | 0.001 | 0.001 | 190 | 11.2 |
| 4.8 | 0.000 | 0.000 | 0.001 | 0.002 | 0.031 | 0.086 | 0.001 | 0.001 | 132 | 7.8 |
| 5.0 | 0.001 | 0.000 | 0.001 | 0.002 | 0.026 | 0.075 | 0.000 | 0.001 | 89.5 | 5.3 |
| 5.2 | 0.000 | 0.000 | 0.000 | 0.001 | 0.011 | 0.031 | 0.000 | 0.000 | 49.8 | 2.95 |
| 5.4 | 0.000 | 0.000 | 0.000 | 0.000 | 0.001 | 0.003 | 0.000 | 0.000 | 18.7 | 1.11 |
| 9.2 | 0.000 | 0.000 | 0.000 | 0.000 | 0.000 | 0.000 | 0.000 | 0.006 | 1000 | 39 |
| 9.4 | 0.000 | 0.000 | 0.000 | 0.000 | 0.000 | 0.000 | 0.000 | 0.310 | 4260 | 165 |
| 9.6 | 0.000 | 0.000 | 0.000 | 0.004 | 0.001 | 0.000 | 0.000 | 3.053 | 10200 | 394 |
| 9.8 | 0.000 | 0.000 | 0.000 | 0.008 | 0.002 | 0.000 | 0.000 | 6.006 | 14000 | 543 |
| 10.0 | 0.000 | 0.000 | 0.000 | 0.005 | 0.002 | 0.000 | 0.000 | 3.752 | 11600 | 448 |
| 10.2 | 0.000 | 0.000 | 0.000 | 0.002 | 0.001 | 0.000 | 0.000 | 1.049 | 5910 | 229 |
| 10.4 | 0.000 | 0.000 | 0.000 | 0.000 | 0.000 | 0.000 | 0.000 | 0.095 | 1890 | 73.2 |
| 10.6 | 0.000 | 0.000 | 0.000 | 0.000 | 0.000 | 0.000 | 0.000 | 0.002 | 372 | 14.4 |
| 13.2 | 0.000 | 0.000 | 0.000 | 0.024 | 0.000 | 0.000 | 0.000 | 0.000 | 272 | 16.3 |
| 13.4 | 0.000 | 0.002 | 0.002 | 0.376 | 0.000 | 0.000 | 0.000 | 0.002 | 817 | 49.1 |
| 13.6 | 0.000 | 0.006 | 0.007 | 1.287 | 0.000 | 0.001 | 0.000 | 0.005 | 1470 | 88.1 |
| 13.8 | 0.001 | 0.008 | 0.006 | 1.457 | 0.000 | 0.001 | 0.001 | 0.006 | 1660 | 99.6 |
| 14.0 | 0.004 | 0.004 | 0.002 | 0.839 | 0.001 | 0.001 | 0.001 | 0.002 | 1260 | 75.5 |
| 14.2 | 0.004 | 0.001 | 0.000 | 0.375 | 0.001 | 0.001 | 0.000 | 0.001 | 680 | 40.9 |
| 14.4 | 0.001 | 0.000 | 0.000 | 0.079 | 0.000 | 0.000 | 0.000 | 0.000 | 266 | 16 |
| 14.6 | 0.000 | 0.000 | 0.000 | 0.004 | 0.000 | 0.000 | 0.000 | 0.000 | 70.6 | 4.25 |
| 28.2 | 0.000 | 0.014 | 0.000 | 0.000 | 0.000 | 0.000 | 0.000 | 0.000 | 255 | 3.38 |
| 28.4 | 0.000 | 0.339 | 0.000 | 0.000 | 0.000 | 0.000 | 0.000 | 0.000 | 774 | 10.3 |
| 28.6 | 0.000 | 1.410 | 0.000 | 0.001 | 0.001 | 0.000 | 0.000 | 0.000 | 1270 | 16.8 |
| 28.8 | 0.000 | 0.998 | 0.000 | 0.001 | 0.001 | 0.000 | 0.000 | 0.000 | 1130 | 14.9 |
| 29.0 | 0.000 | 0.120 | 0.000 | 0.000 | 0.000 | 0.000 | 0.000 | 0.000 | 539 | 7.15 |
| 29.2 | 0.000 | 0.002 | 0.000 | 0.000 | 0.000 | 0.000 | 0.000 | 0.000 | 140 | 1.85 |

The peaks at 1.5 keV are below. A peak's place in LAK is the energy that has the same share of the electrons above it.

| Phase | Binding energy (eV) | In LAK (eV) | Height (b/eV per atom) | Made of |
| --- | --- | --- | --- | --- |
| ScTl3Br6 | 0.7 ± <0.1 | 0.7 | 1180 | Br p 93% |
| ScTl3Br6 | 2.1 ± <0.1 | 2.1 | 817 | Br p 92% |
| ScTl3Br6 | 4.2 ± <0.1 | 4.2 | 315 | Tl s 62%, Br p 34% |
| ScTl3Br6 | 9.8 ± <0.1 | 9.8 | 14000 | Tl d 100% |
| ScTl3Br6 | 13.8 ± <0.1 | 13.8 | 1660 | Br s 99% |
| ScTl3Br6 | 28.7 ± 0.4 | 29.1 | 1290 | Sc p 100% |

### TlFeBr4, a competing phase

In r²SCAN+U, on a 4×3×3 mesh, the highest filled level is at -0.5493 eV. The settings and the last cycles are below, and then, as a sample of VASP's projections, those of the highest filled band of spin up at the first k-point. The atoms are 4 Fe, 16 Br, 4 Tl, in that order.

```
ENCUT = 500
ISMEAR = 0
SIGMA = 0.03
ISPIN = 2
LDAU = True
LDAUL = 2 -1 -1
LDAUU = 2.5 0.0 0.0
METAGGA = R2SCAN
LORBIT = 1
RWIGS = 1.32 1.2 1.45

       N       E                     dE             d eps       ncg     rms          rms(c)
DAV:  18    -0.502495569706E+03   -0.15592E-03   -0.47947E-04 11088   0.195E-01    0.397E-02
DAV:  19    -0.502495574439E+03   -0.47329E-05   -0.13279E-05  6056   0.101E-01
   1 F= -.50249557E+03 E0= -.50249557E+03  d E =-.242367-116  mag=    20.0000

band   128 # energy   -0.54932060 # occ.  1.00000000
ion      s     py     pz     px    dxy    dyz    dz2    dxz  x2-y2  fy3x2   fxyz   fyz2    fz3   fxz2   fzx2    fx3    tot
    1  0.000  0.000  0.001  0.000  0.004  0.000  0.004  0.000  0.002  0.000  0.000  0.000  0.000  0.000  0.000  0.000  0.012
    2  0.000  0.000  0.001  0.000  0.004  0.000  0.004  0.000  0.002  0.000  0.000  0.000  0.000  0.000  0.000  0.000  0.012
    3  0.000  0.000  0.001  0.000  0.004  0.000  0.004  0.000  0.002  0.000  0.000  0.000  0.000  0.000  0.000  0.000  0.012
    4  0.000  0.000  0.001  0.000  0.004  0.000  0.004  0.000  0.002  0.000  0.000  0.000  0.000  0.000  0.000  0.000  0.012
    5  0.000  0.001  0.000  0.011  0.000  0.000  0.000  0.000  0.000  0.000  0.000  0.000  0.000  0.000  0.000  0.000  0.012
    6  0.000  0.001  0.000  0.011  0.000  0.000  0.000  0.000  0.000  0.000  0.000  0.000  0.000  0.000  0.000  0.000  0.012
    7  0.000  0.001  0.000  0.011  0.000  0.000  0.000  0.000  0.000  0.000  0.000  0.000  0.000  0.000  0.000  0.000  0.012
    8  0.000  0.001  0.000  0.011  0.000  0.000  0.000  0.000  0.000  0.000  0.000  0.000  0.000  0.000  0.000  0.000  0.012
    9  0.000  0.000  0.036  0.006  0.000  0.000  0.000  0.000  0.000  0.000  0.000  0.000  0.000  0.000  0.000  0.000  0.042
   10  0.000  0.000  0.036  0.006  0.000  0.000  0.000  0.000  0.000  0.000  0.000  0.000  0.000  0.000  0.000  0.000  0.042
   11  0.000  0.000  0.036  0.006  0.000  0.000  0.000  0.000  0.000  0.000  0.000  0.000  0.000  0.000  0.000  0.000  0.042
   12  0.000  0.000  0.036  0.006  0.000  0.000  0.000  0.000  0.000  0.000  0.000  0.000  0.000  0.000  0.000  0.000  0.042
   13  0.000  0.000  0.036  0.006  0.000  0.000  0.000  0.000  0.000  0.000  0.000  0.000  0.000  0.000  0.000  0.000  0.042
   14  0.000  0.000  0.036  0.006  0.000  0.000  0.000  0.000  0.000  0.000  0.000  0.000  0.000  0.000  0.000  0.000  0.042
   15  0.000  0.000  0.036  0.006  0.000  0.000  0.000  0.000  0.000  0.000  0.000  0.000  0.000  0.000  0.000  0.000  0.042
   16  0.000  0.000  0.036  0.006  0.000  0.000  0.000  0.000  0.000  0.000  0.000  0.000  0.000  0.000  0.000  0.000  0.042
   17  0.000  0.001  0.000  0.011  0.000  0.000  0.000  0.000  0.000  0.000  0.000  0.000  0.000  0.000  0.000  0.000  0.012
   18  0.000  0.001  0.000  0.011  0.000  0.000  0.000  0.000  0.000  0.000  0.000  0.000  0.000  0.000  0.000  0.000  0.012
   19  0.000  0.001  0.000  0.011  0.000  0.000  0.000  0.000  0.000  0.000  0.000  0.000  0.000  0.000  0.000  0.000  0.012
   20  0.000  0.001  0.000  0.011  0.000  0.000  0.000  0.000  0.000  0.000  0.000  0.000  0.000  0.000  0.000  0.000  0.012
   21  0.059  0.000  0.000  0.000  0.000  0.000  0.000  0.000  0.000  0.000  0.000  0.000  0.000  0.000  0.000  0.000  0.060
   22  0.059  0.000  0.000  0.000  0.000  0.000  0.000  0.000  0.000  0.000  0.000  0.000  0.000  0.000  0.000  0.000  0.060
   23  0.059  0.000  0.000  0.000  0.000  0.000  0.000  0.000  0.000  0.000  0.000  0.000  0.000  0.000  0.000  0.000  0.060
   24  0.059  0.000  0.000  0.000  0.000  0.000  0.000  0.000  0.000  0.000  0.000  0.000  0.000  0.000  0.000  0.000  0.060
tot    0.238  0.007  0.291  0.137  0.017  0.001  0.017  0.000  0.008  0.000  0.000  0.000  0.001  0.000  0.000  0.000  0.716
```

In LAK+U, on a 4×3×3 mesh, the highest filled level is at -0.5104 eV. The settings and the last cycles are below, and then, as a sample of VASP's projections, those of the highest filled band of spin up at the first k-point. The atoms are 4 Fe, 16 Br, 4 Tl, in that order.

```
ENCUT = 500
ISMEAR = 0
SIGMA = 0.03
ISPIN = 2
LDAU = True
LDAUL = 2 -1 -1
LDAUU = 2.5 0.0 0.0
METAGGA = LAK
LORBIT = 1
RWIGS = 1.32 1.2 1.45

       N       E                     dE             d eps       ncg     rms          rms(c)
DAV:  20     0.492032698648E+03   -0.27767E-04   -0.29107E-05  6024   0.203E-01    0.335E-02
DAV:  21     0.492032702533E+03    0.38850E-05   -0.43595E-05  6424   0.871E-02
   1 F= 0.49203270E+03 E0= 0.49203270E+03  d E =-.725543-113  mag=    20.0000

band   128 # energy   -0.51035759 # occ.  1.00000000
ion      s     py     pz     px    dxy    dyz    dz2    dxz  x2-y2  fy3x2   fxyz   fyz2    fz3   fxz2   fzx2    fx3    tot
    1  0.000  0.000  0.001  0.000  0.004  0.000  0.004  0.000  0.002  0.000  0.000  0.000  0.000  0.000  0.000  0.000  0.010
    2  0.000  0.000  0.001  0.000  0.004  0.000  0.004  0.000  0.002  0.000  0.000  0.000  0.000  0.000  0.000  0.000  0.010
    3  0.000  0.000  0.001  0.000  0.004  0.000  0.004  0.000  0.002  0.000  0.000  0.000  0.000  0.000  0.000  0.000  0.010
    4  0.000  0.000  0.001  0.000  0.004  0.000  0.004  0.000  0.002  0.000  0.000  0.000  0.000  0.000  0.000  0.000  0.010
    5  0.000  0.001  0.000  0.011  0.000  0.000  0.000  0.000  0.000  0.000  0.000  0.000  0.000  0.000  0.000  0.000  0.012
    6  0.000  0.001  0.000  0.011  0.000  0.000  0.000  0.000  0.000  0.000  0.000  0.000  0.000  0.000  0.000  0.000  0.012
    7  0.000  0.001  0.000  0.011  0.000  0.000  0.000  0.000  0.000  0.000  0.000  0.000  0.000  0.000  0.000  0.000  0.012
    8  0.000  0.001  0.000  0.011  0.000  0.000  0.000  0.000  0.000  0.000  0.000  0.000  0.000  0.000  0.000  0.000  0.012
    9  0.000  0.000  0.035  0.006  0.000  0.000  0.000  0.000  0.000  0.000  0.000  0.000  0.000  0.000  0.000  0.000  0.041
   10  0.000  0.000  0.035  0.006  0.000  0.000  0.000  0.000  0.000  0.000  0.000  0.000  0.000  0.000  0.000  0.000  0.041
   11  0.000  0.000  0.035  0.006  0.000  0.000  0.000  0.000  0.000  0.000  0.000  0.000  0.000  0.000  0.000  0.000  0.041
   12  0.000  0.000  0.035  0.006  0.000  0.000  0.000  0.000  0.000  0.000  0.000  0.000  0.000  0.000  0.000  0.000  0.041
   13  0.000  0.000  0.035  0.006  0.000  0.000  0.000  0.000  0.000  0.000  0.000  0.000  0.000  0.000  0.000  0.000  0.041
   14  0.000  0.000  0.035  0.006  0.000  0.000  0.000  0.000  0.000  0.000  0.000  0.000  0.000  0.000  0.000  0.000  0.041
   15  0.000  0.000  0.035  0.006  0.000  0.000  0.000  0.000  0.000  0.000  0.000  0.000  0.000  0.000  0.000  0.000  0.041
   16  0.000  0.000  0.035  0.006  0.000  0.000  0.000  0.000  0.000  0.000  0.000  0.000  0.000  0.000  0.000  0.000  0.041
   17  0.000  0.001  0.000  0.011  0.000  0.000  0.000  0.000  0.000  0.000  0.000  0.000  0.000  0.000  0.000  0.000  0.012
   18  0.000  0.001  0.000  0.011  0.000  0.000  0.000  0.000  0.000  0.000  0.000  0.000  0.000  0.000  0.000  0.000  0.012
   19  0.000  0.001  0.000  0.011  0.000  0.000  0.000  0.000  0.000  0.000  0.000  0.000  0.000  0.000  0.000  0.000  0.012
   20  0.000  0.001  0.000  0.011  0.000  0.000  0.000  0.000  0.000  0.000  0.000  0.000  0.000  0.000  0.000  0.000  0.012
   21  0.062  0.000  0.000  0.000  0.000  0.000  0.000  0.000  0.000  0.000  0.000  0.000  0.000  0.000  0.000  0.000  0.062
   22  0.062  0.000  0.000  0.000  0.000  0.000  0.000  0.000  0.000  0.000  0.000  0.000  0.000  0.000  0.000  0.000  0.062
   23  0.062  0.000  0.000  0.000  0.000  0.000  0.000  0.000  0.000  0.000  0.000  0.000  0.000  0.000  0.000  0.000  0.062
   24  0.062  0.000  0.000  0.000  0.000  0.000  0.000  0.000  0.000  0.000  0.000  0.000  0.000  0.000  0.000  0.000  0.062
tot    0.248  0.007  0.282  0.139  0.015  0.001  0.015  0.000  0.006  0.000  0.000  0.000  0.001  0.000  0.000  0.000  0.713
```

The filled states of r²SCAN+U, per eV and atom, summed from VASP's projections with a Gaussian of standard deviation 0.15 eV, and the two spectra in barns per eV and atom, are below. Rows with next to no filled states are left out.

| Binding energy (eV) | Fe s | Fe p | Fe d | Br s | Br p | Br d | Tl s | Tl p | Tl d | At 1.5 keV | At 6 keV |
| --- | --- | --- | --- | --- | --- | --- | --- | --- | --- | --- | --- |
| -0.4 | 0.000 | 0.000 | 0.000 | 0.000 | 0.001 | 0.000 | 0.000 | 0.000 | 0.000 | 25.8 | 0.918 |
| -0.2 | 0.000 | 0.000 | 0.002 | 0.000 | 0.022 | 0.000 | 0.008 | 0.000 | 0.000 | 107 | 3.71 |
| 0.0 | 0.000 | 0.001 | 0.011 | 0.000 | 0.143 | 0.000 | 0.049 | 0.000 | 0.000 | 289 | 9.66 |
| 0.2 | 0.000 | 0.003 | 0.030 | 0.001 | 0.361 | 0.000 | 0.089 | 0.001 | 0.001 | 561 | 17.7 |
| 0.4 | 0.000 | 0.005 | 0.051 | 0.001 | 0.624 | 0.000 | 0.071 | 0.002 | 0.002 | 864 | 25.7 |
| 0.6 | 0.001 | 0.008 | 0.063 | 0.001 | 0.879 | 0.000 | 0.039 | 0.003 | 0.003 | 1120 | 32 |
| 0.8 | 0.001 | 0.010 | 0.069 | 0.001 | 1.008 | 0.000 | 0.027 | 0.004 | 0.005 | 1260 | 35.2 |
| 1.0 | 0.001 | 0.011 | 0.077 | 0.002 | 0.970 | 0.001 | 0.025 | 0.006 | 0.005 | 1250 | 34.6 |
| 1.2 | 0.001 | 0.011 | 0.086 | 0.002 | 0.832 | 0.001 | 0.022 | 0.008 | 0.004 | 1120 | 30.9 |
| 1.4 | 0.001 | 0.010 | 0.080 | 0.002 | 0.667 | 0.001 | 0.015 | 0.009 | 0.003 | 942 | 26 |
| 1.6 | 0.001 | 0.010 | 0.074 | 0.003 | 0.539 | 0.001 | 0.012 | 0.008 | 0.002 | 798 | 21.9 |
| 1.8 | 0.001 | 0.014 | 0.075 | 0.003 | 0.474 | 0.001 | 0.012 | 0.006 | 0.002 | 742 | 20.3 |
| 2.0 | 0.001 | 0.027 | 0.092 | 0.004 | 0.534 | 0.002 | 0.012 | 0.006 | 0.002 | 778 | 21.1 |
| 2.2 | 0.002 | 0.041 | 0.109 | 0.006 | 0.618 | 0.002 | 0.011 | 0.007 | 0.002 | 837 | 22.6 |
| 2.4 | 0.002 | 0.047 | 0.096 | 0.007 | 0.620 | 0.002 | 0.009 | 0.007 | 0.002 | 829 | 22.4 |
| 2.6 | 0.002 | 0.044 | 0.071 | 0.005 | 0.547 | 0.001 | 0.007 | 0.007 | 0.002 | 710 | 19.2 |
| 2.8 | 0.002 | 0.031 | 0.046 | 0.003 | 0.362 | 0.001 | 0.004 | 0.005 | 0.001 | 494 | 13.5 |
| 3.0 | 0.002 | 0.009 | 0.014 | 0.001 | 0.108 | 0.000 | 0.005 | 0.002 | 0.000 | 284 | 8.26 |
| 3.2 | 0.014 | 0.001 | 0.003 | 0.004 | 0.062 | 0.000 | 0.019 | 0.001 | 0.000 | 205 | 7.01 |
| 3.4 | 0.041 | 0.001 | 0.004 | 0.010 | 0.147 | 0.001 | 0.039 | 0.001 | 0.001 | 242 | 8.96 |
| 3.6 | 0.054 | 0.001 | 0.005 | 0.012 | 0.180 | 0.001 | 0.038 | 0.001 | 0.001 | 281 | 10.5 |
| 3.8 | 0.046 | 0.001 | 0.005 | 0.008 | 0.140 | 0.001 | 0.030 | 0.001 | 0.001 | 281 | 11.1 |
| 4.0 | 0.033 | 0.001 | 0.010 | 0.006 | 0.114 | 0.001 | 0.079 | 0.000 | 0.000 | 288 | 12.7 |
| 4.2 | 0.026 | 0.002 | 0.018 | 0.006 | 0.133 | 0.001 | 0.185 | 0.000 | 0.000 | 303 | 14.6 |
| 4.4 | 0.019 | 0.002 | 0.014 | 0.004 | 0.116 | 0.001 | 0.177 | 0.000 | 0.000 | 257 | 12.9 |
| 4.6 | 0.007 | 0.001 | 0.004 | 0.001 | 0.042 | 0.000 | 0.064 | 0.000 | 0.000 | 148 | 7.57 |
| 4.8 | 0.001 | 0.000 | 0.000 | 0.000 | 0.005 | 0.000 | 0.007 | 0.000 | 0.000 | 53.9 | 2.76 |
| 5.4 | 0.000 | 0.000 | 0.001 | 0.000 | 0.000 | 0.000 | 0.000 | 0.000 | 0.000 | 33.7 | 0.283 |
| 5.6 | 0.000 | 0.000 | 0.065 | 0.000 | 0.003 | 0.000 | 0.000 | 0.000 | 0.000 | 153 | 1.29 |
| 5.8 | 0.000 | 0.000 | 0.791 | 0.005 | 0.038 | 0.002 | 0.001 | 0.000 | 0.000 | 381 | 3.32 |
| 6.0 | 0.000 | 0.001 | 1.826 | 0.013 | 0.100 | 0.005 | 0.004 | 0.000 | 0.001 | 524 | 4.69 |
| 6.2 | 0.000 | 0.000 | 0.833 | 0.006 | 0.053 | 0.002 | 0.003 | 0.000 | 0.000 | 397 | 3.66 |
| 6.4 | 0.000 | 0.000 | 0.077 | 0.001 | 0.006 | 0.000 | 0.000 | 0.000 | 0.000 | 166 | 1.57 |
| 6.6 | 0.000 | 0.000 | 0.001 | 0.000 | 0.000 | 0.000 | 0.000 | 0.000 | 0.000 | 38.3 | 0.372 |
| 9.0 | 0.000 | 0.000 | 0.000 | 0.000 | 0.000 | 0.000 | 0.000 | 0.000 | 0.001 | 382 | 14.8 |
| 9.2 | 0.000 | 0.000 | 0.000 | 0.000 | 0.000 | 0.000 | 0.000 | 0.000 | 0.063 | 1980 | 76.9 |
| 9.4 | 0.000 | 0.000 | 0.000 | 0.002 | 0.001 | 0.000 | 0.000 | 0.000 | 1.223 | 5580 | 216 |
| 9.6 | 0.000 | 0.000 | 0.000 | 0.005 | 0.002 | 0.000 | 0.000 | 0.000 | 4.080 | 8490 | 329 |
| 9.8 | 0.000 | 0.000 | 0.000 | 0.003 | 0.001 | 0.000 | 0.000 | 0.000 | 2.328 | 6980 | 271 |
| 10.0 | 0.000 | 0.000 | 0.000 | 0.000 | 0.000 | 0.000 | 0.000 | 0.000 | 0.227 | 3110 | 120 |
| 10.2 | 0.000 | 0.000 | 0.000 | 0.000 | 0.000 | 0.000 | 0.000 | 0.000 | 0.004 | 747 | 29 |
| 13.4 | 0.000 | 0.000 | 0.000 | 0.027 | 0.000 | 0.000 | 0.000 | 0.000 | 0.000 | 252 | 15.1 |
| 13.6 | 0.000 | 0.004 | 0.004 | 0.352 | 0.001 | 0.000 | 0.000 | 0.000 | 0.001 | 758 | 45.3 |
| 13.8 | 0.002 | 0.014 | 0.014 | 1.121 | 0.002 | 0.000 | 0.000 | 0.000 | 0.002 | 1430 | 85.7 |
| 14.0 | 0.008 | 0.016 | 0.022 | 1.538 | 0.003 | 0.000 | 0.001 | 0.000 | 0.003 | 1800 | 108 |
| 14.2 | 0.015 | 0.010 | 0.015 | 1.222 | 0.003 | 0.000 | 0.001 | 0.000 | 0.002 | 1560 | 93 |
| 14.4 | 0.013 | 0.002 | 0.003 | 0.518 | 0.002 | 0.000 | 0.001 | 0.000 | 0.000 | 930 | 55.7 |
| 14.6 | 0.004 | 0.000 | 0.000 | 0.128 | 0.001 | 0.000 | 0.000 | 0.000 | 0.000 | 386 | 23.1 |
| 14.8 | 0.000 | 0.000 | 0.000 | 0.011 | 0.000 | 0.000 | 0.000 | 0.000 | 0.000 | 109 | 6.54 |

The peaks at 1.5 keV are below. A peak's place in LAK is the energy that has the same share of the electrons above it.

| Phase | Binding energy (eV) | In LAK (eV) | Height (b/eV per atom) | Made of |
| --- | --- | --- | --- | --- |
| TlFeBr4 | 0.9 ± <0.1 | 0.9 | 1270 | Br p 94% |
| TlFeBr4 | 2.3 ± <0.1 | 2.3 | 845 | Br p 88% |
| TlFeBr4 | 4.2 ± <0.1 | 4.2 | 303 | Br p 50%, Tl s 38% |
| TlFeBr4 | 6.0 ± 0.3 | 6.3 | 524 | Fe d 82%, Br p 15% |
| TlFeBr4 | 9.6 ± <0.1 | 9.6 | 8490 | Tl d 100% |
| TlFeBr4 | 14.0 ± <0.1 | 14.0 | 1800 | Br s 98% |

### ScTl3Cl6, a competing phase

In r²SCAN, on a 4×3×3 mesh, the highest filled level is at 0.6538 eV. The settings and the last cycles are below, and then, as a sample of VASP's projections, those of the highest filled band at the first k-point. The atoms are 12 Cl, 2 Sc, 6 Tl, in that order.

```
ENCUT = 500
ISMEAR = 0
SIGMA = 0.03
METAGGA = R2SCAN
LORBIT = 1
RWIGS = 1.1 1.45 1.45

       N       E                     dE             d eps       ncg     rms          rms(c)
DAV:   5    -0.453178021835E+03   -0.15056E-03   -0.11145E-03  3312   0.221E-01    0.617E-02
DAV:   6    -0.453178034988E+03   -0.13153E-04   -0.18930E-04  2704   0.111E-01
   1 F= -.45317803E+03 E0= -.45317803E+03  d E =-.151072E-15

band    98 # energy    0.29782266 # occ.  2.00000000
ion      s     py     pz     px    dxy    dyz    dz2    dxz  x2-y2  fy3x2   fxyz   fyz2    fz3   fxz2   fzx2    fx3    tot
    1  0.000  0.009  0.020  0.000  0.000  0.000  0.000  0.000  0.000  0.000  0.000  0.000  0.000  0.000  0.000  0.000  0.030
    2  0.000  0.009  0.020  0.000  0.000  0.000  0.000  0.000  0.000  0.000  0.000  0.000  0.000  0.000  0.000  0.000  0.030
    3  0.000  0.000  0.020  0.009  0.000  0.000  0.000  0.000  0.000  0.000  0.000  0.000  0.000  0.000  0.000  0.000  0.030
    4  0.000  0.000  0.020  0.009  0.000  0.000  0.000  0.000  0.000  0.000  0.000  0.000  0.000  0.000  0.000  0.000  0.030
    5  0.000  0.009  0.020  0.000  0.000  0.000  0.000  0.000  0.000  0.000  0.000  0.000  0.000  0.000  0.000  0.000  0.030
    6  0.000  0.009  0.020  0.000  0.000  0.000  0.000  0.000  0.000  0.000  0.000  0.000  0.000  0.000  0.000  0.000  0.030
    7  0.000  0.000  0.020  0.009  0.000  0.000  0.000  0.000  0.000  0.000  0.000  0.000  0.000  0.000  0.000  0.000  0.030
    8  0.000  0.000  0.020  0.009  0.000  0.000  0.000  0.000  0.000  0.000  0.000  0.000  0.000  0.000  0.000  0.000  0.030
    9  0.000  0.021  0.000  0.015  0.000  0.000  0.000  0.000  0.000  0.000  0.000  0.000  0.000  0.000  0.000  0.000  0.036
   10  0.000  0.021  0.000  0.015  0.000  0.000  0.000  0.000  0.000  0.000  0.000  0.000  0.000  0.000  0.000  0.000  0.036
   11  0.000  0.015  0.000  0.021  0.000  0.000  0.000  0.000  0.000  0.000  0.000  0.000  0.000  0.000  0.000  0.000  0.036
   12  0.000  0.015  0.000  0.021  0.000  0.000  0.000  0.000  0.000  0.000  0.000  0.000  0.000  0.000  0.000  0.000  0.036
   13  0.000  0.000  0.000  0.000  0.014  0.000  0.003  0.000  0.009  0.000  0.000  0.000  0.000  0.000  0.000  0.000  0.026
   14  0.000  0.000  0.000  0.000  0.014  0.000  0.003  0.000  0.009  0.000  0.000  0.000  0.000  0.000  0.000  0.000  0.026
   15  0.037  0.000  0.000  0.000  0.000  0.000  0.000  0.000  0.001  0.000  0.000  0.000  0.000  0.000  0.000  0.000  0.037
   16  0.037  0.000  0.000  0.000  0.000  0.000  0.000  0.000  0.001  0.000  0.000  0.000  0.000  0.000  0.000  0.000  0.037
   17  0.051  0.000  0.000  0.000  0.000  0.000  0.000  0.000  0.000  0.000  0.000  0.000  0.000  0.000  0.000  0.000  0.052
   18  0.051  0.000  0.000  0.000  0.000  0.000  0.000  0.000  0.000  0.000  0.000  0.000  0.000  0.000  0.000  0.000  0.052
   19  0.051  0.000  0.000  0.000  0.000  0.000  0.000  0.000  0.000  0.000  0.000  0.000  0.000  0.000  0.000  0.000  0.052
   20  0.051  0.000  0.000  0.000  0.000  0.000  0.000  0.000  0.000  0.000  0.000  0.000  0.000  0.000  0.000  0.000  0.052
tot    0.279  0.109  0.164  0.109  0.028  0.000  0.008  0.000  0.020  0.000  0.000  0.000  0.000  0.000  0.000  0.000  0.720
```

In LAK, on a 4×3×3 mesh, the highest filled level is at 0.6654 eV. The settings and the last cycles are below, and then, as a sample of VASP's projections, those of the highest filled band at the first k-point. The atoms are 12 Cl, 2 Sc, 6 Tl, in that order.

```
ENCUT = 500
ISMEAR = 0
SIGMA = 0.03
METAGGA = LAK
LORBIT = 1
RWIGS = 1.1 1.45 1.45

       N       E                     dE             d eps       ncg     rms          rms(c)
DAV:   6     0.298486400789E+03   -0.15236E-04   -0.34339E-04  2864   0.103E-01    0.594E-02
DAV:   7     0.298486400019E+03   -0.77020E-06   -0.19978E-05  1536   0.340E-02
   1 F= 0.29848640E+03 E0= 0.29848640E+03  d E =-.485377E-31

band    98 # energy    0.32918097 # occ.  2.00000000
ion      s     py     pz     px    dxy    dyz    dz2    dxz  x2-y2  fy3x2   fxyz   fyz2    fz3   fxz2   fzx2    fx3    tot
    1  0.000  0.009  0.021  0.000  0.000  0.000  0.000  0.000  0.000  0.000  0.000  0.000  0.000  0.000  0.000  0.000  0.030
    2  0.000  0.009  0.021  0.000  0.000  0.000  0.000  0.000  0.000  0.000  0.000  0.000  0.000  0.000  0.000  0.000  0.030
    3  0.000  0.000  0.021  0.009  0.000  0.000  0.000  0.000  0.000  0.000  0.000  0.000  0.000  0.000  0.000  0.000  0.030
    4  0.000  0.000  0.021  0.009  0.000  0.000  0.000  0.000  0.000  0.000  0.000  0.000  0.000  0.000  0.000  0.000  0.030
    5  0.000  0.009  0.021  0.000  0.000  0.000  0.000  0.000  0.000  0.000  0.000  0.000  0.000  0.000  0.000  0.000  0.030
    6  0.000  0.009  0.021  0.000  0.000  0.000  0.000  0.000  0.000  0.000  0.000  0.000  0.000  0.000  0.000  0.000  0.030
    7  0.000  0.000  0.021  0.009  0.000  0.000  0.000  0.000  0.000  0.000  0.000  0.000  0.000  0.000  0.000  0.000  0.030
    8  0.000  0.000  0.021  0.009  0.000  0.000  0.000  0.000  0.000  0.000  0.000  0.000  0.000  0.000  0.000  0.000  0.030
    9  0.000  0.020  0.000  0.014  0.000  0.000  0.000  0.000  0.000  0.000  0.000  0.000  0.000  0.000  0.000  0.000  0.035
   10  0.000  0.020  0.000  0.014  0.000  0.000  0.000  0.000  0.000  0.000  0.000  0.000  0.000  0.000  0.000  0.000  0.035
   11  0.000  0.014  0.000  0.020  0.000  0.000  0.000  0.000  0.000  0.000  0.000  0.000  0.000  0.000  0.000  0.000  0.035
   12  0.000  0.014  0.000  0.020  0.000  0.000  0.000  0.000  0.000  0.000  0.000  0.000  0.000  0.000  0.000  0.000  0.035
   13  0.000  0.000  0.000  0.000  0.013  0.000  0.003  0.000  0.009  0.000  0.000  0.000  0.000  0.000  0.000  0.000  0.024
   14  0.000  0.000  0.000  0.000  0.013  0.000  0.003  0.000  0.009  0.000  0.000  0.000  0.000  0.000  0.000  0.000  0.024
   15  0.038  0.000  0.000  0.000  0.000  0.000  0.000  0.000  0.001  0.000  0.000  0.000  0.000  0.000  0.000  0.000  0.039
   16  0.038  0.000  0.000  0.000  0.000  0.000  0.000  0.000  0.001  0.000  0.000  0.000  0.000  0.000  0.000  0.000  0.039
   17  0.052  0.000  0.000  0.000  0.000  0.000  0.000  0.000  0.000  0.000  0.000  0.000  0.000  0.000  0.000  0.000  0.053
   18  0.052  0.000  0.000  0.000  0.000  0.000  0.000  0.000  0.000  0.000  0.000  0.000  0.000  0.000  0.000  0.000  0.053
   19  0.052  0.000  0.000  0.000  0.000  0.000  0.000  0.000  0.000  0.000  0.000  0.000  0.000  0.000  0.000  0.000  0.053
   20  0.052  0.000  0.000  0.000  0.000  0.000  0.000  0.000  0.000  0.000  0.000  0.000  0.000  0.000  0.000  0.000  0.053
tot    0.287  0.106  0.167  0.106  0.027  0.000  0.008  0.000  0.019  0.000  0.000  0.000  0.000  0.000  0.000  0.000  0.720
```

The filled states of r²SCAN, per eV and atom, summed from VASP's projections with a Gaussian of standard deviation 0.15 eV, and the two spectra in barns per eV and atom, are below. Rows with next to no filled states are left out.

| Binding energy (eV) | Cl s | Cl p | Sc s | Sc p | Sc d | Sc f | Tl s | Tl p | Tl d | At 1.5 keV | At 6 keV |
| --- | --- | --- | --- | --- | --- | --- | --- | --- | --- | --- | --- |
| -0.4 | 0.000 | 0.001 | 0.000 | 0.000 | 0.000 | 0.000 | 0.001 | 0.000 | 0.000 | 19.2 | 0.707 |
| -0.2 | 0.000 | 0.032 | 0.000 | 0.000 | 0.000 | 0.000 | 0.013 | 0.000 | 0.000 | 72.8 | 2.68 |
| 0.0 | 0.001 | 0.191 | 0.000 | 0.001 | 0.003 | 0.001 | 0.080 | 0.001 | 0.001 | 171 | 6.19 |
| 0.2 | 0.001 | 0.353 | 0.000 | 0.001 | 0.008 | 0.002 | 0.145 | 0.001 | 0.001 | 279 | 9.48 |
| 0.4 | 0.001 | 0.423 | 0.000 | 0.002 | 0.009 | 0.002 | 0.133 | 0.002 | 0.002 | 378 | 11.1 |
| 0.6 | 0.001 | 0.716 | 0.000 | 0.003 | 0.009 | 0.003 | 0.107 | 0.004 | 0.004 | 489 | 11.7 |
| 0.8 | 0.002 | 1.051 | 0.001 | 0.005 | 0.010 | 0.005 | 0.088 | 0.006 | 0.006 | 576 | 11.9 |
| 1.0 | 0.002 | 0.981 | 0.001 | 0.006 | 0.012 | 0.005 | 0.080 | 0.008 | 0.007 | 576 | 11.3 |
| 1.2 | 0.002 | 0.778 | 0.001 | 0.006 | 0.015 | 0.004 | 0.063 | 0.008 | 0.006 | 503 | 9.69 |
| 1.4 | 0.002 | 0.641 | 0.000 | 0.007 | 0.016 | 0.003 | 0.041 | 0.008 | 0.006 | 417 | 7.93 |
| 1.6 | 0.002 | 0.507 | 0.001 | 0.007 | 0.020 | 0.003 | 0.035 | 0.008 | 0.005 | 359 | 6.74 |
| 1.8 | 0.003 | 0.481 | 0.001 | 0.009 | 0.035 | 0.002 | 0.032 | 0.007 | 0.005 | 354 | 6.41 |
| 2.0 | 0.004 | 0.631 | 0.001 | 0.014 | 0.064 | 0.001 | 0.022 | 0.009 | 0.006 | 397 | 6.77 |
| 2.2 | 0.006 | 0.761 | 0.002 | 0.019 | 0.070 | 0.001 | 0.019 | 0.013 | 0.008 | 435 | 7.23 |
| 2.4 | 0.005 | 0.710 | 0.004 | 0.017 | 0.055 | 0.001 | 0.018 | 0.016 | 0.008 | 419 | 7.05 |
| 2.6 | 0.004 | 0.562 | 0.006 | 0.012 | 0.043 | 0.001 | 0.016 | 0.017 | 0.005 | 349 | 6.12 |
| 2.8 | 0.005 | 0.366 | 0.014 | 0.006 | 0.022 | 0.000 | 0.015 | 0.011 | 0.003 | 256 | 4.88 |
| 3.0 | 0.005 | 0.221 | 0.020 | 0.002 | 0.007 | 0.000 | 0.017 | 0.005 | 0.002 | 170 | 3.68 |
| 3.2 | 0.003 | 0.103 | 0.011 | 0.001 | 0.002 | 0.000 | 0.013 | 0.002 | 0.001 | 107 | 3.01 |
| 3.4 | 0.001 | 0.034 | 0.003 | 0.000 | 0.001 | 0.000 | 0.024 | 0.001 | 0.000 | 95 | 4.17 |
| 3.6 | 0.002 | 0.068 | 0.003 | 0.001 | 0.002 | 0.000 | 0.094 | 0.001 | 0.001 | 148 | 8.07 |
| 3.8 | 0.005 | 0.144 | 0.004 | 0.002 | 0.005 | 0.000 | 0.225 | 0.002 | 0.002 | 220 | 12.5 |
| 4.0 | 0.005 | 0.144 | 0.004 | 0.001 | 0.005 | 0.000 | 0.236 | 0.002 | 0.002 | 233 | 13.4 |
| 4.2 | 0.003 | 0.081 | 0.001 | 0.001 | 0.003 | 0.000 | 0.136 | 0.001 | 0.001 | 186 | 10.7 |
| 4.4 | 0.002 | 0.059 | 0.001 | 0.001 | 0.003 | 0.000 | 0.103 | 0.001 | 0.001 | 131 | 7.62 |
| 4.6 | 0.002 | 0.035 | 0.000 | 0.000 | 0.002 | 0.000 | 0.069 | 0.001 | 0.001 | 93.9 | 5.53 |
| 4.8 | 0.002 | 0.031 | 0.001 | 0.000 | 0.001 | 0.000 | 0.066 | 0.000 | 0.001 | 66.6 | 3.96 |
| 5.0 | 0.001 | 0.013 | 0.000 | 0.000 | 0.000 | 0.000 | 0.028 | 0.000 | 0.001 | 38.4 | 2.29 |
| 5.2 | 0.000 | 0.002 | 0.000 | 0.000 | 0.000 | 0.000 | 0.003 | 0.000 | 0.000 | 14.7 | 0.878 |
| 8.8 | 0.000 | 0.000 | 0.000 | 0.000 | 0.000 | 0.000 | 0.000 | 0.000 | 0.034 | 1870 | 72.5 |
| 9.0 | 0.001 | 0.001 | 0.000 | 0.000 | 0.000 | 0.000 | 0.000 | 0.000 | 0.944 | 6210 | 241 |
| 9.2 | 0.006 | 0.003 | 0.000 | 0.000 | 0.000 | 0.000 | 0.000 | 0.000 | 4.604 | 11700 | 454 |
| 9.4 | 0.006 | 0.004 | 0.000 | 0.000 | 0.000 | 0.000 | 0.000 | 0.000 | 5.000 | 13200 | 512 |
| 9.6 | 0.004 | 0.003 | 0.000 | 0.000 | 0.000 | 0.000 | 0.000 | 0.000 | 2.728 | 9510 | 368 |
| 9.8 | 0.001 | 0.001 | 0.000 | 0.000 | 0.000 | 0.000 | 0.000 | 0.000 | 0.841 | 4600 | 178 |
| 10.0 | 0.000 | 0.000 | 0.000 | 0.000 | 0.000 | 0.000 | 0.000 | 0.000 | 0.105 | 1500 | 58.3 |
| 10.2 | 0.000 | 0.000 | 0.000 | 0.000 | 0.000 | 0.000 | 0.000 | 0.000 | 0.005 | 321 | 12.4 |
| 13.2 | 0.003 | 0.000 | 0.000 | 0.000 | 0.000 | 0.000 | 0.000 | 0.000 | 0.000 | 120 | 4.31 |
| 13.4 | 0.104 | 0.000 | 0.000 | 0.001 | 0.001 | 0.000 | 0.000 | 0.000 | 0.000 | 485 | 17.4 |
| 13.6 | 0.792 | 0.000 | 0.000 | 0.006 | 0.006 | 0.001 | 0.000 | 0.000 | 0.003 | 1140 | 41.2 |
| 13.8 | 1.565 | 0.001 | 0.001 | 0.012 | 0.011 | 0.002 | 0.001 | 0.001 | 0.006 | 1630 | 58.7 |
| 14.0 | 1.136 | 0.000 | 0.002 | 0.009 | 0.006 | 0.002 | 0.001 | 0.001 | 0.004 | 1480 | 53.4 |
| 14.2 | 0.541 | 0.001 | 0.006 | 0.002 | 0.001 | 0.000 | 0.001 | 0.001 | 0.001 | 943 | 34 |
| 14.4 | 0.248 | 0.001 | 0.004 | 0.000 | 0.000 | 0.000 | 0.001 | 0.000 | 0.000 | 457 | 16.5 |
| 14.6 | 0.036 | 0.000 | 0.001 | 0.000 | 0.000 | 0.000 | 0.000 | 0.000 | 0.000 | 165 | 5.98 |
| 14.8 | 0.001 | 0.000 | 0.000 | 0.000 | 0.000 | 0.000 | 0.000 | 0.000 | 0.000 | 39.7 | 1.43 |
| 27.6 | 0.000 | 0.000 | 0.000 | 0.003 | 0.000 | 0.000 | 0.000 | 0.000 | 0.000 | 143 | 1.9 |
| 27.8 | 0.000 | 0.000 | 0.000 | 0.126 | 0.000 | 0.000 | 0.000 | 0.000 | 0.000 | 548 | 7.26 |
| 28.0 | 0.002 | 0.001 | 0.000 | 1.017 | 0.000 | 0.000 | 0.000 | 0.000 | 0.000 | 1130 | 15 |
| 28.2 | 0.002 | 0.002 | 0.000 | 1.395 | 0.000 | 0.000 | 0.000 | 0.000 | 0.000 | 1260 | 16.7 |
| 28.4 | 0.001 | 0.000 | 0.000 | 0.325 | 0.000 | 0.000 | 0.000 | 0.000 | 0.000 | 763 | 10.1 |
| 28.6 | 0.000 | 0.000 | 0.000 | 0.013 | 0.000 | 0.000 | 0.000 | 0.000 | 0.000 | 249 | 3.29 |

The peaks at 1.5 keV are below. A peak's place in LAK is the energy that has the same share of the electrons above it.

| Phase | Binding energy (eV) | In LAK (eV) | Height (b/eV per atom) | Made of |
| --- | --- | --- | --- | --- |
| ScTl3Cl6 | 0.9 ± <0.1 | 0.9 | 588 | Cl p 83%, Tl s 12% |
| ScTl3Cl6 | 2.3 ± <0.1 | 2.3 | 435 | Cl p 83% |
| ScTl3Cl6 | 3.9 ± 0.1 | 3.8 | 236 | Tl s 66%, Cl p 27% |
| ScTl3Cl6 | 9.3 ± <0.1 | 9.3 | 13200 | Tl d 100% |
| ScTl3Cl6 | 13.9 ± 0.2 | 14.1 | 1640 | Cl s 99% |
| ScTl3Cl6 | 28.1 ± 0.4 | 28.5 | 1290 | Sc p 100% |

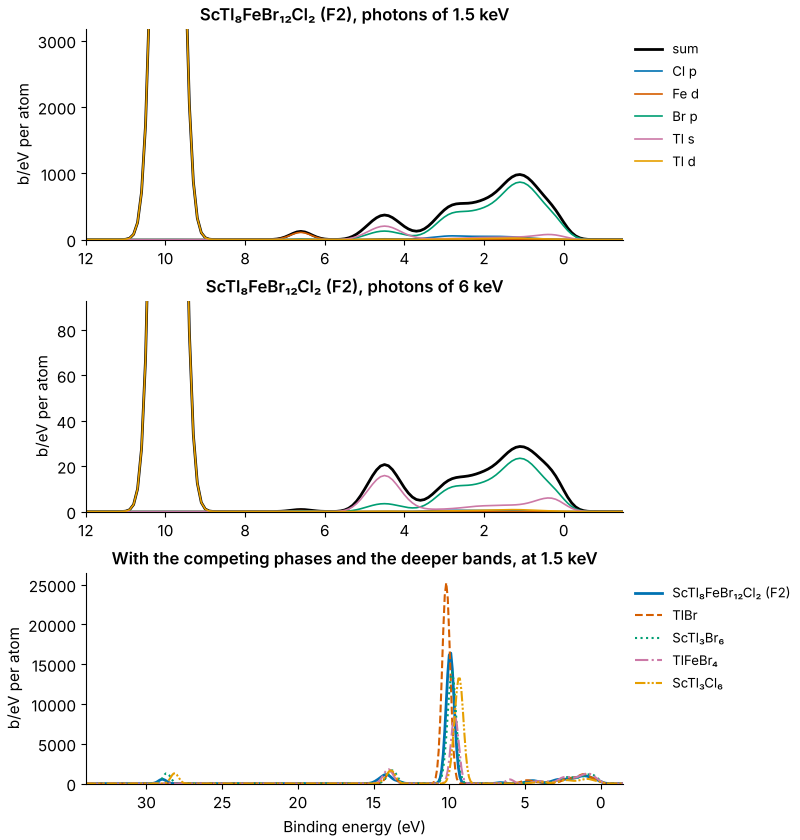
The valence photoemission of ScTl8FeBr12Cl2 (F2) in r²SCAN+U without spin–orbit coupling, by orbital at two photon energies, and beside its competing phases. Each crystal's energies are counted from its own valence top, or Fermi level if it has no gap, and lines are drawn 0.6 eV wide. The first two panels are scaled to the upper band, so a deeper peak may run off them. The polymorph's curves are means of F2-121 and F2-1, weighted by their shares at 300 K.

Each is the whole time from the start to the converged result. Like runs can differ several times over from one machine to another.

```
```

## Surface energies, cleavage and equilibrium shape of ScTl₈FeBr₁₂Cl₂, polymorph F2

### Set-up

The slabs are cut from F2-121, the ordering of polymorph F2 that stands for the most weight at 300 K, 51%. All the spins start parallel. No other order or filling of the orbitals was tried in the slabs. U is 2.5 eV on Fe, as calculated for polymorph F1. The crystal's cell and atoms were relaxed without U, and are kept. Miller indices refer to the conventional P1 cell with a = 9.295, b = 12.054 and c = 14.312 Å, α = 70.7°, β = 90.0° and γ = 89.9°.

A face's energy γ is what it costs to make a unit of its area, found from a slab with two faces: γ = (E_slab − N e_crystal)/2A, where the slab has N atoms and A is the area of one side. It sets which faces a crystal shows, where it cleaves, and how much small particles or thin films pay for their surface.

The many faces and cuts are ranked first in PET-OMat, an open machine-learned potential trained on PBE and PBE+U, with the D3 dispersion correction added. D3 alone treats Fe as Cu. The faces tried are the lattice's densest planes and those whose planes of atoms lie furthest apart. Each is cut between every two planes of atoms, through a plane whose atoms can be shared between the two sides, and along the path that breaks the weakest bonds, which needn't be flat. Every slab has the crystal's own composition. The lowest cuts are relaxed with their middle held, first in their own symmetry and then after a random shake of 0.1 Å.

### The ranking in PET-OMat

| Face | Spacing of lattice planes (Å) | Widest empty space between planes of atoms (Å) | Faces of its kind, with their opposites |
| --- | --- | --- | --- |
| (001) | 13.51 | 1.38 | 2 |
| (010) | 11.38 | 0.99 | 2 |
| (011) | 10.60 | 1.03 | 2 |
| (100) | 9.29 | 1.19 | 2 |
| (101) | 7.66 | 0.77 | 2 |
| (1 0 −1) | 7.66 | 0.71 | 2 |
| (0 1 −1) | 7.55 | 0.67 | 2 |
| (110) | 7.20 | 0.60 | 2 |
| (1 −1 0) | 7.19 | 0.60 | 2 |
| (111) | 6.99 | 0.36 | 2 |
| (−3 2 1) | 2.75 | 1.01 | 2 |

For the cuts that were relaxed the program returned the following, with energies in J/m². Each relaxation has at most 90 steps, and a shake is kept only if it gains over 0.02 J/m² and 4%. A result is rejected if an atom moves over 3 Å, atoms come too close, the slab swells by 2.4 Å or its surface energy falls below −0.03 J/m², which may also drop a real reconstruction. Broken bonds are counted for one surface cell, whose area is given. A bond's cutoff is put in the widest gap among that pair's distances in the crystal, between 1.15 and 1.4 times the shortest, which gives 3.18 Å for Fe–Br, 3.36 Å for Sc–Br, 4.12 Å for Tl–Br, 2.98 Å for Fe–Cl, 3.11 Å for Sc–Cl and 4.00 Å for Tl–Cl.

| Face | Atoms | Area (Å²) | Like sides | Broken bonds | Largest move (Å) | As cut | Relaxed | Shaken |
| --- | --- | --- | --- | --- | --- | --- | --- | --- |
| (1 −1 0) | 96 | 210.4 | no | 30 Tl–Br, 4 Tl–Cl | 1.79 | 0.255 | 0.175 | 0.175 |
| (1 −1 0) | 96 | 210.4 | no | 29 Tl–Br, 1 Fe–Br, 4 Tl–Cl | 2.09 | 0.263 | 0.177 | 0.177 |
| (1 −1 0) | 96 | 210.4 | no | 31 Tl–Br, 4 Tl–Cl | 1.88 | 0.253 | 0.180 | 0.180 |
| (1 −1 0) | 96 | 210.4 | no | 31 Tl–Br, 3 Tl–Cl | 1.20 | 0.263 | 0.182 | 0.182 |
| (1 −1 0) | 96 | 210.4 | no | 31 Tl–Br, 3 Tl–Cl | 1.33 | 0.257 | 0.184 | 0.184 |
| (0 1 −1) | 96 | 200.3 | no | 27 Tl–Br, 3 Tl–Cl, 2 Fe–Br | 1.89 | 0.277 | 0.187 | 0.186 |
| (1 0 −1) | 96 | 197.6 | no | 27 Tl–Br, 2 Fe–Br, 5 Tl–Cl | 1.93 | 0.326 | 0.190 | 0.190 |
| (101) | 96 | 197.6 | no | 32 Tl–Br, 2 Tl–Cl | 1.54 | 0.268 | 0.190 | 0.190 |
| (110) | 96 | 210.1 | no | 31 Tl–Br, 3 Tl–Cl | 1.46 | 0.251 | 0.191 | 0.191 |
| (110) | 96 | 210.1 | no | 29 Tl–Br, 5 Tl–Cl | 1.61 | 0.250 | 0.191 | 0.191 |
| (110) | 192 | 420.2 | no | 57 Tl–Br, 1 Sc–Br, 10 Tl–Cl | 1.61 | 0.263 | 0.193 | 0.193 |
| (0 1 −1) | 96 | 200.3 | no | 29 Tl–Br, 2 Fe–Br, 1 Tl–Cl | 1.07 | 0.273 | 0.194 | 0.194 |
| (001) | 48 | 112.0 | no | 16 Tl–Br, 2 Tl–Cl | 1.38 | 0.253 | 0.195 | 0.195 |
| (001) | 48 | 112.0 | no | 17 Tl–Br, 1 Tl–Cl | 1.39 | 0.255 | 0.196 | 0.196 |
| (001) | 48 | 112.0 | no | 14 Tl–Br, 4 Tl–Cl | 0.63 | 0.251 | 0.197 | 0.196 |
| (111) | 96 | 216.4 | no | 35 Tl–Br, 3 Tl–Cl | 1.47 | 0.282 | 0.197 | 0.197 |
| (101) | 96 | 197.6 | no | 29 Tl–Br, 7 Tl–Cl | 1.89 | 0.298 | 0.197 | 0.197 |
| (1 −1 0) | 96 | 210.4 | no | 32 Tl–Br, 3 Tl–Cl | 2.02 | 0.270 | 0.198 | 0.198 |
| (110) | 96 | 210.1 | no | 5 Tl–Cl, 28 Tl–Br, 1 Sc–Br | 1.71 | 0.278 | 0.198 | 0.198 |
| (001) | 48 | 112.0 | no | 15 Tl–Br, 3 Tl–Cl | 0.71 | 0.248 | 0.198 | 0.198 |
| (101) | 96 | 197.6 | no | 28 Tl–Br, 6 Tl–Cl | 0.79 | 0.280 | 0.198 | 0.197 |
| (110) | 96 | 210.1 | no | 32 Tl–Br, 2 Tl–Cl | 0.49 | 0.253 | 0.199 | 0.199 |
| (010) | 48 | 133.0 | no | 22 Tl–Br, 2 Tl–Cl | 0.54 | 0.259 | 0.200 | 0.200 |
| (010) | 48 | 133.0 | no | 21 Tl–Br, 3 Tl–Cl | 0.66 | 0.266 | 0.201 | 0.201 |
| (111) | 96 | 216.4 | no | 34 Tl–Br, 3 Tl–Cl | 1.07 | 0.257 | 0.202 | 0.202 |
| (010) | 96 | 266.1 | no | 42 Tl–Br, 6 Tl–Cl | 0.63 | 0.264 | 0.203 | 0.203 |
| (010) | 48 | 133.0 | no | 21 Tl–Br, 3 Tl–Cl | 0.63 | 0.264 | 0.203 | 0.203 |
| (0 1 −1) | 96 | 200.3 | no | 23 Tl–Br, 2 Sc–Br, 7 Tl–Cl | 1.96 | 0.285 | 0.205 | 0.205 |
| (011) | 48 | 142.8 | no | 28 Tl–Br | 0.71 | 0.255 | 0.205 | 0.205 |
| (011) | 48 | 142.8 | no | 28 Tl–Br | 0.93 | 0.261 | 0.205 | 0.205 |
| (1 0 −1) | 96 | 197.6 | no | 30 Tl–Br, 4 Tl–Cl | 1.73 | 0.288 | 0.205 | 0.205 |
| (011) | 48 | 142.8 | no | 10 Tl–Cl, 18 Tl–Br | 0.69 | 0.261 | 0.206 | 0.206 |
| (0 1 −1) | 96 | 200.3 | no | 34 Tl–Br, 2 Tl–Cl | 1.07 | 0.280 | 0.207 | 0.206 |
| (100) | 48 | 162.8 | no | 27 Tl–Br, 3 Tl–Cl | 0.81 | 0.253 | 0.209 | 0.209 |
| (011) | 48 | 142.8 | no | 28 Tl–Br | 0.70 | 0.261 | 0.209 | 0.209 |
| (1 0 −1) | 96 | 197.6 | no | 28 Tl–Br, 6 Tl–Cl | 1.15 | 0.283 | 0.211 | 0.210 |
| (100) | 48 | 162.8 | no | 25 Tl–Br, 5 Tl–Cl | 0.46 | 0.256 | 0.211 | 0.211 |
| (001) | 48 | 112.0 | no | 14 Tl–Br, 2 Tl–Cl | 0.75 | 0.277 | 0.211 | 0.211 |
| (111) | 96 | 216.4 | no | 31 Tl–Br, 1 Fe–Br, 2 Sc–Br, 4 Tl–Cl | 1.82 | 0.321 | 0.213 | 0.212 |
| (111) | 96 | 216.4 | no | 9 Tl–Cl, 28 Tl–Br | 1.66 | 0.283 | 0.213 | 0.213 |
| (011) | 48 | 142.8 | no | 28 Tl–Br | 0.50 | 0.258 | 0.213 | 0.213 |
| (101) | 96 | 197.6 | no | 32 Tl–Br, 2 Tl–Cl | 1.09 | 0.290 | 0.214 | 0.214 |
| (010) | 48 | 133.0 | no | 22 Tl–Br, 2 Tl–Cl | 0.69 | 0.290 | 0.215 | 0.215 |
| (100) | 48 | 162.8 | no | 23 Tl–Br, 1 Fe–Br, 4 Tl–Cl, 1 Sc–Br | 1.87 | 0.301 | 0.215 | 0.215 |
| (100) | 48 | 162.8 | no | 24 Tl–Br, 3 Tl–Cl, 1 Sc–Br, 1 Fe–Br | 2.68 | 0.296 | 0.215 | 0.215 |
| (111) | 192 | 432.8 | no | 62 Tl–Br, 2 Fe–Br, 8 Tl–Cl, 4 Sc–Br | 2.10 | 0.317 | 0.216 | 0.215 |
| (111) | 96 | 216.4 | no | 31 Tl–Br, 1 Fe–Br, 4 Tl–Cl, 2 Sc–Br | 2.10 | 0.317 | 0.216 | 0.215 |
| (0 1 −1) | 96 | 200.3 | no | 31 Tl–Br, 5 Tl–Cl | 0.48 | 0.273 | 0.217 | 0.217 |
| (100) | 48 | 162.8 | no | 23 Tl–Br, 1 Sc–Br, 1 Fe–Br, 4 Tl–Cl | 2.18 | 0.298 | 0.218 | 0.216 |
| (−3 2 1) | 192 | 550.0 | no | 13 Tl–Cl, 87 Tl–Br | 1.83 | 0.267 | 0.218 | 0.218 |
| (−3 2 1) | 192 | 550.0 | no | 89 Tl–Br, 10 Tl–Cl | 1.80 | 0.275 | 0.220 | 0.220 |
| (1 0 −1) | 96 | 197.6 | no | 4 Tl–Cl, 27 Tl–Br, 2 Fe–Br, 1 Sc–Br | 1.97 | 0.360 | 0.222 | 0.218 |
| (100) | 48 | 162.8 | no | 28 Tl–Br, 2 Tl–Cl | 0.66 | 0.278 | 0.226 | 0.222 |
| (−3 2 1) | 192 | 550.0 | no | 86 Tl–Br, 12 Tl–Cl | 1.70 | 0.283 | 0.230 | 0.230 |
| (−3 2 1) | 192 | 550.0 | no | 11 Tl–Cl, 89 Tl–Br | 2.00 | 0.316 | 0.240 | 0.240 |
| (101) | 96 | 197.6 | no | 29 Tl–Br, 1 Fe–Br, 2 Sc–Br, 2 Tl–Cl | 1.26 | 0.372 | 0.248 | 0.248 |
| (1 0 −1) | 96 | 197.6 | no | 7 Tl–Cl, 31 Tl–Br | 0.62 | 0.323 | 0.250 | 0.250 |
| (101) | 96 | 197.6 | no | 30 Tl–Br, 2 Sc–Br, 2 Tl–Cl | 1.27 | 0.362 | 0.252 | 0.252 |
| (110) | 96 | 210.1 | no | 33 Tl–Br, 3 Tl–Cl | 1.93 | 0.437 | 0.295 | 0.295 |
| (011) | 48 | 142.8 | no | 27 Tl–Br, 1 Tl–Cl | 0.69 | 0.381 | 0.305 | 0.305 |

A face's best cut is its lowest, though a tie within 5% goes to one with like sides, and then to the one with fewest atoms.

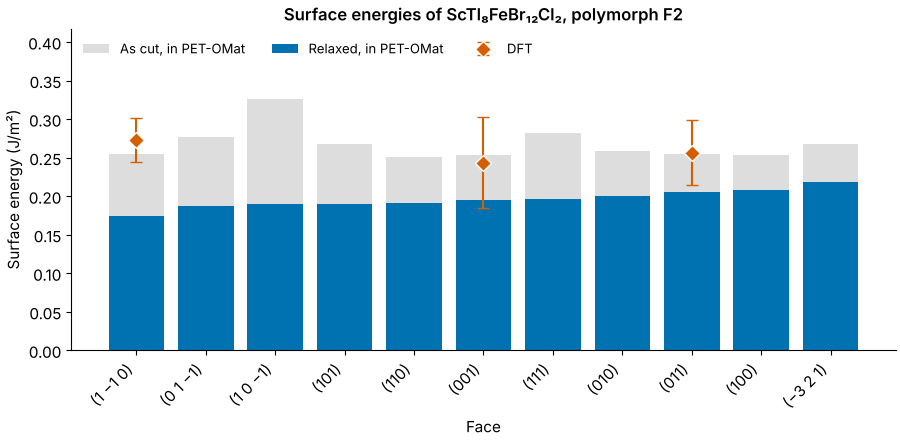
The energy of each face's best cut, before and after relaxing in PET-OMat, and in DFT for the faces that were run there, with their numerical errors where those are larger than the markers.

### The equilibrium shape

By Wulff's construction, the shape of least surface energy for its volume has each face at a distance from the centre in proportion to its γ. A face whose plane lies outside the others' doesn't appear. Where a slab's sides differ, both get their mean energy.

| Face | γ (J/m²) | Share of the area |
| --- | --- | --- |
| (1 −1 0) | 0.175 | 17% |
| (0 1 −1) | 0.187 | 11% |
| (1 0 −1) | 0.190 | 13% |
| (101) | 0.190 | 9% |
| (110) | 0.191 | 9% |
| (001) | 0.195 | 12% |
| (111) | 0.197 | 8% |
| (010) | 0.200 | 6% |
| (011) | 0.205 | 13% |
| (100) | 0.209 | 2% |
| (−3 2 1) | 0.218 | none |

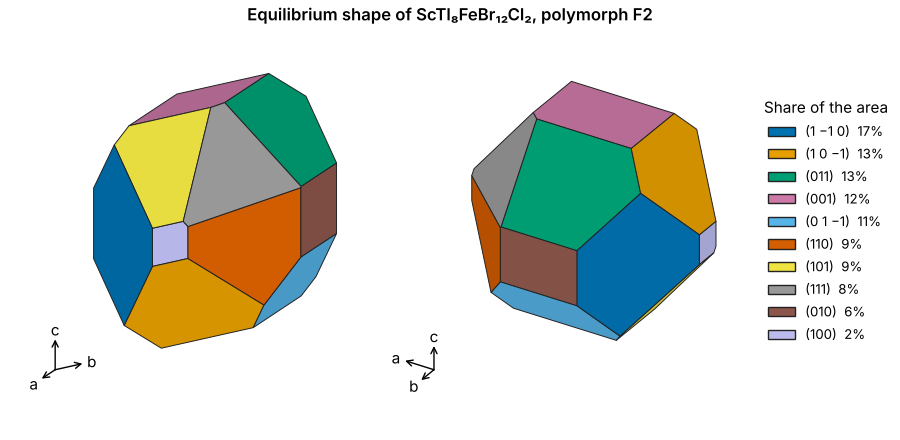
The equilibrium shape by Wulff's construction from PET-OMat's surface energies, seen from two directions. Faces that symmetry makes equal share a colour with their opposites, and the arrows are the cell's edges.

The mean over the area is Σ share × γ = 0.191 J/m², and the faces' spread about it is 5% of that. With the distances in units of γ, the shape has an area of 0.5706 and a volume of 0.03637, so its shape factor A/V^(2/3) is 5.20, against (36π)^(1/3) = 4.84 for a sphere. The crystal has 31.52 Å³ an atom, so a particle whose volume is that of a cube of side L has a surface energy per atom of 11.93 meV/Å² × 5.20 × 31.52 Å³/L, which is 39 meV for 5 nm, 10 meV for 20 nm and 2 meV for 100 nm.

### Slabs in DFT

The faces (001), (011) and (1 −1 0) are calculated in r²SCAN+rVV10+U, in VASP with a 600 eV cutoff. Each run starts from PET-OMat's slab. After each DFT point, the next geometry is the least of PET-OMat's energy with its slope corrected to DFT's forces, within 0.2 Å.

#### The (001) face

The slab has 48 atoms in 1 repeat of the crystal, and as cut is 13.5 Å thick between its outermost atoms, with 14.9 Å of vacuum. Its surface cell is 9.295 by 12.054 Å at 89.9°, with an area of 112.04 Å², and its k-mesh is 3×2×1. The cut breaks 16 Tl–Br bonds and 2 Tl–Cl bonds in each surface cell. For speed the projectors are applied in real space, here and in the crystal's run. Its two sides differ, so a dipole correction is applied, and the energy is the mean of the two. The 14 atoms nearest the middle are held.

The crystal itself is calculated first, in a cell with the same surface vectors and a 3×2×2 mesh, so that errors of the mesh cancel. VASP printed:

```
  FREE ENERGIE OF THE ION-ELECTRON SYSTEM (eV)
  ---------------------------------------------------
  free  energy   TOTEN  =     -1288.34147500 eV

  energy  without entropy=    -1288.34147500  energy(sigma->0) =    -1288.34147500

 POSITION                                       TOTAL-FORCE (eV/Angst)
 -----------------------------------------------------------------------------------
      5.29170      2.92996      2.45978         0.016673     -0.003508     -0.001890
      2.33359      3.70595      4.17217         0.008718     -0.020528      0.002030
      5.26750      8.78476     12.42593         0.034747      0.018752      0.028363
      0.64004     11.30454      9.24871         0.016614     -0.005302     -0.005559
      4.63225      4.67103      4.03952         0.004262      0.006158      0.001093
      0.04127     13.09920     10.79270        -0.002177      0.003490      0.004703
      0.01790     10.76467      4.07719         0.007589      0.012999      0.021103
      4.67314      7.14001     10.87252        -0.004861     -0.020022      0.003806
      0.67718     12.52719      5.75485         0.027776      0.029231      0.031079
      4.00294      6.59665      5.73435        -0.011966      0.016404      0.003316
      8.66914      8.99797      2.43392        -0.031347     -0.047858     -0.052656
      0.82113     11.55688     12.81786         0.020069      0.006687     -0.015104
      8.54114      9.20973      5.97875        -0.030325     -0.015375      0.014044
      6.92793     11.81927      4.00897        -0.001179      0.034635     -0.003113
      7.09413      5.77134      3.95195        -0.019282      0.030948     -0.012538
      2.41126      9.74208      4.17048        -0.002036     -0.021904      0.004057
      8.51520     14.68090      8.81519        -0.025148     -0.007335      0.005235
      0.79441     12.32491      2.19294         0.048833      0.011634     -0.012053
      0.66133      5.91626      7.40247         0.033939     -0.007515      0.005662
      8.62786      3.53544      0.70530        -0.028041     -0.006372     -0.002522
      8.69068     15.01699     12.48247        -0.012650      0.003128      0.002387
      5.47326      3.14045      6.05064         0.020950      0.012963     -0.006573
      3.88654      5.55467     12.76437        -0.028358      0.000178     -0.028655
      2.24882      8.14295     10.78534         0.027865      0.024786     -0.001972
      2.48822     14.16251     10.67851        -0.030136      0.017024     -0.017470
      7.05826      6.10582     10.93636        -0.023739     -0.034220      0.013785
      6.85429     12.07490     10.93037         0.015040     -0.012814      0.008749
      4.01731      5.35949      9.21657        -0.034347     -0.013090     -0.026132
      3.83393      6.28023      2.05948        -0.022964      0.008077      0.006989
      5.42393      8.67726      8.95551         0.046842      0.000764      0.007982
      5.33515      9.57367      0.69081         0.022568     -0.006893      0.017955
      3.98934     11.93195      7.48202        -0.039983      0.002327     -0.003083
      2.33190      2.97295      7.40410         0.001854     -0.004418     -0.000081
      2.30023      9.00915      7.47383        -0.000981     -0.000775     -0.005189
      7.17358     11.87788      7.46946        -0.008992      0.011504      0.008496
      2.16995      9.60711      0.70493         0.005492     -0.010036     -0.009566
      8.36240      9.08813     11.15093        -0.043042      0.019182      0.008373
      0.99703      6.71369      4.32751         0.030840     -0.007761      0.000927
      0.94798      5.14078     10.48977         0.040936     -0.024766     -0.009623
      8.43467      2.74248      3.79879        -0.045439      0.003235      0.000643
      6.93846      6.49025      0.68753         0.002370      0.004813      0.004725
      6.92846      0.60481      0.72568         0.009380     -0.009264      0.007405
      2.56149      3.49822      0.69208        -0.010789      0.015302      0.019865
      6.78302      5.94461      7.46489         0.007920     -0.011932     -0.017484
      3.72454     12.75307      4.40009        -0.031901      0.012371      0.009754
      5.63509     15.16224     11.13360         0.047429     -0.013853      0.003149
      5.61056      8.79796      3.75908         0.041631     -0.020143     -0.012706
      3.71578     11.08615     10.57079        -0.050654      0.019092     -0.001705
 -----------------------------------------------------------------------------------
    total drift:                               -0.039242      0.025883     -0.028825
```

Its 48 atoms have −1288.3415 eV, or −26.84045 eV each, and its largest force is 0.078 eV/Å. Those leftover forces are taken off the slab's, and the work that they do is added back to its energy, so that only the face moves the atoms.

The slab's point 1, which is its lowest:

```
       N       E                     dE             d eps       ncg     rms          rms(c)
DAV:   1    -0.128528920125E+04   -0.12853E+04   -0.85777E+00  6984   0.193E+01    0.518E+00
DAV:   2    -0.128503301315E+04    0.25619E+00   -0.15940E+00  8960   0.156E+01    0.236E+00
DAV:   3    -0.128498281475E+04    0.50198E-01   -0.36092E-01  9112   0.435E+00    0.198E+00
DAV:   4    -0.128497323298E+04    0.95818E-02   -0.70290E-02  9320   0.265E+00    0.164E+00
DAV:   5    -0.128495701093E+04    0.16222E-01   -0.57463E-02  8544   0.170E+00    0.978E-01
DAV:   6    -0.128495556551E+04    0.14454E-02   -0.36228E-02  9168   0.182E+00    0.402E-01
DAV:   7    -0.128495447488E+04    0.10906E-02   -0.58371E-03  8984   0.524E-01    0.164E-01
DAV:   8    -0.128495419777E+04    0.27711E-03   -0.14854E-03  8488   0.217E-01    0.103E-01
DAV:   9    -0.128495434992E+04   -0.15215E-03   -0.13631E-03  8104   0.181E-01    0.527E-02
DAV:  10    -0.128495473127E+04   -0.38135E-03   -0.53201E-04  8056   0.108E-01    0.405E-02
DAV:  11    -0.128495530783E+04   -0.57656E-03   -0.15080E-04  5800   0.631E-02    0.398E-02
DAV:  12    -0.128495701593E+04   -0.17081E-02   -0.75150E-04  6216   0.104E-01    0.216E-02
DAV:  13    -0.128495801276E+04   -0.99683E-03   -0.62032E-04  7520   0.854E-02    0.167E-02
DAV:  14    -0.128495814368E+04   -0.13092E-03   -0.81606E-05  5528   0.475E-02    0.147E-02
DAV:  15    -0.128495876971E+04   -0.62604E-03   -0.18132E-04  5784   0.470E-02    0.998E-03
DAV:  16    -0.128495915505E+04   -0.38534E-03   -0.12778E-04  6016   0.380E-02    0.959E-03
DAV:  17    -0.128495925662E+04   -0.10156E-03   -0.16653E-05  4000   0.321E-02    0.647E-03
DAV:  18    -0.128495948120E+04   -0.22458E-03   -0.13810E-04  5904   0.379E-02    0.694E-03
DAV:  19    -0.128495951484E+04   -0.33641E-04   -0.20175E-05  4064   0.257E-02    0.611E-03
DAV:  20    -0.128495952564E+04   -0.10802E-04   -0.13992E-05  3896   0.294E-02
   1 F= -.12849595E+04 E0= -.12849595E+04  d E =-.307278E-36  mag=    10.0000

  FREE ENERGIE OF THE ION-ELECTRON SYSTEM (eV)
  ---------------------------------------------------
  free  energy   TOTEN  =     -1284.95952564 eV

  energy  without entropy=    -1284.95952564  energy(sigma->0) =    -1284.95952564

 dipolmoment           0.000000      0.000000      0.046943 electrons x Angstroem

 POSITION                                       TOTAL-FORCE (eV/Angst)
 -----------------------------------------------------------------------------------
      5.40308      2.96445      9.07746         0.071385     -0.102455      0.158572
      2.37809      3.71519     10.85276        -0.007826     -0.103087      0.097318
      0.64004     11.30454     16.00790        -0.033211      0.130194      0.061044
      5.36334      8.88334     19.25561         0.018105     -0.102518     -0.202739
      4.65891      4.67687     10.68582         0.007886     -0.021861     -0.001292
      0.01411      1.04439     17.62149        -0.005810      0.054633      0.088710
      9.23804     10.76376     10.80905         0.013455      0.025701     -0.030569
      4.72774      7.13462     17.68925        -0.026246      0.036501      0.103548
      4.56340     10.66257      7.79636        -0.027613      0.030870      0.082070
      3.85338      6.26059      8.70672        -0.061474      0.179084      0.106826
      0.69856      0.33795      8.88909         0.037291     -0.121410      0.235940
      8.43384      9.15252      8.99954         0.044094      0.099587      0.074656
      7.07746      5.82168     10.57712         0.010964     -0.044410      0.102069
      6.88286     11.85777     10.79141         0.051799      0.063365      0.034566
      2.26669      9.63702     10.81115        -0.075571      0.140820     -0.013976
      4.00294      6.59665     12.49355         0.052755     -0.071877     -0.235478
      0.65825      0.47278     12.51405         0.011466     -0.076072     -0.192793
      8.54114      9.20973     12.73794        -0.094684      0.040773     -0.268937
      5.47326      3.14045     12.80983         0.065235      0.111176     -0.331611
      0.66133      5.91626     14.16166         0.044288     -0.027428      0.108288
      3.98934     11.93195     14.24121        -0.040117     -0.003162     -0.158937
      8.49626      2.62650     15.57438        -0.052032     -0.086144      0.365563
      5.42393      8.67726     15.71470         0.031822     -0.081706      0.170811
      4.01731      5.35949     15.97576        -0.022216      0.047248      0.371936
      2.43560      2.09149     17.54063         0.005229      0.161585     -0.090658
      2.30628      8.24196     17.63810         0.145560     -0.160302     -0.091057
      6.88398     12.00245     17.85145         0.002019      0.050397     -0.036270
      7.03850      6.09467     17.79289        -0.092713     -0.089874     -0.086661
      8.61416      2.76536     19.49189        -0.022641      0.048688     -0.202583
      3.86891      5.71468     19.67286         0.008475      0.044709     -0.261529
      0.85079     11.43162     19.58476         0.005068     -0.070316     -0.025120
      8.89054      7.94150     20.75734         0.018172      0.108482     -0.068254
      2.09462      8.94321      7.62089         0.108168     -0.011973      0.124903
      6.99360      0.34456      7.63129        -0.112701     -0.011830      0.099472
      5.49708      8.67471     10.34291         0.019344      0.004852      0.009605
      8.38790      2.78293     10.78371        -0.091573     -0.069795      0.054278
      0.97120      6.59589     11.15273         0.023786      0.014450      0.022434
      3.62555      0.68569     10.73322        -0.039830      0.026009      0.046969
      2.33190      2.97295     14.16330         0.051614     -0.001079      0.032808
      6.78302      5.94461     14.22409        -0.015719     -0.027799     -0.027256
      7.17358     11.87788     14.22865        -0.067220      0.026774      0.087220
      2.30023      9.00915     14.23303         0.039039     -0.011217      0.008296
      0.97889      5.11949     17.66604         0.066477     -0.061298     -0.060641
      3.75274     11.19083     17.23471        -0.037541     -0.051659      0.007654
      5.66772      3.19027     18.08725         0.072829      0.104846     -0.056536
      8.41911      9.03807     17.65223        -0.059053     -0.030665      0.045244
      7.44164     10.57156     21.00122         0.110617     -0.081219     -0.132109
      2.62110      8.54426     20.84819        -0.151152     -0.029586     -0.125795
 -----------------------------------------------------------------------------------
    total drift:                                0.016679      0.031998      0.041170

 magnetization (x)

# of ion       s       p       d       f       tot
--------------------------------------------------
    1        0.000   0.001   0.000   0.000   0.001
    2        0.000   0.001   0.000   0.000   0.001
    3        0.000   0.001   0.000   0.000   0.001
    4        0.005   0.058   0.000   0.000   0.062
    5        0.000   0.000   0.000   0.000   0.000
    6        0.000   0.000   0.000   0.000   0.000
    7        0.018   0.009   4.008  -0.000   4.035
    8        0.018   0.009   4.023  -0.000   4.050
    9        0.000   0.004   0.000   0.000   0.005
   10        0.000   0.001   0.000   0.000   0.001
   11        0.003   0.093  -0.000   0.000   0.096
   12        0.004   0.102  -0.000   0.000   0.105
   13        0.000   0.003   0.000   0.000   0.003
   14        0.004   0.082  -0.000   0.000   0.086
   15        0.004   0.087  -0.000   0.000   0.090
   16        0.000   0.004   0.000   0.000   0.004
   17        0.004   0.100  -0.000   0.000   0.103
   18        0.004   0.105  -0.000   0.000   0.109
   19        0.000   0.002   0.000   0.000   0.003
   20        0.000   0.006   0.000   0.000   0.006
   21        0.000   0.007   0.000   0.000   0.007
   22        0.000   0.002   0.000   0.000   0.003
   23        0.004   0.096  -0.000   0.000   0.100
   24        0.004   0.101  -0.000   0.000   0.105
   25        0.000   0.003   0.000   0.000   0.003
   26        0.003   0.073  -0.000   0.000   0.076
   27        0.000   0.002   0.000   0.000   0.003
   28        0.004   0.102  -0.000   0.000   0.105
   29        0.000   0.001   0.000   0.000   0.002
   30        0.004   0.102  -0.000   0.000   0.106
   31        0.000   0.002   0.000   0.000   0.002
   32        0.000   0.004   0.000   0.000   0.004
   33        0.002   0.000   0.000   0.000   0.002
   34        0.001   0.000   0.000   0.000   0.002
   35        0.005   0.001   0.000   0.000   0.006
   36        0.002   0.000   0.000   0.000   0.002
   37        0.001   0.000   0.000   0.000   0.001
   38        0.004   0.001   0.000   0.000   0.006
   39        0.005   0.002   0.000   0.000   0.008
   40        0.003   0.000   0.000   0.000   0.003
   41        0.003   0.000   0.000   0.000   0.003
   42        0.002   0.000   0.000   0.000   0.002
   43        0.005   0.001   0.000   0.000   0.007
   44        0.002   0.000   0.000   0.000   0.002
   45        0.001   0.000  -0.000   0.000   0.002
   46        0.005   0.002   0.000   0.000   0.007
   47        0.001   0.002   0.000   0.000   0.003
   48        0.002   0.000   0.000   0.000   0.002
--------------------------------------------------
tot          0.127   1.174   8.032   0.000   9.334
```

The slab's point 2:

```
       N       E                     dE             d eps       ncg     rms          rms(c)
DAV:   1    -0.123115971566E+04   -0.12312E+04   -0.11955E+04  8536   0.646E+02    0.366E+01
DAV:   2    -0.128091213743E+04   -0.49752E+02   -0.46688E+02  9408   0.992E+01    0.765E+00
DAV:   3    -0.128448292036E+04   -0.35708E+01   -0.33006E+01  9512   0.291E+01    0.559E+00
DAV:   4    -0.128484150988E+04   -0.35859E+00   -0.40646E+00  9448   0.957E+00    0.387E+00
DAV:   5    -0.128485517001E+04   -0.13660E-01   -0.81478E-01  9600   0.430E+00    0.247E+00
DAV:   6    -0.128485167081E+04    0.34992E-02   -0.30525E-01  9560   0.249E+00    0.106E+00
DAV:   7    -0.128486534357E+04   -0.13673E-01   -0.87520E-02  9304   0.159E+00    0.553E-01
DAV:   8    -0.128486781989E+04   -0.24763E-02   -0.12933E-02  8936   0.561E-01    0.456E-01
DAV:   9    -0.128486844595E+04   -0.62606E-03   -0.59502E-03  9080   0.391E-01    0.222E-01
DAV:  10    -0.128486947119E+04   -0.10252E-02   -0.48343E-03  9000   0.240E-01    0.926E-02
DAV:  11    -0.128486957689E+04   -0.10570E-03   -0.11132E-03  8728   0.177E-01    0.712E-02
DAV:  12    -0.128486987473E+04   -0.29785E-03   -0.23726E-04  7048   0.716E-02    0.525E-02
DAV:  13    -0.128487043513E+04   -0.56039E-03   -0.17712E-04  6664   0.591E-02    0.175E-02
DAV:  14    -0.128487072622E+04   -0.29110E-03   -0.10405E-04  5720   0.416E-02    0.121E-02
DAV:  15    -0.128487097303E+04   -0.24680E-03   -0.22427E-05  4080   0.406E-02    0.961E-03
DAV:  16    -0.128487132800E+04   -0.35497E-03   -0.74242E-05  5344   0.393E-02    0.760E-03
DAV:  17    -0.128487164010E+04   -0.31210E-03   -0.78895E-05  5392   0.394E-02    0.570E-03
DAV:  18    -0.128487181089E+04   -0.17079E-03   -0.19228E-05  4016   0.334E-02    0.420E-03
DAV:  19    -0.128487195257E+04   -0.14168E-03   -0.18840E-05  3936   0.350E-02    0.268E-03
DAV:  20    -0.128487204337E+04   -0.90800E-04   -0.28894E-05  4064   0.352E-02    0.215E-03
DAV:  21    -0.128487210083E+04   -0.57455E-04   -0.21252E-05  3832   0.355E-02    0.180E-03
DAV:  22    -0.128487214768E+04   -0.46850E-04   -0.30456E-05  3992   0.311E-02    0.132E-03
DAV:  23    -0.128487217048E+04   -0.22803E-04   -0.18510E-05  3832   0.300E-02    0.136E-03
DAV:  24    -0.128487217688E+04   -0.63960E-05   -0.64990E-06  3648   0.262E-02
   1 F= -.12848722E+04 E0= -.12848722E+04  d E =-.395942E-45  mag=    10.0000

  FREE ENERGIE OF THE ION-ELECTRON SYSTEM (eV)
  ---------------------------------------------------
  free  energy   TOTEN  =     -1284.87217688 eV

  energy  without entropy=    -1284.87217688  energy(sigma->0) =    -1284.87217688

 dipolmoment           0.000000      0.000000      0.048717 electrons x Angstroem
```

The slab's point 3:

```
       N       E                     dE             d eps       ncg     rms          rms(c)
DAV:   1    -0.118265131974E+04   -0.11827E+04   -0.67314E+03  8232   0.603E+02    0.733E+01
DAV:   2    -0.126862058142E+04   -0.85969E+02   -0.84886E+02  9480   0.128E+02    0.181E+01
DAV:   3    -0.128263820227E+04   -0.14018E+02   -0.69496E+01  9360   0.340E+01    0.186E+01
DAV:   4    -0.128411492250E+04   -0.14767E+01   -0.75231E+00  9544   0.125E+01    0.147E+01
DAV:   5    -0.128464693371E+04   -0.53201E+00   -0.16790E+00  9304   0.513E+00    0.868E+00
DAV:   6    -0.128470120054E+04   -0.54267E-01   -0.59955E-01  9288   0.286E+00    0.469E+00
DAV:   7    -0.128473173463E+04   -0.30534E-01   -0.14841E-01  9544   0.171E+00    0.193E+00
DAV:   8    -0.128473792949E+04   -0.61949E-02   -0.23408E-02  8936   0.754E-01    0.921E-01
DAV:   9    -0.128473997865E+04   -0.20492E-02   -0.19188E-02  9240   0.660E-01    0.341E-01
DAV:  10    -0.128474019339E+04   -0.21474E-03   -0.47503E-03  8352   0.354E-01    0.181E-01
DAV:  11    -0.128474023661E+04   -0.43226E-04   -0.50703E-04  8112   0.123E-01    0.145E-01
DAV:  12    -0.128474079058E+04   -0.55397E-03   -0.73620E-04  7296   0.154E-01    0.730E-02
DAV:  13    -0.128474128484E+04   -0.49426E-03   -0.79337E-04  7576   0.102E-01    0.375E-02
DAV:  14    -0.128474130471E+04   -0.19874E-04   -0.13341E-04  6936   0.507E-02    0.325E-02
DAV:  15    -0.128474142847E+04   -0.12375E-03   -0.21024E-05  4128   0.274E-02    0.245E-02
DAV:  16    -0.128474231873E+04   -0.89026E-03   -0.48275E-04  6480   0.677E-02    0.219E-02
DAV:  17    -0.128474241563E+04   -0.96903E-04   -0.12371E-04  6296   0.385E-02    0.267E-02
DAV:  18    -0.128474257653E+04   -0.16089E-03   -0.28755E-05  4192   0.307E-02    0.192E-02
DAV:  19    -0.128474291147E+04   -0.33494E-03   -0.13427E-04  6320   0.392E-02    0.711E-03
DAV:  20    -0.128474309536E+04   -0.18389E-03   -0.67450E-05  5352   0.332E-02    0.772E-03
DAV:  21    -0.128474318554E+04   -0.90176E-04   -0.15257E-05  3976   0.278E-02    0.713E-03
DAV:  22    -0.128474326889E+04   -0.83355E-04   -0.22633E-05  4152   0.324E-02    0.404E-03
DAV:  23    -0.128474330549E+04   -0.36601E-04   -0.16324E-05  3824   0.341E-02    0.325E-03
DAV:  24    -0.128474332696E+04   -0.21471E-04   -0.19142E-05  3880   0.333E-02    0.356E-03
DAV:  25    -0.128474333928E+04   -0.12318E-04   -0.12962E-05  3720   0.325E-02
   1 F= -.12847433E+04 E0= -.12847433E+04  d E =-.183951E-45  mag=    10.0000

  FREE ENERGIE OF THE ION-ELECTRON SYSTEM (eV)
  ---------------------------------------------------
  free  energy   TOTEN  =     -1284.74333928 eV

  energy  without entropy=    -1284.74333928  energy(sigma->0) =    -1284.74333928

 dipolmoment           0.000000      0.000000      0.017068 electrons x Angstroem
```

For each point the relaxation's driver returned the following. Its force is the largest on a free atom, after the crystal's are taken off.

| Point | Energy (eV) | Work added back (eV) | Largest force (eV/Å) | Surface energy (J/m²) | Expected further fall (J/m²) | Electronic cycles |
| --- | --- | --- | --- | --- | --- | --- |
| 1 | −1284.9595 | 0.0234 | 0.282 | 0.2435 | 0.0296 | 20 |
| 2 | −1284.8722 | 0.0019 | 0.823 | 0.2482 | 0.0757 | 24 |
| 3 | −1284.7433 | 0.0348 | 0.787 | 0.2598 | 0.0576 | 25 |

At the lowest point, γ = (E_slab + W − N e_crystal)/2A = (−1284.9595 + (0.0234) − 48 × (−26.84045))/(2 × 112.04) = 0.01520 eV/Å², or 0.243 J/m². The later steps didn't lower it. PET-OMat gave 0.195. The largest force on a held atom is 0.38 eV/Å. The relaxation was stopped before it finished, and a further step is expected to gain 0.030 J/m², so this is an upper bound.

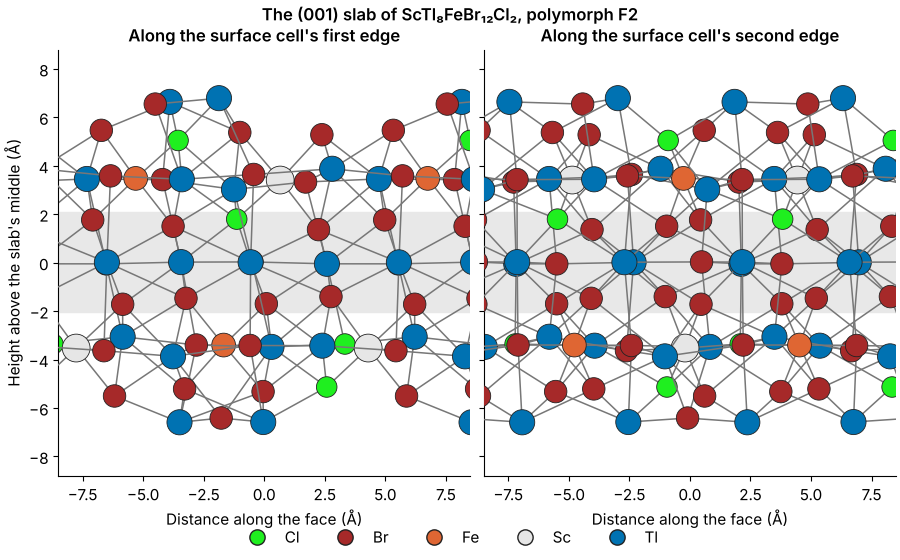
The (001) slab as PET-OMat relaxed it, seen edge on from two directions, with vacuum above and below. The grey band spans the atoms that were held where the crystal has them.

To test the thickness, the same cut is relaxed in PET-OMat with more repeats and a deeper skin of free atoms, in the cut's own symmetry. It returned:

| Atoms | Thickness (Å) | Energy (eV) | Crystal's energy per atom (eV) | γ (J/m²) |
| --- | --- | --- | --- | --- |
| 48 | 13.52 | −167.6745 | −3.549952 | 0.1947 |
| 96 | 27.03 | −338.5427 | −3.549952 | 0.1611 |
| 144 | 40.53 | −509.1894 | −3.549952 | 0.1433 |

Once relaxed it has Tl and Br outermost. The atom that moved most is Br 9, by 1.38 Å. The atoms are numbered in the order of VASP's output. In the table x and y lie in the face and z is the height above the slab's middle, all in Å. The move is from the atom's place in the crystal, and a positive outward move is away from the middle. Neighbours are counted out to the bonds' cutoffs.

| Atom | x | y | z | Move | Outward | Neighbours in the crystal, as cut and relaxed |
| --- | --- | --- | --- | --- | --- | --- |
| Cl 1 | 5.403 | 2.964 | −5.132 | 0.183 | +0.142 | 5, 4, 4 |
| Cl 2 | 2.378 | 3.715 | −3.357 | 0.091 | +0.079 | 6, 5, 5 |
| Cl 3 | 0.640 | 11.305 | 1.798 | held |  | 5, 5, 5 |
| Cl 4 | 5.363 | 8.883 | 5.046 | 0.155 | +0.070 | 5, 5, 5 |
| Sc 5 | 4.659 | 4.677 | −3.524 | 0.116 | +0.113 | 6, 6, 6 |
| Sc 6 | 0.014 | 1.044 | 3.412 | 0.070 | +0.070 | 6, 6, 6 |
| Fe 7 | −0.057 | 10.764 | −3.401 | 0.079 | +0.027 | 6, 6, 6 |
| Fe 8 | 4.728 | 7.135 | 3.479 | 0.080 | +0.058 | 6, 6, 6 |
| Br 9 | 4.563 | 10.663 | −6.414 | 1.379 | −0.346 | 5, 3, 4 |
| Br 10 | 3.853 | 6.261 | −5.503 | 0.115 | +0.112 | 6, 4, 4 |
| Br 11 | 0.699 | 0.338 | −5.321 | 0.120 | +0.063 | 6, 5, 5 |
| Br 12 | 8.434 | 9.153 | −5.210 | 0.342 | +0.194 | 5, 4, 5 |
| Br 13 | 7.077 | 5.822 | −3.633 | 0.144 | +0.134 | 6, 5, 5 |
| Br 14 | 6.883 | 11.858 | −3.419 | 0.064 | −0.023 | 6, 6, 6 |
| Br 15 | 2.267 | 9.637 | −3.399 | 0.214 | +0.119 | 6, 6, 6 |
| Br 16 | 4.003 | 6.597 | −1.716 | held |  | 5, 5, 5 |
| Br 17 | 0.658 | 0.473 | −1.696 | held |  | 5, 5, 5 |
| Br 18 | 8.541 | 9.210 | −1.472 | held |  | 6, 6, 6 |
| Br 19 | 5.473 | 3.140 | −1.400 | held |  | 6, 6, 6 |
| Br 20 | 0.661 | 5.916 | −0.048 | held |  | 5, 5, 5 |
| Br 21 | 3.989 | 11.932 | 0.031 | held |  | 5, 5, 5 |
| Br 22 | 8.496 | 2.627 | 1.364 | held |  | 6, 6, 6 |
| Br 23 | 5.424 | 8.677 | 1.505 | held |  | 6, 6, 6 |
| Br 24 | 4.017 | 5.359 | 1.766 | held |  | 5, 5, 5 |
| Br 25 | 2.436 | 2.091 | 3.331 | 0.110 | +0.103 | 6, 5, 5 |
| Br 26 | 2.306 | 8.242 | 3.428 | 0.148 | +0.094 | 6, 6, 6 |
| Br 27 | 6.865 | −0.052 | 3.642 | 0.180 | +0.162 | 6, 6, 6 |
| Br 28 | 7.038 | 6.095 | 3.583 | 0.100 | +0.097 | 6, 5, 5 |
| Br 29 | 8.614 | 2.765 | 5.282 | 0.324 | +0.250 | 5, 3, 3 |
| Br 30 | 3.869 | 5.715 | 5.463 | 0.220 | +0.149 | 6, 4, 4 |
| Br 31 | 0.851 | 11.432 | 5.375 | 0.129 | +0.008 | 6, 5, 5 |
| Br 32 | 8.891 | 7.941 | 6.547 | 0.469 | −0.213 | 5, 3, 3 |
| Tl 33 | 2.095 | 8.943 | −6.589 | 0.686 | −0.157 | 9, 5, 5 |
| Tl 34 | 6.994 | 0.345 | −6.579 | 0.306 | −0.146 | 8, 4, 5 |
| Tl 35 | 5.497 | 8.675 | −3.867 | 0.243 | +0.175 | 8, 8, 8 |
| Tl 36 | 8.388 | 2.783 | −3.426 | 0.234 | −0.226 | 8, 7, 7 |
| Tl 37 | 0.971 | 6.596 | −3.057 | 0.137 | −0.066 | 8, 8, 8 |
| Tl 38 | 3.626 | 0.686 | −3.477 | 0.434 | +0.426 | 8, 8, 9 |
| Tl 39 | 2.332 | 2.973 | −0.047 | held |  | 8, 8, 8 |
| Tl 40 | 6.783 | 5.945 | 0.014 | held |  | 9, 9, 9 |
| Tl 41 | 7.174 | 11.878 | 0.019 | held |  | 9, 9, 9 |
| Tl 42 | 2.300 | 9.009 | 0.023 | held |  | 8, 8, 8 |
| Tl 43 | 0.979 | 5.119 | 3.456 | 0.419 | +0.417 | 8, 8, 8 |
| Tl 44 | 3.753 | 11.191 | 3.025 | 0.146 | −0.095 | 8, 8, 8 |
| Tl 45 | 5.668 | 3.190 | 3.877 | 0.217 | +0.194 | 8, 7, 7 |
| Tl 46 | 8.419 | 9.038 | 3.442 | 0.269 | −0.258 | 8, 8, 8 |
| Tl 47 | 7.442 | 10.572 | 6.791 | 0.823 | +0.049 | 8, 4, 4 |
| Tl 48 | 2.621 | 8.544 | 6.638 | 0.331 | −0.108 | 9, 5, 5 |

These are the cut slab's bonds that have an atom within 2 Å of the outermost ones, with the same pairs of atoms after relaxing.

| Bond | Count | Mean and range as cut (Å) | Relaxed (Å) |
| --- | --- | --- | --- |
| Fe–Br | 3 | 2.551 (2.50 to 2.59) | 2.591 (2.55 to 2.63) |
| Sc–Br | 3 | 2.657 (2.64 to 2.67) | 2.666 (2.63 to 2.70) |
| Tl–Br | 29 | 3.455 (3.17 to 4.00) | 3.385 (3.01 to 3.92) |
| Fe–Cl | 1 | 2.339 (2.34) | 2.432 (2.43) |
| Sc–Cl | 1 | 2.442 (2.44) | 2.464 (2.46) |
| Tl–Cl | 7 | 3.362 (3.27 to 3.45) | 3.352 (3.19 to 3.46) |

The surface stress f is the face's pull on the crystal along it. VASP printed these stresses for the slab's lowest point and then for the crystal, where a negative one is tension. x and y are those of the coordinates above, in which the surface cell's edges are (9.295, 0.000) and (0.019, 12.054) Å.

```
  Direction    XX          YY          ZZ          XY          YZ          ZX
  in kB      -2.44400    -3.76943    -5.48275     1.14186    -0.19271    -0.08184

  Direction    XX          YY          ZZ          XY          YZ          ZX
  in kB      -1.00988    -1.91856    -0.49369     0.13535     0.16562     0.11586
```

With the slab's cell of 3184.2 Å³, and the 1513.2 Å³ that its atoms fill in the crystal, f = −0.01 (σ_slab V_slab − σ_crystal V_crystal)/2A in N/m. So f_xx = −0.01 × (−2.444 × 3184.2 − (−1.010) × 1513.2)/(2 × 112.04) = 0.28 N/m, and likewise f_yy = 0.41 and f_xy = −0.15. Its principal values are 0.18 and 0.51 N/m. A positive value means that the face would shrink, and each is the mean of the slab's two sides.

At point 2, one step from the lowest, the slab's stress was:

```
  Direction    XX          YY          ZZ          XY          YZ          ZX
  in kB       2.01524     0.84925     2.18316     1.14312    -0.02986    -0.12713
```

That step changes a principal value by at most 0.65 N/m.

The error bar of this face's principal stresses, in N/m, is 0.649 for the last step and 0.002 for the mesh, as tested on (011), which combine as √(0.649² + 0.002²) = 0.649. It leaves out the thickness and the held atoms.

#### The (011) face

The slab has 48 atoms in 1 repeat of the crystal, and as cut is 10.4 Å thick between its outermost atoms, with 14.9 Å of vacuum. Its surface cell is 9.295 by 15.360 Å at 90.0°, with an area of 142.77 Å², and its k-mesh is 3×2×1. The cut breaks 28 Tl–Br bonds in each surface cell. For speed the projectors are applied in real space, here and in the crystal's run. Its two sides differ, so a dipole correction is applied, and the energy is the mean of the two. The 16 atoms nearest the middle are held.

The crystal itself is calculated first, in a cell with the same surface vectors and a 3×2×2 mesh, so that errors of the mesh cancel. VASP printed:

```
  FREE ENERGIE OF THE ION-ELECTRON SYSTEM (eV)
  ---------------------------------------------------
  free  energy   TOTEN  =     -1288.34151749 eV

  energy  without entropy=    -1288.34151749  energy(sigma->0) =    -1288.34151749

 POSITION                                       TOTAL-FORCE (eV/Angst)
 -----------------------------------------------------------------------------------
      5.30186      6.30914      4.30743         0.016410     -0.000827     -0.004593
      2.34375      5.17317      5.80543         0.007855     -0.011263     -0.017424
      5.26890      9.95326      3.60388         0.034404     -0.013895      0.030802
      0.64144     13.94715      4.30590         0.016327      0.002960     -0.008990
      4.64242      5.74953      6.59079         0.002579      0.003272      0.006244
      0.04267     13.44450      6.61934        -0.003960     -0.001338      0.006051
      0.00913      2.87695      1.36772         0.004145     -0.023210      0.016948
      4.67454     10.53561      1.41775        -0.005375     -0.019370     -0.004635
      0.66841      2.24145      3.71658         0.036650     -0.021032      0.054580
      4.01310      5.17663      9.09124        -0.012359     -0.005347      0.009900
      8.67930      9.22243      9.63042        -0.035845      0.024300     -0.062709
      0.82253     10.92918      6.22796         0.022119      0.016442     -0.004718
      8.54254     15.82439      0.90636        -0.026099     -0.007375     -0.016781
      6.91917      3.43930      2.26248         0.001780      0.018767      0.012692
      7.10429      6.35067      7.51653        -0.026553      0.019400      0.019515
      2.40249      2.30781      0.51305         0.002185     -0.014788     -0.026826
      8.51659     15.93668      7.06806        -0.019075     -0.013945     -0.003842
      0.78565      5.27691      1.84199         0.041470      0.025094     -0.002470
      0.68166     18.74592      9.28763         0.031158     -0.013589      0.008787
      8.63802      8.14020      4.00403        -0.028585      0.011623     -0.004368
      8.69208     12.87232      9.11050        -0.022248     -0.000052      0.016365
      5.49359     18.61225      6.20303         0.025299      0.012595     -0.008738
      3.88794      8.11701      0.92503        -0.021819      0.029000     -0.006615
      2.25021     11.09002      2.25805         0.027988      0.007328     -0.009223
      2.48962     14.05141      7.49987        -0.023082      0.023872      0.017025
      7.05966      9.98683      0.53884        -0.023929     -0.016455     -0.007987
      6.85569     12.83551      5.78431         0.014777     -0.022142     -0.015519
      4.03764     16.88565      9.66224        -0.027559      0.014149     -0.015470
      3.84409      8.25704      7.06247        -0.017816     -0.021856      0.000267
      5.42533     12.95342      1.85619         0.038360     -0.004814      0.005320
      5.34531     11.02931      9.30626         0.026847     -0.002181      0.000871
      3.99074     15.79939      4.01597        -0.032997      0.004467     -0.004534
      2.35223     17.34242      6.70050         0.000154     -0.002066     -0.001789
      2.30163     14.41429      1.44220        -0.002118      0.004293     -0.001675
      7.17498     15.78468      3.96245        -0.009257     -0.002872      0.016324
      2.18011     11.03281      9.34239         0.004551      0.005369     -0.011671
      8.36380     11.21882      3.26325        -0.044011      0.003891      0.024094
      1.00719      6.46936      8.52399         0.030982     -0.005074     -0.004387
      0.96831     15.66200     10.07645         0.040790     -0.003778     -0.025175
      8.44483      5.04252      4.78043        -0.048740      0.002779      0.006626
      6.94862      9.56338      6.59359         0.000788     -0.000648      0.010057
      6.93862      6.72626      1.43698         0.007703     -0.010502     -0.002729
      2.57166      8.13410      3.96501        -0.015308     -0.012137      0.024239
      6.80335     18.70454      9.34229         0.009393      0.013538     -0.016009
      3.71578      3.54024      3.26984        -0.034873      0.000168      0.017678
      5.63649     14.12750      8.59567         0.050447     -0.007706     -0.012127
      5.62073      7.96200     10.08581         0.041257      0.002004     -0.022215
      3.71717     12.68068      4.74367        -0.054810      0.012951      0.018834
 -----------------------------------------------------------------------------------
    total drift:                                0.006518     -0.008893     -0.068771
```

Its 48 atoms have −1288.3415 eV, or −26.84045 eV each, and its largest force is 0.076 eV/Å. Those leftover forces are taken off the slab's, and the work that they do is added back to its energy, so that only the face moves the atoms.

The slab's point 1, which is its lowest:

```
       N       E                     dE             d eps       ncg     rms          rms(c)
DAV:   1    -0.128414419374E+04   -0.12841E+04   -0.86377E+00  7035   0.185E+01    0.512E+00
DAV:   2    -0.128389361427E+04    0.25058E+00   -0.15885E+00  8850   0.141E+01    0.241E+00
DAV:   3    -0.128383576681E+04    0.57847E-01   -0.27837E-01  8820   0.354E+00    0.209E+00
DAV:   4    -0.128382460536E+04    0.11161E-01   -0.65616E-02  9120   0.213E+00    0.167E+00
DAV:   5    -0.128380779017E+04    0.16815E-01   -0.46973E-02  8220   0.127E+00    0.868E-01
DAV:   6    -0.128380784314E+04   -0.52974E-04   -0.34178E-02  9015   0.116E+00    0.340E-01
DAV:   7    -0.128380769896E+04    0.14418E-03   -0.46464E-03  8730   0.303E-01    0.198E-01
DAV:   8    -0.128380744939E+04    0.24957E-03   -0.62857E-04  8355   0.126E-01    0.158E-01
DAV:   9    -0.128380723242E+04    0.21697E-03   -0.17697E-03  8355   0.187E-01    0.452E-02
DAV:  10    -0.128380746564E+04   -0.23322E-03   -0.48229E-04  7560   0.798E-02    0.422E-02
DAV:  11    -0.128380816314E+04   -0.69750E-03   -0.26893E-04  6195   0.531E-02    0.348E-02
DAV:  12    -0.128380950340E+04   -0.13403E-02   -0.34805E-04  6390   0.746E-02    0.251E-02
DAV:  13    -0.128381061635E+04   -0.11130E-02   -0.40250E-04  6180   0.512E-02    0.183E-02
DAV:  14    -0.128381098931E+04   -0.37296E-03   -0.85962E-05  5535   0.394E-02    0.130E-02
DAV:  15    -0.128381167344E+04   -0.68413E-03   -0.21131E-04  5640   0.393E-02    0.120E-02
DAV:  16    -0.128381190181E+04   -0.22837E-03   -0.66894E-05  5205   0.330E-02    0.876E-03
DAV:  17    -0.128381204100E+04   -0.13919E-03   -0.29544E-05  4215   0.282E-02    0.557E-03
DAV:  18    -0.128381224197E+04   -0.20097E-03   -0.90780E-05  5460   0.325E-02    0.488E-03
DAV:  19    -0.128381230837E+04   -0.66404E-04   -0.29698E-05  4380   0.269E-02    0.340E-03
DAV:  20    -0.128381233266E+04   -0.24289E-04   -0.17758E-05  4095   0.269E-02    0.246E-03
DAV:  21    -0.128381234411E+04   -0.11447E-04   -0.11109E-05  3900   0.272E-02
   1 F= -.12838123E+04 E0= -.12838123E+04  d E =-.105563E-26  mag=    10.0000

  FREE ENERGIE OF THE ION-ELECTRON SYSTEM (eV)
  ---------------------------------------------------
  free  energy   TOTEN  =     -1283.81234411 eV

  energy  without entropy=    -1283.81234411  energy(sigma->0) =    -1283.81234411

 dipolmoment           0.000000      0.000000      0.463754 electrons x Angstroem

 POSITION                                       TOTAL-FORCE (eV/Angst)
 -----------------------------------------------------------------------------------
      5.27766      0.33537     12.36510         0.036904      0.091170     -0.341404
      0.65020      4.32927     13.06713         0.042478     -0.079857      0.091313
      5.32079     12.05136     13.06865         0.040259     -0.081943      0.075369
      2.36268     10.91538     14.56665         0.016301      0.062564     -0.034275
      4.75735     11.41652     15.41085         0.004966      0.006038      0.267417
      0.17181      3.74396     15.44339        -0.005202     -0.005954      0.251452
      0.13399      8.58858     10.02804        -0.000931      0.055925      0.192093
      4.78443      0.88230     10.09985        -0.028912      0.079113      0.123475
      0.50093      3.20698      7.63159        -0.047802     -0.089182      0.078358
      5.15456     10.89439      7.58507        -0.055718     -0.092703      0.093534
      8.73391      9.42123      7.78570         0.005153     -0.091591      0.177838
      4.08855      1.70021      7.83332        -0.005357     -0.087350      0.165194
      2.51819      8.02694      9.20847        -0.200404      0.090605      0.001041
      7.15105      0.34793      9.23313        -0.164322      0.064907      0.003837
      8.59167      6.19513      9.61712         0.012639      0.226882      0.022886
      3.94093     13.84690      9.65927         0.037912      0.202401      0.014487
      0.92807     11.10114     10.64911        -0.018309     -0.257485     -0.072031
      5.53989      3.41265     10.67369         0.006978     -0.251799     -0.073862
      2.25898      1.47214     11.01928         0.115453     -0.098451     -0.298699
      6.93810      9.18151     11.02371         0.154174     -0.078001     -0.315237
      0.68734      7.98366     12.47781         0.016638      0.088183     -0.306337
      8.65695     13.88241     12.76526        -0.085446     -0.050913     -0.022873
      3.99950      6.18151     12.77720        -0.089360     -0.018240      0.019042
      6.86446      3.21763     14.54554         0.013023      0.083196      0.067975
      5.54861      8.95255     14.96127        -0.006306     -0.033008     -0.108195
      0.86356      1.25833     14.98567        -0.008413     -0.013386     -0.103535
      3.95522     13.97636     15.84010        -0.059373     -0.061183     -0.076187
      8.66753      6.30461     15.84995        -0.063466     -0.068325     -0.093814
      2.56925      4.34301     16.37170        -0.015137      0.075116     -0.115822
      7.14237     12.04723     16.40403        -0.011781      0.045336     -0.180513
      3.80382     10.72016     17.79807        -0.067733      0.099497     -0.201756
      8.50420      3.08584     17.82135        -0.080835      0.127996     -0.197698
      6.83064      3.80514      7.83278         0.055023     -0.051669      0.056217
      2.20290     11.52521      7.80538         0.058968     -0.042569      0.060410
      1.13148      0.36417      8.12999         0.125878      0.160859      0.150723
      5.76961      8.05566      8.13311         0.121352      0.166772      0.143323
      6.92266     12.43782     10.03060        -0.042288     -0.032376      0.097994
      2.28096      4.75920     10.04778        -0.056727     -0.030168      0.097358
      8.37256      1.60093     12.02448         0.017772      0.057149      0.058195
      3.73471      9.28245     12.03107         0.025847      0.068088      0.051080
      7.18375      6.16679     12.72367         0.088080     -0.019837      0.067162
      2.59059     13.87631     12.72624         0.076189     -0.025698      0.084304
      3.72594      3.06280     13.50489        -0.112728      0.010079      0.113334
      8.46376     10.78473     13.54166        -0.134627      0.022207      0.102967
      7.06899     15.12880     15.27305         0.018430     -0.072787     -0.070578
      2.50469      7.49715     15.36290         0.033350     -0.062237     -0.078440
      1.42628     12.52435     17.01575         0.116421     -0.025772     -0.010764
      6.13878      4.96236     17.12082         0.120990     -0.061600     -0.026356
 -----------------------------------------------------------------------------------
    total drift:                                0.009035      0.029510     -0.050722

 magnetization (x)

# of ion       s       p       d       f       tot
--------------------------------------------------
    1        0.005   0.067   0.000   0.000   0.072
    2        0.000   0.001   0.000   0.000   0.001
    3        0.000   0.001   0.000   0.000   0.001
    4        0.000   0.001   0.000   0.000   0.001
    5        0.000   0.000   0.000   0.000   0.000
    6        0.000   0.000   0.000   0.000   0.000
    7        0.019   0.011   4.010  -0.000   4.040
    8        0.019   0.010   4.025  -0.000   4.054
    9        0.000   0.007   0.000   0.000   0.008
   10        0.000   0.007   0.000   0.000   0.008
   11        0.004   0.116  -0.000   0.000   0.120
   12        0.004   0.109  -0.000   0.000   0.113
   13        0.004   0.095  -0.000   0.000   0.099
   14        0.004   0.098  -0.000   0.000   0.102
   15        0.004   0.102  -0.000   0.000   0.105
   16        0.004   0.100  -0.000   0.000   0.104
   17        0.003   0.082  -0.000   0.000   0.085
   18        0.003   0.083  -0.000   0.000   0.086
   19        0.003   0.072  -0.000   0.000   0.075
   20        0.003   0.073  -0.000   0.000   0.076
   21        0.004   0.095  -0.000   0.000   0.098
   22        0.000   0.005   0.000   0.000   0.005
   23        0.000   0.006   0.000   0.000   0.006
   24        0.000   0.002   0.000   0.000   0.002
   25        0.000   0.001   0.000   0.000   0.001
   26        0.000   0.001   0.000   0.000   0.001
   27        0.000   0.001   0.000   0.000   0.001
   28        0.000   0.002   0.000   0.000   0.002
   29        0.000   0.001   0.000   0.000   0.001
   30        0.000   0.001   0.000   0.000   0.001
   31        0.000   0.000   0.000   0.000   0.000
   32        0.000   0.000   0.000   0.000   0.000
   33        0.002   0.001   0.000   0.000   0.004
   34        0.002   0.001   0.000   0.000   0.004
   35        0.004   0.002   0.000   0.000   0.006
   36        0.004   0.002   0.000   0.000   0.006
   37        0.002   0.000   0.000   0.000   0.003
   38        0.003   0.000   0.000   0.000   0.003
   39        0.006   0.001   0.000   0.000   0.008
   40        0.006   0.001   0.000   0.000   0.007
   41        0.003   0.000   0.000   0.000   0.004
   42        0.003   0.000   0.000   0.000   0.003
   43        0.001  -0.000   0.000   0.000   0.001
   44        0.002  -0.000   0.000   0.000   0.002
   45        0.001   0.001   0.000   0.000   0.002
   46        0.002   0.001   0.000   0.000   0.003
   47        0.000   0.000   0.000   0.000   0.000
   48        0.000   0.000   0.000   0.000   0.000
--------------------------------------------------
tot          0.125   1.163   8.037   0.000   9.325
```

The slab's point 2:

```
       N       E                     dE             d eps       ncg     rms          rms(c)
DAV:   1    -0.120106015306E+04   -0.12011E+04   -0.93019E+03  8415   0.650E+02    0.710E+01
DAV:   2    -0.127499953222E+04   -0.73939E+02   -0.61353E+02  9405   0.110E+02    0.157E+01
DAV:   3    -0.128223722981E+04   -0.72377E+01   -0.41395E+01  9360   0.226E+01    0.121E+01
DAV:   4    -0.128338265887E+04   -0.11454E+01   -0.45817E+00  9195   0.119E+01    0.722E+00
DAV:   5    -0.128351661193E+04   -0.13395E+00   -0.72218E-01  9300   0.320E+00    0.545E+00
DAV:   6    -0.128354488002E+04   -0.28268E-01   -0.20491E-01  8940   0.256E+00    0.261E+00
DAV:   7    -0.128355619177E+04   -0.11312E-01   -0.61216E-02  9540   0.116E+00    0.126E+00
DAV:   8    -0.128356316426E+04   -0.69725E-02   -0.14289E-02  9525   0.113E+00    0.298E-01
DAV:   9    -0.128356559861E+04   -0.24344E-02   -0.47636E-03  9060   0.445E-01    0.179E-01
DAV:  10    -0.128356639602E+04   -0.79741E-03   -0.14499E-03  8760   0.183E-01    0.125E-01
DAV:  11    -0.128356684532E+04   -0.44930E-03   -0.36688E-04  8070   0.105E-01    0.779E-02
DAV:  12    -0.128356740505E+04   -0.55973E-03   -0.20273E-04  6495   0.569E-02    0.345E-02
DAV:  13    -0.128356767833E+04   -0.27328E-03   -0.72169E-05  5445   0.341E-02    0.145E-02
DAV:  14    -0.128356798729E+04   -0.30896E-03   -0.43656E-05  4545   0.318E-02    0.824E-03
DAV:  15    -0.128356834667E+04   -0.35938E-03   -0.63685E-05  5205   0.348E-02    0.609E-03
DAV:  16    -0.128356871916E+04   -0.37249E-03   -0.75773E-05  5280   0.340E-02    0.517E-03
DAV:  17    -0.128356890371E+04   -0.18455E-03   -0.30839E-05  4515   0.253E-02    0.457E-03
DAV:  18    -0.128356902977E+04   -0.12607E-03   -0.18974E-05  3960   0.288E-02    0.235E-03
DAV:  19    -0.128356908979E+04   -0.60013E-04   -0.10384E-05  3825   0.268E-02    0.175E-03
DAV:  20    -0.128356913771E+04   -0.47923E-04   -0.10705E-05  3780   0.287E-02    0.117E-03
DAV:  21    -0.128356917286E+04   -0.35147E-04   -0.31049E-05  4350   0.267E-02    0.106E-03
DAV:  22    -0.128356918014E+04   -0.72858E-05   -0.60935E-06  3750   0.249E-02
   1 F= -.12835692E+04 E0= -.12835692E+04  d E =-.783210E-39  mag=    10.0000

  FREE ENERGIE OF THE ION-ELECTRON SYSTEM (eV)
  ---------------------------------------------------
  free  energy   TOTEN  =     -1283.56918014 eV

  energy  without entropy=    -1283.56918014  energy(sigma->0) =    -1283.56918014

 dipolmoment           0.000000      0.000000      0.301284 electrons x Angstroem
```

The slab's point 3:

```
       N       E                     dE             d eps       ncg     rms          rms(c)
DAV:   1    -0.114152962165E+04   -0.11415E+04   -0.75573E+03  8175   0.635E+02    0.943E+01
DAV:   2    -0.125898940213E+04   -0.11746E+03   -0.97725E+02  9390   0.175E+02    0.235E+01
DAV:   3    -0.127977567666E+04   -0.20786E+02   -0.78455E+01  9240   0.255E+01    0.246E+01
DAV:   4    -0.128210069031E+04   -0.23250E+01   -0.84582E+00  9435   0.939E+00    0.194E+01
DAV:   5    -0.128348572609E+04   -0.13850E+01   -0.31933E+00  8595   0.843E+00    0.105E+01
DAV:   6    -0.128356463855E+04   -0.78912E-01   -0.53696E-01  9525   0.262E+00    0.726E+00
DAV:   7    -0.128360822021E+04   -0.43582E-01   -0.13202E-01  8940   0.145E+00    0.271E+00
DAV:   8    -0.128362549686E+04   -0.17277E-01   -0.50047E-02  9345   0.849E-01    0.101E+00
DAV:   9    -0.128363031889E+04   -0.48220E-02   -0.10005E-02  9045   0.524E-01    0.496E-01
DAV:  10    -0.128363202962E+04   -0.17107E-02   -0.39457E-03  8820   0.451E-01    0.158E-01
DAV:  11    -0.128363261145E+04   -0.58183E-03   -0.66334E-04  8100   0.131E-01    0.873E-02
DAV:  12    -0.128363329989E+04   -0.68844E-03   -0.29422E-04  6150   0.795E-02    0.431E-02
DAV:  13    -0.128363379265E+04   -0.49276E-03   -0.30803E-04  7800   0.733E-02    0.206E-02
DAV:  14    -0.128363413170E+04   -0.33905E-03   -0.10441E-04  6180   0.437E-02    0.146E-02
DAV:  15    -0.128363446322E+04   -0.33152E-03   -0.54681E-05  4875   0.313E-02    0.108E-02
DAV:  16    -0.128363503074E+04   -0.56752E-03   -0.18872E-04  5565   0.425E-02    0.632E-03
DAV:  17    -0.128363518664E+04   -0.15590E-03   -0.45163E-05  4770   0.299E-02    0.540E-03
DAV:  18    -0.128363535697E+04   -0.17033E-03   -0.51442E-05  4440   0.317E-02    0.515E-03
DAV:  19    -0.128363550949E+04   -0.15251E-03   -0.56339E-05  5235   0.305E-02    0.375E-03
DAV:  20    -0.128363557509E+04   -0.65601E-04   -0.18595E-05  4050   0.258E-02    0.250E-03
DAV:  21    -0.128363561597E+04   -0.40886E-04   -0.13990E-05  3795   0.297E-02    0.187E-03
DAV:  22    -0.128363563969E+04   -0.23711E-04   -0.12014E-05  3870   0.280E-02    0.153E-03
DAV:  23    -0.128363565131E+04   -0.11621E-04   -0.93668E-06  3750   0.287E-02
   1 F= -.12836357E+04 E0= -.12836357E+04  d E =-.206285E-53  mag=    10.0000

  FREE ENERGIE OF THE ION-ELECTRON SYSTEM (eV)
  ---------------------------------------------------
  free  energy   TOTEN  =     -1283.63565131 eV

  energy  without entropy=    -1283.63565131  energy(sigma->0) =    -1283.63565131

 dipolmoment           0.000000      0.000000      0.315066 electrons x Angstroem
```

The slab's point 4:

```
       N       E                     dE             d eps       ncg     rms          rms(c)
DAV:   1    -0.114209226018E+04   -0.11421E+04   -0.82979E+03  8100   0.634E+02    0.923E+01
DAV:   2    -0.125665141765E+04   -0.11456E+03   -0.94599E+02  9360   0.168E+02    0.198E+01
DAV:   3    -0.127875373011E+04   -0.22102E+02   -0.79052E+01  9330   0.243E+01    0.164E+01
DAV:   4    -0.128176337415E+04   -0.30096E+01   -0.89498E+00  9240   0.114E+01    0.123E+01
DAV:   5    -0.128343827237E+04   -0.16749E+01   -0.34847E+00  8640   0.745E+00    0.700E+00
DAV:   6    -0.128353912496E+04   -0.10085E+00   -0.67823E-01  9330   0.289E+00    0.447E+00
DAV:   7    -0.128355886106E+04   -0.19736E-01   -0.15271E-01  8835   0.174E+00    0.176E+00
DAV:   8    -0.128357182659E+04   -0.12966E-01   -0.52507E-02  8625   0.759E-01    0.535E-01
DAV:   9    -0.128357480748E+04   -0.29809E-02   -0.74850E-03  9030   0.674E-01    0.292E-01
DAV:  10    -0.128357519140E+04   -0.38392E-03   -0.22997E-03  8595   0.387E-01    0.157E-01
DAV:  11    -0.128357585279E+04   -0.66139E-03   -0.12028E-03  8505   0.203E-01    0.682E-02
DAV:  12    -0.128357617456E+04   -0.32177E-03   -0.32524E-04  7440   0.123E-01    0.572E-02
DAV:  13    -0.128357647671E+04   -0.30215E-03   -0.12370E-04  6555   0.544E-02    0.297E-02
DAV:  14    -0.128357685652E+04   -0.37981E-03   -0.96949E-05  5760   0.451E-02    0.161E-02
DAV:  15    -0.128357737628E+04   -0.51976E-03   -0.99961E-05  5865   0.429E-02    0.124E-02
DAV:  16    -0.128357806725E+04   -0.69098E-03   -0.92482E-05  5775   0.377E-02    0.111E-02
DAV:  17    -0.128357874457E+04   -0.67731E-03   -0.95662E-05  5685   0.330E-02    0.717E-03
DAV:  18    -0.128357911340E+04   -0.36884E-03   -0.32437E-05  4530   0.284E-02    0.558E-03
DAV:  19    -0.128357951673E+04   -0.40332E-03   -0.50311E-05  4905   0.318E-02    0.406E-03
DAV:  20    -0.128357984993E+04   -0.33321E-03   -0.57768E-05  5175   0.292E-02    0.335E-03
DAV:  21    -0.128357998446E+04   -0.13452E-03   -0.20195E-05  4290   0.239E-02    0.255E-03
DAV:  22    -0.128358005182E+04   -0.67368E-04   -0.10202E-05  3855   0.255E-02    0.229E-03
DAV:  23    -0.128358010651E+04   -0.54688E-04   -0.71084E-06  3795   0.245E-02    0.170E-03
DAV:  24    -0.128358014339E+04   -0.36881E-04   -0.64110E-06  3720   0.223E-02    0.124E-03
DAV:  25    -0.128358016740E+04   -0.24007E-04   -0.50108E-06  3510   0.222E-02    0.894E-04
DAV:  26    -0.128358020058E+04   -0.33185E-04   -0.55987E-06  3540   0.188E-02    0.665E-04
DAV:  27    -0.128358021077E+04   -0.10181E-04   -0.38616E-06  3510   0.204E-02
   1 F= -.12835802E+04 E0= -.12835802E+04  d E =-.454635E-43  mag=    10.0000

  FREE ENERGIE OF THE ION-ELECTRON SYSTEM (eV)
  ---------------------------------------------------
  free  energy   TOTEN  =     -1283.58021077 eV

  energy  without entropy=    -1283.58021077  energy(sigma->0) =    -1283.58021077

 dipolmoment           0.000000      0.000000      0.394739 electrons x Angstroem
```

The slab's point 5:

```
       N       E                     dE             d eps       ncg     rms          rms(c)
DAV:   1    -0.112114537014E+04   -0.11211E+04   -0.70752E+03  7980   0.627E+02    0.871E+01
DAV:   2    -0.125736308020E+04   -0.13622E+03   -0.11398E+03  9360   0.163E+02    0.219E+01
DAV:   3    -0.127942794811E+04   -0.22065E+02   -0.88304E+01  9390   0.301E+01    0.245E+01
DAV:   4    -0.128235391888E+04   -0.29260E+01   -0.10014E+01  9255   0.961E+00    0.175E+01
DAV:   5    -0.128343106115E+04   -0.10771E+01   -0.23184E+00  8655   0.525E+00    0.100E+01
DAV:   6    -0.128356068814E+04   -0.12963E+00   -0.57854E-01  9450   0.287E+00    0.563E+00
DAV:   7    -0.128361253203E+04   -0.51844E-01   -0.15955E-01  9300   0.173E+00    0.158E+00
DAV:   8    -0.128362533356E+04   -0.12802E-01   -0.43678E-02  8955   0.822E-01    0.763E-01
DAV:   9    -0.128362929078E+04   -0.39572E-02   -0.83743E-03  9225   0.460E-01    0.327E-01
DAV:  10    -0.128363029319E+04   -0.10024E-02   -0.21379E-03  8655   0.228E-01    0.231E-01
DAV:  11    -0.128363115651E+04   -0.86332E-03   -0.87669E-04  8235   0.164E-01    0.737E-02
DAV:  12    -0.128363190812E+04   -0.75161E-03   -0.54376E-04  7530   0.105E-01    0.428E-02
DAV:  13    -0.128363251053E+04   -0.60241E-03   -0.42033E-04  7395   0.898E-02    0.246E-02
DAV:  14    -0.128363299574E+04   -0.48521E-03   -0.13683E-04  6285   0.482E-02    0.193E-02
DAV:  15    -0.128363396406E+04   -0.96832E-03   -0.31886E-04  5430   0.615E-02    0.128E-02
DAV:  16    -0.128363457755E+04   -0.61349E-03   -0.29521E-04  6885   0.528E-02    0.107E-02
DAV:  17    -0.128363492706E+04   -0.34951E-03   -0.11650E-04  5670   0.389E-02    0.788E-03
DAV:  18    -0.128363518894E+04   -0.26188E-03   -0.10215E-04  6015   0.308E-02    0.589E-03
DAV:  19    -0.128363534164E+04   -0.15270E-03   -0.55248E-05  5040   0.259E-02    0.486E-03
DAV:  20    -0.128363542593E+04   -0.84293E-04   -0.25799E-05  4305   0.254E-02    0.382E-03
DAV:  21    -0.128363546918E+04   -0.43248E-04   -0.23018E-05  4155   0.284E-02    0.372E-03
DAV:  22    -0.128363548154E+04   -0.12365E-04   -0.23024E-05  4260   0.280E-02
   1 F= -.12836355E+04 E0= -.12836355E+04  d E =-.314856E-53  mag=    10.0000

  FREE ENERGIE OF THE ION-ELECTRON SYSTEM (eV)
  ---------------------------------------------------
  free  energy   TOTEN  =     -1283.63548154 eV

  energy  without entropy=    -1283.63548154  energy(sigma->0) =    -1283.63548154

 dipolmoment           0.000000      0.000000      0.247821 electrons x Angstroem
```

The slab's point 6:

```
       N       E                     dE             d eps       ncg     rms          rms(c)
DAV:   1    -0.114673762001E+04   -0.11467E+04   -0.91533E+03  8235   0.670E+02    0.913E+01
DAV:   2    -0.125901211853E+04   -0.11227E+03   -0.93137E+02  9315   0.166E+02    0.193E+01
DAV:   3    -0.127921539573E+04   -0.20203E+02   -0.72495E+01  9240   0.246E+01    0.159E+01
DAV:   4    -0.128209993946E+04   -0.28845E+01   -0.80914E+00  9240   0.124E+01    0.116E+01
DAV:   5    -0.128345767164E+04   -0.13577E+01   -0.29423E+00  8790   0.702E+00    0.668E+00
DAV:   6    -0.128352440487E+04   -0.66733E-01   -0.59512E-01  9375   0.314E+00    0.424E+00
DAV:   7    -0.128353954665E+04   -0.15142E-01   -0.13548E-01  9030   0.176E+00    0.173E+00
DAV:   8    -0.128355083774E+04   -0.11291E-01   -0.41740E-02  9045   0.821E-01    0.473E-01
DAV:   9    -0.128355368192E+04   -0.28442E-02   -0.82743E-03  8520   0.701E-01    0.275E-01
DAV:  10    -0.128355427760E+04   -0.59567E-03   -0.33594E-03  8865   0.539E-01    0.120E-01
DAV:  11    -0.128355487170E+04   -0.59410E-03   -0.11234E-03  8505   0.153E-01    0.800E-02
DAV:  12    -0.128355523871E+04   -0.36701E-03   -0.30183E-04  7170   0.132E-01    0.607E-02
DAV:  13    -0.128355570119E+04   -0.46248E-03   -0.20348E-04  6570   0.674E-02    0.248E-02
DAV:  14    -0.128355609633E+04   -0.39514E-03   -0.17560E-04  6720   0.615E-02    0.186E-02
DAV:  15    -0.128355656591E+04   -0.46958E-03   -0.96297E-05  6045   0.467E-02    0.154E-02
DAV:  16    -0.128355759080E+04   -0.10249E-02   -0.23008E-04  6150   0.531E-02    0.128E-02
DAV:  17    -0.128355838320E+04   -0.79240E-03   -0.17317E-04  6195   0.405E-02    0.101E-02
DAV:  18    -0.128355873192E+04   -0.34872E-03   -0.20978E-05  4140   0.294E-02    0.778E-03
DAV:  19    -0.128355957742E+04   -0.84550E-03   -0.10985E-04  5490   0.339E-02    0.589E-03
DAV:  20    -0.128356004204E+04   -0.46461E-03   -0.53645E-05  5085   0.286E-02    0.508E-03
DAV:  21    -0.128356031784E+04   -0.27581E-03   -0.33103E-05  4560   0.271E-02    0.464E-03
DAV:  22    -0.128356049446E+04   -0.17661E-03   -0.18988E-05  4170   0.326E-02    0.338E-03
DAV:  23    -0.128356059054E+04   -0.96086E-04   -0.10604E-05  3735   0.302E-02    0.208E-03
DAV:  24    -0.128356063871E+04   -0.48168E-04   -0.85725E-06  3840   0.287E-02    0.164E-03
DAV:  25    -0.128356068598E+04   -0.47270E-04   -0.75068E-06  3585   0.249E-02    0.110E-03
DAV:  26    -0.128356072716E+04   -0.41183E-04   -0.72676E-06  3660   0.245E-02    0.969E-04
DAV:  27    -0.128356074039E+04   -0.13230E-04   -0.55309E-06  3450   0.220E-02
   1 F= -.12835607E+04 E0= -.12835607E+04  d E =-.631724E-49  mag=    10.0000

  FREE ENERGIE OF THE ION-ELECTRON SYSTEM (eV)
  ---------------------------------------------------
  free  energy   TOTEN  =     -1283.56074039 eV

  energy  without entropy=    -1283.56074039  energy(sigma->0) =    -1283.56074039

 dipolmoment           0.000000      0.000000      0.441526 electrons x Angstroem
```

The slab's point 7:

```
       N       E                     dE             d eps       ncg     rms          rms(c)
DAV:   1    -0.115051646438E+04   -0.11505E+04   -0.91727E+03  8340   0.695E+02    0.899E+01
DAV:   2    -0.126391267954E+04   -0.11340E+03   -0.96335E+02  9375   0.163E+02    0.244E+01
DAV:   3    -0.128051967231E+04   -0.16607E+02   -0.71433E+01  9540   0.297E+01    0.234E+01
DAV:   4    -0.128268659886E+04   -0.21669E+01   -0.75113E+00  9135   0.901E+00    0.175E+01
DAV:   5    -0.128351630536E+04   -0.82971E+00   -0.21684E+00  8880   0.656E+00    0.984E+00
DAV:   6    -0.128357060740E+04   -0.54302E-01   -0.50101E-01  9300   0.257E+00    0.625E+00
DAV:   7    -0.128360125790E+04   -0.30651E-01   -0.13195E-01  9000   0.130E+00    0.261E+00
DAV:   8    -0.128361469844E+04   -0.13441E-01   -0.35676E-02  9270   0.802E-01    0.945E-01
DAV:   9    -0.128361743716E+04   -0.27387E-02   -0.94237E-03  8790   0.573E-01    0.379E-01
DAV:  10    -0.128361880733E+04   -0.13702E-02   -0.37608E-03  8880   0.375E-01    0.140E-01
DAV:  11    -0.128361947026E+04   -0.66293E-03   -0.65729E-04  7800   0.136E-01    0.729E-02
DAV:  12    -0.128362014006E+04   -0.66980E-03   -0.51487E-04  7215   0.115E-01    0.364E-02
DAV:  13    -0.128362088466E+04   -0.74460E-03   -0.57025E-04  7650   0.985E-02    0.231E-02
DAV:  14    -0.128362126769E+04   -0.38303E-03   -0.19786E-04  6600   0.510E-02    0.198E-02
DAV:  15    -0.128362195750E+04   -0.68981E-03   -0.18021E-04  5430   0.481E-02    0.140E-02
DAV:  16    -0.128362281443E+04   -0.85693E-03   -0.47960E-04  6420   0.696E-02    0.112E-02
DAV:  17    -0.128362306592E+04   -0.25149E-03   -0.12219E-04  5700   0.379E-02    0.960E-03
DAV:  18    -0.128362332392E+04   -0.25800E-03   -0.56317E-05  5265   0.288E-02    0.757E-03
DAV:  19    -0.128362369650E+04   -0.37259E-03   -0.14796E-04  5805   0.348E-02    0.518E-03
DAV:  20    -0.128362381415E+04   -0.11764E-03   -0.23432E-05  4200   0.260E-02    0.452E-03
DAV:  21    -0.128362394825E+04   -0.13410E-03   -0.56724E-05  4995   0.298E-02    0.405E-03
DAV:  22    -0.128362399377E+04   -0.45521E-04   -0.94735E-06  3870   0.236E-02    0.275E-03
DAV:  23    -0.128362400230E+04   -0.85264E-05   -0.15194E-05  3930   0.238E-02
   1 F= -.12836240E+04 E0= -.12836240E+04  d E =-.233870E-47  mag=    10.0000

  FREE ENERGIE OF THE ION-ELECTRON SYSTEM (eV)
  ---------------------------------------------------
  free  energy   TOTEN  =     -1283.62400230 eV

  energy  without entropy=    -1283.62400230  energy(sigma->0) =    -1283.62400230

 dipolmoment           0.000000      0.000000      0.207232 electrons x Angstroem
```

The slab's point 8:

```
       N       E                     dE             d eps       ncg     rms          rms(c)
DAV:   1    -0.115888132274E+04   -0.11589E+04   -0.68207E+03  8175   0.594E+02    0.857E+01
DAV:   2    -0.126113859513E+04   -0.10226E+03   -0.83832E+02  9465   0.152E+02    0.188E+01
DAV:   3    -0.127952622945E+04   -0.18388E+02   -0.67155E+01  9180   0.217E+01    0.149E+01
DAV:   4    -0.128231637397E+04   -0.27901E+01   -0.78372E+00  9300   0.114E+01    0.107E+01
DAV:   5    -0.128348734783E+04   -0.11710E+01   -0.25482E+00  8775   0.640E+00    0.614E+00
DAV:   6    -0.128354925625E+04   -0.61908E-01   -0.56834E-01  9405   0.312E+00    0.372E+00
DAV:   7    -0.128356358910E+04   -0.14333E-01   -0.10768E-01  9165   0.144E+00    0.163E+00
DAV:   8    -0.128357397707E+04   -0.10388E-01   -0.33741E-02  9255   0.860E-01    0.429E-01
DAV:   9    -0.128357659177E+04   -0.26147E-02   -0.77112E-03  8925   0.569E-01    0.251E-01
DAV:  10    -0.128357707443E+04   -0.48266E-03   -0.31849E-03  8625   0.528E-01    0.102E-01
DAV:  11    -0.128357758431E+04   -0.50988E-03   -0.11272E-03  7845   0.115E-01    0.983E-02
DAV:  12    -0.128357783053E+04   -0.24622E-03   -0.24805E-04  7290   0.937E-02    0.636E-02
DAV:  13    -0.128357813304E+04   -0.30251E-03   -0.14067E-04  6015   0.597E-02    0.207E-02
DAV:  14    -0.128357834860E+04   -0.21556E-03   -0.12045E-04  6870   0.500E-02    0.153E-02
DAV:  15    -0.128357863094E+04   -0.28234E-03   -0.32997E-05  4245   0.324E-02    0.120E-02
DAV:  16    -0.128357930783E+04   -0.67689E-03   -0.16448E-04  6030   0.455E-02    0.106E-02
DAV:  17    -0.128357975504E+04   -0.44721E-03   -0.10368E-04  5835   0.344E-02    0.843E-03
DAV:  18    -0.128357998041E+04   -0.22537E-03   -0.14811E-05  3915   0.253E-02    0.636E-03
DAV:  19    -0.128358043177E+04   -0.45136E-03   -0.37566E-05  4605   0.289E-02    0.425E-03
DAV:  20    -0.128358085530E+04   -0.42352E-03   -0.62798E-05  5385   0.291E-02    0.445E-03
DAV:  21    -0.128358113583E+04   -0.28053E-03   -0.28372E-05  4440   0.253E-02    0.395E-03
DAV:  22    -0.128358127593E+04   -0.14010E-03   -0.37453E-05  4800   0.265E-02    0.338E-03
DAV:  23    -0.128358133532E+04   -0.59391E-04   -0.64860E-06  3765   0.231E-02    0.275E-03
DAV:  24    -0.128358136822E+04   -0.32909E-04   -0.50045E-06  3810   0.211E-02    0.159E-03
DAV:  25    -0.128358138620E+04   -0.17977E-04   -0.38862E-06  3585   0.205E-02    0.125E-03
DAV:  26    -0.128358141107E+04   -0.24864E-04   -0.38392E-06  3495   0.183E-02    0.760E-04
DAV:  27    -0.128358142367E+04   -0.12600E-04   -0.33079E-06  3555   0.181E-02
   1 F= -.12835814E+04 E0= -.12835814E+04  d E =-.196292E-52  mag=    10.0000

  FREE ENERGIE OF THE ION-ELECTRON SYSTEM (eV)
  ---------------------------------------------------
  free  energy   TOTEN  =     -1283.58142367 eV

  energy  without entropy=    -1283.58142367  energy(sigma->0) =    -1283.58142367

 dipolmoment           0.000000      0.000000      0.465545 electrons x Angstroem
```

For each point the relaxation's driver returned the following. Its force is the largest on a free atom, after the crystal's are taken off.

| Point | Energy (eV) | Work added back (eV) | Largest force (eV/Å) | Surface energy (J/m²) | Expected further fall (J/m²) | Electronic cycles |
| --- | --- | --- | --- | --- | --- | --- |
| 1 | −1283.8123 | 0.0444 | 0.293 | 0.2566 | 0.0211 | 21 |
| 2 | −1283.5692 | −0.0041 | 0.974 | 0.2676 | 0.0756 | 22 |
| 3 | −1283.6357 | 0.0445 | 0.731 | 0.2666 | 0.0395 | 23 |
| 4 | −1283.5802 | −0.0031 | 0.969 | 0.2670 | 0.0765 | 27 |
| 5 | −1283.6355 | 0.0462 | 0.753 | 0.2667 | 0.0394 | 22 |
| 6 | −1283.5607 | −0.0080 | 0.951 | 0.2678 | 0.0801 | 27 |
| 7 | −1283.6240 | 0.0487 | 0.749 | 0.2674 | 0.0385 | 23 |
| 8 | −1283.5814 | −0.0087 | 0.923 | 0.2666 | 0.0775 | 27 |

At the lowest point, γ = (E_slab + W − N e_crystal)/2A = (−1283.8123 + (0.0444) − 48 × (−26.84045))/(2 × 142.77) = 0.01602 eV/Å², or 0.257 J/m². The later steps didn't lower it. PET-OMat gave 0.205. The largest force on a held atom is 0.36 eV/Å. The relaxation was stopped before it finished, and a further step is expected to gain 0.021 J/m², so this is an upper bound.

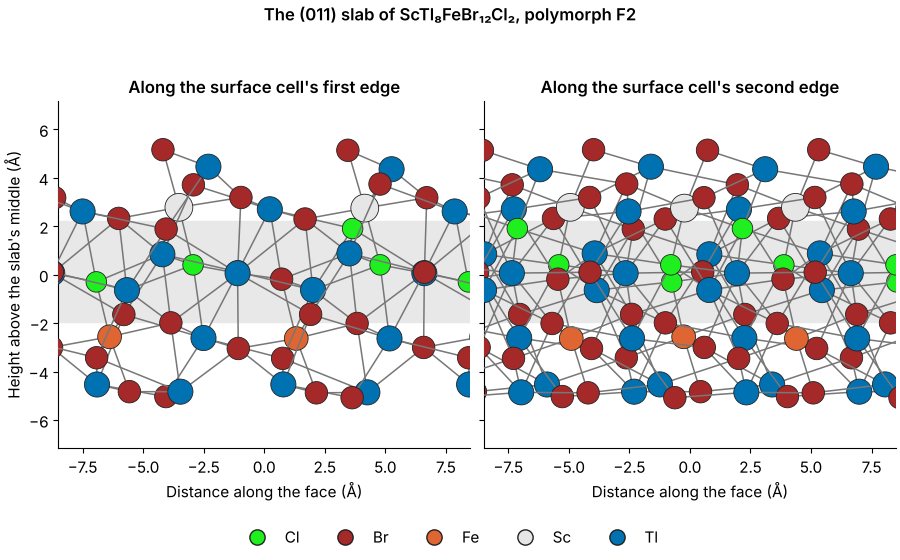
The (011) slab as PET-OMat relaxed it, seen edge on from two directions, with vacuum above and below. The grey band spans the atoms that were held where the crystal has them.

To test the thickness, the same cut is relaxed in PET-OMat with more repeats and a deeper skin of free atoms, in the cut's own symmetry. It returned:

| Atoms | Thickness (Å) | Energy (eV) | Crystal's energy per atom (eV) | γ (J/m²) |
| --- | --- | --- | --- | --- |
| 48 | 10.42 | −166.7446 | −3.550031 | 0.2052 |
| 96 | 21.02 | −337.4845 | −3.550031 | 0.1862 |
| 144 | 31.62 | −508.1920 | −3.550031 | 0.1690 |

The last repeat changes γ about as much as the one before, or more, so this test hasn't settled. The freed atoms may be relaxing as they would in the crystal, and not because of the face.

To test the mesh, the first point is run again on 4×3×1, with the crystal on 4×3×3. The crystal's energy and then the slab's:

```
  FREE ENERGIE OF THE ION-ELECTRON SYSTEM (eV)
  ---------------------------------------------------
  free  energy   TOTEN  =     -1288.34206468 eV

  energy  without entropy=    -1288.34206468  energy(sigma->0) =    -1288.34206468

  FREE ENERGIE OF THE ION-ELECTRON SYSTEM (eV)
  ---------------------------------------------------
  free  energy   TOTEN  =     -1283.81215709 eV

  energy  without entropy=    -1283.81215709  energy(sigma->0) =    -1283.81215709
```

With 0.0441 eV of work added back, they give 0.2567 J/m² against 0.2566, a change of +0.0001.

Once relaxed it has Br outermost on top and Br and Tl below. The atom that moved most is Tl 48, by 0.71 Å. The atoms are numbered in the order of VASP's output. In the table x and y lie in the face and z is the height above the slab's middle, all in Å. The move is from the atom's place in the crystal, and a positive outward move is away from the middle. Neighbours are counted out to the bonds' cutoffs.

| Atom | x | y | z | Move | Outward | Neighbours in the crystal, as cut and relaxed |
| --- | --- | --- | --- | --- | --- | --- |
| Cl 1 | 5.278 | 0.335 | −0.296 | held |  | 5, 5, 5 |
| Cl 2 | 0.650 | 4.329 | 0.406 | held |  | 5, 5, 5 |
| Cl 3 | 5.321 | 12.051 | 0.408 | held |  | 5, 5, 5 |
| Cl 4 | 2.363 | 10.915 | 1.906 | held |  | 6, 6, 6 |
| Sc 5 | 4.757 | 11.417 | 2.750 | 0.135 | +0.059 | 6, 6, 6 |
| Sc 6 | 0.172 | 3.744 | 2.783 | 0.159 | +0.063 | 6, 6, 6 |
| Fe 7 | 0.134 | 8.589 | −2.633 | 0.149 | +0.101 | 6, 6, 6 |
| Fe 8 | 4.784 | 0.882 | −2.561 | 0.133 | +0.079 | 6, 6, 6 |
| Br 9 | 0.501 | 3.207 | −5.029 | 0.307 | −0.182 | 5, 3, 3 |
| Br 10 | 5.155 | 10.894 | −5.076 | 0.261 | −0.116 | 5, 3, 3 |
| Br 11 | 8.734 | 9.421 | −4.875 | 0.206 | +0.007 | 5, 3, 3 |
| Br 12 | 4.089 | 1.700 | −4.828 | 0.185 | −0.009 | 5, 3, 3 |
| Br 13 | 2.518 | 8.027 | −3.452 | 0.119 | +0.066 | 6, 5, 5 |
| Br 14 | 7.151 | 0.348 | −3.428 | 0.108 | +0.067 | 6, 5, 5 |
| Br 15 | 8.592 | 6.195 | −3.044 | 0.066 | +0.050 | 6, 5, 5 |
| Br 16 | 3.941 | 13.847 | −3.002 | 0.045 | +0.027 | 6, 5, 5 |
| Br 17 | 0.928 | 11.101 | −2.012 | 0.155 | −0.046 | 6, 6, 6 |
| Br 18 | 5.540 | 3.413 | −1.987 | 0.142 | −0.056 | 6, 6, 6 |
| Br 19 | 2.259 | 1.472 | −1.642 | held |  | 6, 6, 6 |
| Br 20 | 6.938 | 9.182 | −1.637 | held |  | 6, 6, 6 |
| Br 21 | 0.687 | 7.984 | −0.183 | held |  | 5, 5, 5 |
| Br 22 | 8.657 | 13.882 | 0.104 | held |  | 5, 5, 5 |
| Br 23 | 3.999 | 6.182 | 0.116 | held |  | 5, 5, 5 |
| Br 24 | 6.864 | 3.218 | 1.885 | held |  | 6, 6, 6 |
| Br 25 | 5.549 | 8.953 | 2.300 | 0.062 | −0.003 | 6, 5, 5 |
| Br 26 | 0.864 | 1.258 | 2.325 | 0.062 | −0.004 | 6, 5, 5 |
| Br 27 | 3.955 | 13.976 | 3.179 | 0.096 | +0.016 | 6, 4, 4 |
| Br 28 | 8.668 | 6.305 | 3.189 | 0.144 | +0.021 | 6, 4, 4 |
| Br 29 | 2.569 | 4.343 | 3.711 | 0.160 | +0.111 | 6, 4, 4 |
| Br 30 | 7.142 | 12.047 | 3.743 | 0.136 | +0.126 | 6, 4, 4 |
| Br 31 | 3.804 | 10.720 | 5.137 | 0.307 | −0.054 | 5, 2, 2 |
| Br 32 | 8.504 | 3.086 | 5.160 | 0.264 | −0.050 | 5, 2, 2 |
| Tl 33 | 6.831 | 3.805 | −4.828 | 0.567 | −0.328 | 9, 5, 5 |
| Tl 34 | 2.203 | 11.525 | −4.855 | 0.577 | −0.301 | 9, 5, 5 |
| Tl 35 | 1.131 | 0.364 | −4.531 | 0.214 | +0.109 | 8, 5, 5 |
| Tl 36 | 5.770 | 8.056 | −4.528 | 0.210 | +0.115 | 8, 5, 5 |
| Tl 37 | 6.923 | 12.438 | −2.630 | 0.174 | +0.168 | 8, 7, 7 |
| Tl 38 | 2.281 | 4.759 | −2.613 | 0.163 | +0.156 | 8, 7, 7 |
| Tl 39 | 8.373 | 1.601 | −0.636 | held |  | 8, 8, 8 |
| Tl 40 | 3.735 | 9.282 | −0.630 | held |  | 8, 8, 8 |
| Tl 41 | 7.184 | 6.167 | 0.063 | held |  | 9, 9, 9 |
| Tl 42 | 2.591 | 13.876 | 0.065 | held |  | 9, 9, 9 |
| Tl 43 | 3.726 | 3.063 | 0.844 | held |  | 8, 8, 8 |
| Tl 44 | 8.464 | 10.785 | 0.881 | held |  | 8, 8, 8 |
| Tl 45 | 7.069 | 15.129 | 2.612 | 0.220 | −0.082 | 8, 6, 6 |
| Tl 46 | 2.505 | 7.497 | 2.702 | 0.287 | −0.099 | 8, 6, 6 |
| Tl 47 | 1.426 | 12.524 | 4.355 | 0.575 | −0.269 | 8, 4, 4 |
| Tl 48 | 6.139 | 4.962 | 4.460 | 0.710 | −0.236 | 8, 4, 4 |

These are the cut slab's bonds that have an atom within 2 Å of the outermost ones, with the same pairs of atoms after relaxing.

| Bond | Count | Mean and range as cut (Å) | Relaxed (Å) |
| --- | --- | --- | --- |
| Fe–Br | 4 | 2.555 (2.50 to 2.60) | 2.540 (2.49 to 2.58) |
| Sc–Br | 6 | 2.664 (2.64 to 2.70) | 2.673 (2.64 to 2.72) |
| Tl–Br | 41 | 3.411 (3.17 to 4.00) | 3.345 (2.95 to 3.78) |
| Tl–Cl | 1 | 3.295 (3.30) | 3.076 (3.08) |

The surface stress f is the face's pull on the crystal along it. VASP printed these stresses for the slab's lowest point and then for the crystal, where a negative one is tension. x and y are those of the coordinates above, in which the surface cell's edges are (9.295, 0.000) and (0.010, 15.360) Å.

```
  Direction    XX          YY          ZZ          XY          YZ          ZX
  in kB      -4.99608    -4.85785    -3.97336    -0.85273     0.20508    -0.04326

  Direction    XX          YY          ZZ          XY          YZ          ZX
  in kB      -0.90364    -0.88408    -1.35147    -0.03287    -0.73408     0.18894
```

With the slab's cell of 3615.1 Å³, and the 1513.2 Å³ that its atoms fill in the crystal, f = −0.01 (σ_slab V_slab − σ_crystal V_crystal)/2A in N/m. So f_xx = −0.01 × (−4.996 × 3615.1 − (−0.904) × 1513.2)/(2 × 142.77) = 0.58 N/m, and likewise f_yy = 0.57 and f_xy = 0.11. Its principal values are 0.47 and 0.68 N/m. A positive value means that the face would shrink, and each is the mean of the slab's two sides.

At point 2, one step from the lowest, the slab's stress was:

```
  Direction    XX          YY          ZZ          XY          YZ          ZX
  in kB      -0.10271     0.75336     2.88985    -0.43043     0.34972    -0.20833
```

That step changes a principal value by at most 0.70 N/m.

At the starting geometry the slab's stress and the crystal's on the finer mesh were:

```
  Direction    XX          YY          ZZ          XY          YZ          ZX
  in kB      -5.01740    -4.87857    -3.99820    -0.85271     0.20456    -0.04297

  Direction    XX          YY          ZZ          XY          YZ          ZX
  in kB      -0.98086    -0.98842    -1.44981    -0.03214    -0.74388     0.18815
```

There f_xx, f_yy and f_xy are 0.58, 0.57 and 0.11 N/m on the usual mesh, and 0.58, 0.57 and 0.11 on the finer. The largest change of a principal value is 0.00 N/m.

The error bar of this face's principal stresses, in N/m, is 0.696 for the last step and 0.002 for the mesh, which combine as √(0.696² + 0.002²) = 0.696. It leaves out the thickness and the held atoms.

#### The (1 −1 0) face

The slab has 96 atoms in 2 repeats of the crystal, and as cut is 13.8 Å thick between its outermost atoms, with 14.9 Å of vacuum. Its surface cell is 14.312 by 15.233 Å at 105.2°, with an area of 210.39 Å², and its k-mesh is 2×2×1. The cut breaks 30 Tl–Br bonds and 4 Tl–Cl bonds in each surface cell. For speed the projectors are applied in real space, here and in the crystal's run. Its two sides differ, so a dipole correction is applied, and the energy is the mean of the two. The 32 atoms nearest the middle are held.

The crystal itself is calculated first, in a cell with the same surface vectors and a 2×2×3 mesh, so that errors of the mesh cancel. VASP printed:

```
  FREE ENERGIE OF THE ION-ELECTRON SYSTEM (eV)
  ---------------------------------------------------
  free  energy   TOTEN  =     -1288.33961931 eV

  energy  without entropy=    -1288.33961931  energy(sigma->0) =    -1288.33961931

 POSITION                                       TOTAL-FORCE (eV/Angst)
 -----------------------------------------------------------------------------------
      8.19445      6.36917      5.64176        -0.004062     -0.007118      0.014918
     10.06536      8.11560      3.24707        -0.005002      0.011682      0.020128
      5.22456      4.66651      4.20777         0.033321     -0.027460      0.020600
      3.06338     -0.94431      5.64803        -0.009166     -0.005690      0.014580
     10.26105      5.92099      4.42106         0.002154     -0.004854     -0.002348
      5.11401     -1.47920      4.43477         0.005622      0.001326     -0.004563
     12.31652     -1.48262      4.40739         0.028803      0.000855      0.005164
      3.21392      5.84529      4.40619        -0.004387      0.023017     -0.002421
      0.17121     -2.75663      4.21481         0.045399     -0.041097      0.007591
     -1.81486      5.34853      3.13742        -0.001176      0.002036     -0.012856
     10.18070     -0.20681      4.62199        -0.057853      0.043971     -0.010486
      6.51496     -0.32772      6.38404        -0.004182     -0.030172      0.011802
     -0.71651      0.62894      5.13799        -0.004979      0.033950     -0.008128
     12.59978     -0.75961      1.91740         0.009894     -0.014512     -0.015612
     10.54414      3.53585      5.64992        -0.002277     -0.000136     -0.027695
     12.06753     -2.22813      6.89030        -0.005670      0.015863      0.020576
     -0.22481     12.07845      2.44033         0.004465      0.017708     -0.006866
      7.05958     11.10293      3.68123        -0.013115     -0.042370      0.009107
     -0.46804      8.38977      1.30744         0.003391     -0.021773      0.022186
      6.73565      9.25128      0.30197        -0.003201      0.019430     -0.025245
      7.34294     -2.03719      3.14246         0.004102      0.006877     -0.015082
     -2.65955      7.02157      6.40769        -0.009364     -0.029899      0.012169
      4.47387      7.98621      5.14114        -0.018218      0.005261     -0.026615
      3.46215      6.62634      1.91235        -0.012692     -0.026819      0.013778
      5.35973     -3.83470      5.66864         0.000343     -0.009620     -0.031581
      2.93329      5.10592      6.88348        -0.003570      0.025213      0.001545
      4.90335      0.87579      3.15569        -0.000686      0.005147      0.031301
      1.06154      7.13584      4.61675        -0.020533      0.014470     -0.015575
      8.92480      4.74396      2.42696         0.007053      0.014234     -0.013936
      1.91428      3.75573      3.66701         0.012175     -0.012700      0.030261
      8.72437      1.03758      1.33322         0.006796     -0.013642      0.024752
      1.60032      1.91034      0.30275         0.007374      0.022976     -0.025358
     -1.43975      9.48081      4.36018         0.001717      0.002884      0.001932
      0.62408      5.11197      0.74143        -0.005008      0.001115     -0.000471
      1.57252     -0.07036      2.79646         0.012532      0.001297     -0.014993
      8.75253     -2.86568      6.05919        -0.013277      0.000890      0.005994
      4.12374      2.15763      6.15451         0.016674      0.013741     -0.044052
     11.20672      6.80621      0.44710         0.000902     -0.013313      0.030382
      2.18870      9.56626      2.63881        -0.017452     -0.007953      0.043049
      9.39215     10.74605      1.27379         0.001015      0.026228     -0.041523
      7.70161      2.27226      4.41667         0.008053     -0.004341     -0.002423
      5.78377     12.47247      0.74335         0.004291      0.004100      0.011835
      6.71283      7.23023      2.81951         0.025225      0.005788     -0.016192
     -0.39601      4.50751      6.04058        -0.021389     -0.002430      0.009425
      9.28582      9.50050      6.15440         0.014944      0.013268     -0.032146
      2.12047     14.14604      0.40896        -0.003673     -0.020367      0.048281
     11.36308      2.21648      2.65206        -0.018249     -0.014267      0.040061
      4.23483      3.49339      1.24298         0.002936      0.017206     -0.055250
 -----------------------------------------------------------------------------------
    total drift:                               -0.026372     -0.034357      0.017285
```

Its 48 atoms have −1288.3396 eV, or −26.84041 eV each, and its largest force is 0.073 eV/Å. Those leftover forces are taken off the slab's, and the work that they do is added back to its energy, so that only the face moves the atoms.

The slab's point 1:

```
       N       E                     dE             d eps       ncg     rms          rms(c)
DAV:   1    -0.257006606173E+04   -0.25701E+04   -0.16382E+01 14445   0.206E+01    0.780E+00
DAV:   2    -0.256958168282E+04    0.48438E+00   -0.38958E+00 17925   0.181E+01    0.333E+00
DAV:   3    -0.256953548538E+04    0.46197E-01   -0.81604E-01 18300   0.436E+00    0.310E+00
DAV:   4    -0.256951921451E+04    0.16271E-01   -0.11859E-01 18480   0.234E+00    0.272E+00
DAV:   5    -0.256948691482E+04    0.32300E-01   -0.91712E-02 17310   0.212E+00    0.182E+00
DAV:   6    -0.256948091521E+04    0.59996E-02   -0.11115E-01 18390   0.251E+00    0.722E-01
DAV:   7    -0.256948150096E+04   -0.58575E-03   -0.25793E-02 17025   0.507E-01    0.272E-01
DAV:   8    -0.256948099076E+04    0.51020E-03   -0.57590E-03 17625   0.296E-01    0.202E-01
DAV:   9    -0.256948045419E+04    0.53657E-03   -0.15435E-03 16350   0.158E-01    0.102E-01
DAV:  10    -0.256948041732E+04    0.36868E-04   -0.12633E-03 16515   0.180E-01    0.561E-02
DAV:  11    -0.256948057328E+04   -0.15596E-03   -0.74766E-04 14385   0.710E-02    0.608E-02
DAV:  12    -0.256948091372E+04   -0.34044E-03   -0.25746E-04 12480   0.474E-02    0.423E-02
DAV:  13    -0.256948196178E+04   -0.10481E-02   -0.34015E-04 11745   0.834E-02    0.204E-02
DAV:  14    -0.256948229142E+04   -0.32964E-03   -0.34423E-04 12825   0.489E-02    0.231E-02
DAV:  15    -0.256948236428E+04   -0.72860E-04   -0.66471E-05  8610   0.354E-02    0.182E-02
DAV:  16    -0.256948278981E+04   -0.42553E-03   -0.11324E-04  9720   0.455E-02    0.107E-02
DAV:  17    -0.256948314588E+04   -0.35607E-03   -0.17712E-04 11160   0.430E-02    0.972E-03
DAV:  18    -0.256948333593E+04   -0.19005E-03   -0.71328E-05  8700   0.338E-02    0.898E-03
DAV:  19    -0.256948348564E+04   -0.14971E-03   -0.44702E-05  8250   0.377E-02    0.507E-03
DAV:  20    -0.256948369470E+04   -0.20906E-03   -0.17762E-04 11130   0.354E-02    0.544E-03
DAV:  21    -0.256948374126E+04   -0.46561E-04   -0.16411E-05  7500   0.274E-02    0.471E-03
DAV:  22    -0.256948382767E+04   -0.86410E-04   -0.51601E-05  8145   0.278E-02    0.305E-03
DAV:  23    -0.256948386822E+04   -0.40551E-04   -0.18799E-05  7455   0.299E-02    0.264E-03
DAV:  24    -0.256948389139E+04   -0.23172E-04   -0.13056E-05  7320   0.265E-02
   1 F= -.25694839E+04 E0= -.25694839E+04  d E =-.147463E-46  mag=    20.0000

  FREE ENERGIE OF THE ION-ELECTRON SYSTEM (eV)
  ---------------------------------------------------
  free  energy   TOTEN  =     -2569.48389139 eV

  energy  without entropy=    -2569.48389139  energy(sigma->0) =    -2569.48389139

 dipolmoment           0.000000      0.000000      2.017054 electrons x Angstroem

 POSITION                                       TOTAL-FORCE (eV/Angst)
 -----------------------------------------------------------------------------------
     10.13231      8.14479     10.45574        -0.029447     -0.046494     -0.085497
      5.31106      4.71154     11.32842        -0.205189      0.065524      0.043168
      8.19445      6.36917     12.78979         0.023878      0.061106     -0.094655
     -0.93247     13.75549     12.79606         0.058167      0.042269     -0.181515
      9.81536      2.27369     17.66827        -0.031830      0.015425     -0.112086
      0.47028     13.63368     19.33452         0.144114     -0.155591     -0.219628
      7.90953      0.31378     19.99647         0.071803      0.047548     -0.188413
     -1.18740      7.71933     20.03252         0.069210      0.041781     -0.216774
     10.26698      5.92839     11.56836         0.025145     -0.022499      0.063999
      1.12899     13.23447     11.59031         0.013789     -0.004566      0.073439
     10.06062      0.03364     18.90584        -0.022568      0.037650      0.265070
      0.93637      7.30325     18.95629        -0.030551      0.042559      0.252591
      3.27798      5.85615     11.54976        -0.029464     -0.007727      0.061883
      8.36854     13.22605     11.54090         0.004439     -0.024310      0.035792
      3.20061      0.32316     20.50318        -0.007566     -0.017800      0.142940
      8.40369      7.61845     20.46072         0.004925     -0.035456      0.130394
      8.32344      9.49481      7.38081         0.022724      0.078570      0.120584
      2.91801      2.22562      7.31856         0.000338      0.099746      0.110512
     -1.10358      8.84214      8.08604        -0.041606      0.012489      0.083024
      8.17095      1.46354      7.98943        -0.025724     -0.020264      0.087180
      3.54415      6.57554      8.94383        -0.084873     -0.069502      0.242796
      8.60179     13.91103      8.92419        -0.050736     -0.071540      0.298329
      8.73857      4.85807      9.63568         0.045634      0.044965     -0.033627
     -0.33904     12.20703      9.62368        -0.002649      0.034539     -0.028497
     12.37907      5.27424     10.04127        -0.032006     -0.017496      0.020250
      3.26377     12.59257     10.06883        -0.039091      0.004475     -0.010326
      4.99176      0.92756     10.34677        -0.053950     -0.027828     -0.110434
      1.92853      3.66914     10.82766         0.110277      0.173942      0.121787
      7.03649     10.98512     10.85672         0.113203      0.203909      0.126439
     10.54062     11.95656     11.26152        -0.227161      0.149892      0.011950
      1.06154      7.13584     11.76478         0.105230     -0.110079     -0.355346
      6.18485     14.49299     11.77002         0.052548     -0.097022     -0.326137
     13.59571      0.62894     12.28602        -0.040779     -0.088607     -0.212388
      4.47387      7.98621     12.28917        -0.067140     -0.048096     -0.149010
     10.54414      3.53585     12.79795         0.109249      0.085099     -0.203007
      1.36388     10.86509     12.81666         0.094905      0.105777     -0.223808
      2.51911     14.37207     13.53206         0.033801     -0.137867     -0.124368
     11.65266      7.02157     13.55572         0.041216     -0.148498     -0.116280
      2.93329      5.10592     14.03151         0.013152      0.081644     -0.318799
      8.07169     12.47166     14.03832         0.016990      0.063587     -0.327176
      6.74134      3.36392     14.64227         0.108545     -0.018614     -0.076825
     -2.38984     10.72278     14.64305         0.065739     -0.038694     -0.117944
     -0.46235      2.50240     15.64773         0.022471     -0.005336     -0.109419
      4.73422      9.85001     15.67352         0.005908     -0.026695     -0.094499
      3.46785      0.73897     16.25265        -0.137293      0.065205     -0.419898
      8.60962      8.05282     16.25770        -0.079980      0.061917     -0.447505
      4.93465     13.55640     16.76725        -0.032774     -0.043795     -0.196905
     -0.21912      6.19109     16.78063        -0.036790      0.020898     -0.130549
      8.44656     14.39512     17.64463        -0.017460     -0.077783     -0.131217
      3.29676      6.97439     17.65447         0.004576     -0.087369     -0.141966
      0.73189      9.73418     17.62705        -0.071294      0.057940     -0.172798
     -2.92022     11.79952     18.27348        -0.008935     -0.076208     -0.098172
      6.24611      4.37617     18.29774        -0.014508     -0.090219     -0.101990
      9.76927      6.08317     19.27006         0.141356     -0.131104     -0.211454
      1.25342      1.09294     19.41378        -0.165526      0.081634     -0.197327
      6.43751      8.35246     19.38644        -0.189776      0.098360     -0.197445
      9.68341      9.48495     20.99090         0.111936      0.140892     -0.019040
      4.47394      2.15853     21.16246         0.105652      0.147225     -0.011471
      6.36748     12.37628     20.08252         0.106249      0.023707     -0.226894
      1.18191      4.96183     20.09670         0.084396      0.020538     -0.203917
      2.27406      8.65152     20.80248        -0.012495     -0.092957     -0.141989
     11.35589      1.36813     20.78993        -0.009469     -0.067394     -0.151303
     -1.58498     13.74791     22.32171        -0.068330     -0.072835     -0.015669
      7.64525      6.39547     22.32006        -0.066080     -0.075076      0.013924
      1.86073     14.30492      7.62868         0.027056      0.030478      0.129688
     10.78264      7.05590      7.67167        -0.007115      0.057255      0.127087
      1.10842      4.72416      8.09789         0.034324     -0.083834     -0.020756
      6.32991     11.93791      8.08517         0.037024     -0.081759     -0.022619
      5.46909      3.75310      8.38161         0.006998     -0.155763      0.003048
     10.82036     11.22071      8.18572         0.023301     -0.142276      0.002434
      1.76698      9.41889      9.57403        -0.141216      0.052836      0.059713
     10.92726      2.09142      9.56517        -0.152089      0.039037      0.051731
      1.65755      0.34511      9.99276         0.132381     -0.047079      0.011429
      6.81987      7.62910     10.08055         0.164033     -0.046355      0.009186
     -1.48860      9.56474     11.82575        -0.008821      0.012534      0.035104
      7.68252      2.33314     11.86046        -0.007882      0.028206      0.034133
     -0.39601      4.50751     13.18860        -0.076812     -0.041378      0.136596
      4.75668     11.83411     13.20722        -0.056681     -0.021139      0.145086
      9.28582      9.50050     13.30242        -0.076872     -0.155964      0.397074
      4.12374      2.15763     13.30254        -0.072543     -0.134253      0.418649
      2.12617      8.25867     14.74925        -0.094344     -0.023598      0.533190
     11.21241      0.91885     14.78740        -0.075164     -0.038595      0.481911
     -3.36607     13.92440     15.08172         0.132218      0.046989      0.418173
      5.78946      6.58511     15.08364         0.158120      0.049066      0.427908
      0.24468     12.30583     15.58327        -0.124941      0.144738      0.291306
      9.39784      4.85869     15.61408        -0.130865      0.172942      0.325641
      2.19439      3.67889     16.97911         0.056175      0.005174      0.348178
      7.37292     11.02891     16.99236         0.077917      0.010306      0.344005
     11.64009      8.64105     17.26432         0.001190      0.098731      0.138924
      6.46435      1.23858     17.28601         0.022218      0.132288      0.121422
     12.71143      3.43145     18.64793         0.020961     -0.053385      0.099203
      3.67924     10.77464     18.73554         0.046195     -0.062632      0.070344
      9.59739     13.25449     20.50618         0.058706      0.004825     -0.066199
      4.44810      5.84342     20.51718         0.062492     -0.003127     -0.065563
      8.23394      3.39601     20.50754        -0.017013      0.018741     -0.025747
     -0.86029     10.85231     20.41786        -0.017477      0.031497     -0.012366
 -----------------------------------------------------------------------------------
    total drift:                                0.035534     -0.094809     -0.078030

 magnetization (x)

# of ion       s       p       d       f       tot
--------------------------------------------------
    1        0.000   0.000   0.000   0.000   0.000
    2        0.005   0.071   0.000   0.000   0.076
    3        0.000   0.001   0.000   0.000   0.001
    4        0.000   0.001   0.000   0.000   0.001
    5        0.000   0.001   0.000   0.000   0.001
    6        0.006   0.091   0.000   0.000   0.097
    7        0.000   0.001   0.000   0.000   0.002
    8        0.000   0.001   0.000   0.000   0.002
    9        0.000   0.000   0.000   0.000   0.000
   10        0.000   0.000   0.000   0.000   0.000
   11        0.000   0.000   0.000   0.000   0.000
   12        0.000   0.000   0.000   0.000   0.001
   13        0.019   0.010   4.016  -0.000   4.045
   14        0.019   0.010   4.001  -0.000   4.030
   15        0.019   0.044   3.936  -0.000   3.999
   16        0.020   0.043   3.921  -0.000   3.983
   17        0.000   0.002   0.000   0.000   0.002
   18        0.000   0.003   0.000   0.000   0.003
   19        0.000   0.001   0.000   0.000   0.001
   20        0.000   0.001   0.000   0.000   0.001
   21        0.003   0.073  -0.000   0.000   0.076
   22        0.003   0.073  -0.000   0.000   0.076
   23        0.000   0.003   0.000   0.000   0.003
   24        0.000   0.003   0.000   0.000   0.003
   25        0.000   0.002   0.000   0.000   0.002
   26        0.000   0.002   0.000   0.000   0.002
   27        0.000   0.001   0.000   0.000   0.001
   28        0.003   0.075  -0.000   0.000   0.078
   29        0.003   0.072  -0.000   0.000   0.075
   30        0.004   0.098  -0.000   0.000   0.102
   31        0.004   0.090  -0.000   0.000   0.094
   32        0.004   0.100  -0.000   0.000   0.103
   33        0.004   0.112  -0.000   0.000   0.116
   34        0.004   0.110  -0.000   0.000   0.114
   35        0.000   0.002   0.000   0.000   0.002
   36        0.000   0.002   0.000   0.000   0.002
   37        0.000   0.002   0.000   0.000   0.002
   38        0.000   0.002   0.000   0.000   0.002
   39        0.003   0.102  -0.000   0.000   0.105
   40        0.003   0.099  -0.000   0.000   0.102
   41        0.000   0.004   0.000   0.000   0.004
   42        0.000   0.004   0.000   0.000   0.004
   43        0.000   0.007   0.000   0.000   0.007
   44        0.000   0.006   0.000   0.000   0.006
   45        0.000   0.003  -0.000   0.000   0.003
   46        0.000   0.003  -0.000   0.000   0.003
   47        0.000   0.001   0.000   0.000   0.001
   48        0.000   0.001   0.000   0.000   0.001
   49        0.000   0.003   0.000   0.000   0.004
   50        0.000   0.004   0.000   0.000   0.004
   51        0.000   0.001   0.000   0.000   0.001
   52        0.000   0.004   0.000   0.000   0.004
   53        0.000   0.003   0.000   0.000   0.004
   54        0.005   0.124   0.001   0.000   0.130
   55        0.005   0.134   0.001   0.000   0.139
   56        0.005   0.134   0.001   0.000   0.140
   57        0.005   0.165   0.000   0.000   0.170
   58        0.005   0.162   0.000   0.000   0.168
   59        0.000   0.005   0.000   0.000   0.005
   60        0.000   0.005   0.000   0.000   0.005
   61        0.000   0.001   0.000   0.000   0.001
   62        0.000   0.001   0.000   0.000   0.001
   63        0.004   0.156   0.000   0.000   0.161
   64        0.004   0.158   0.000   0.000   0.163
   65        0.000   0.000   0.000   0.000   0.000
   66        0.000   0.000   0.000   0.000   0.000
   67        0.001   0.001   0.000   0.000   0.001
   68        0.001   0.001  -0.000   0.000   0.001
   69        0.002   0.000   0.000   0.000   0.003
   70        0.002   0.001   0.000   0.000   0.003
   71        0.001   0.000   0.000   0.000   0.001
   72        0.001   0.000   0.000   0.000   0.001
   73        0.003   0.001   0.000   0.000   0.004
   74        0.003   0.001   0.000   0.000   0.005
   75        0.005   0.002   0.000   0.000   0.007
   76        0.004   0.001   0.000   0.000   0.005
   77        0.003   0.000   0.000   0.000   0.003
   78        0.003   0.000   0.000   0.000   0.003
   79        0.002  -0.000   0.000   0.000   0.002
   80        0.002  -0.000   0.000   0.000   0.002
   81        0.003   0.000   0.000   0.000   0.003
   82        0.003   0.000   0.000   0.000   0.003
   83        0.002  -0.000   0.000   0.000   0.002
   84        0.002  -0.000   0.000   0.000   0.002
   85        0.000   0.000   0.000   0.000   0.001
   86        0.001   0.000   0.000   0.000   0.001
   87        0.008   0.001   0.000   0.000   0.009
   88        0.007   0.001   0.000   0.000   0.009
   89        0.001   0.000   0.000   0.000   0.001
   90        0.001   0.000   0.000   0.000   0.001
   91        0.002   0.001   0.000   0.000   0.003
   92        0.001   0.001   0.000   0.000   0.002
   93        0.004   0.001   0.000   0.000   0.005
   94        0.004   0.001   0.000   0.000   0.005
   95        0.004   0.001   0.000   0.000   0.005
   96        0.004   0.001   0.000   0.000   0.004
--------------------------------------------------
tot          0.240   2.415  15.880  -0.001  18.534
```

For each point the relaxation's driver returned the following. Its force is the largest on a free atom, after the crystal's are taken off.

| Point | Energy (eV) | Work added back (eV) | Largest force (eV/Å) | Surface energy (J/m²) | Expected further fall (J/m²) | Electronic cycles |
| --- | --- | --- | --- | --- | --- | --- |
| 1 | −2569.4839 | −0.0186 | 0.331 | 0.2733 | 0.0197 | 24 |

At the lowest point, γ = (E_slab + W − N e_crystal)/2A = (−2569.4839 + (−0.0186) − 96 × (−26.84041))/(2 × 210.39) = 0.01706 eV/Å², or 0.273 J/m². PET-OMat gave 0.175. The largest force on a held atom is 0.54 eV/Å. No step was taken in DFT, so this is its energy at PET-OMat's geometry, and a step is expected to gain 0.0197 J/m².

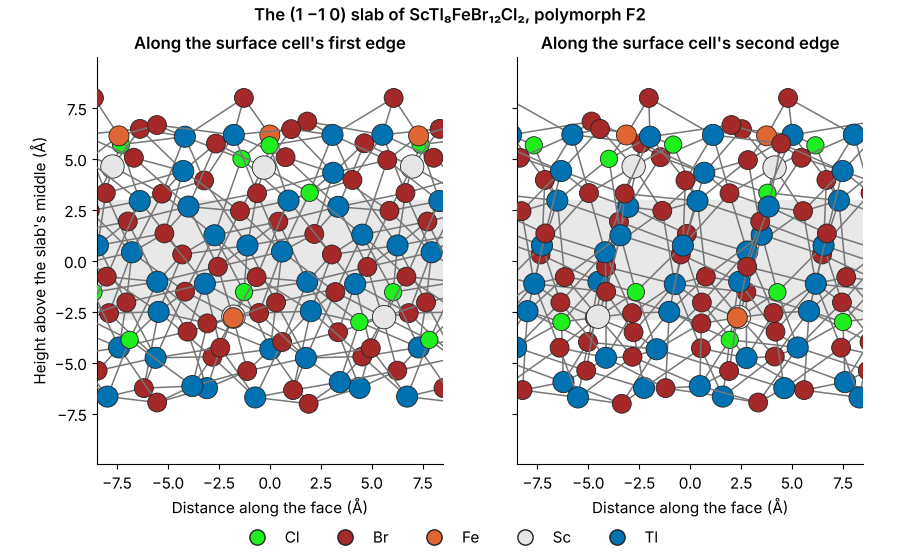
The (1 −1 0) slab as PET-OMat relaxed it, seen edge on from two directions, with vacuum above and below. The grey band spans the atoms that were held where the crystal has them.

To test the thickness, the same cut is relaxed in PET-OMat with more repeats and a deeper skin of free atoms, in the cut's own symmetry. It returned:

| Atoms | Thickness (Å) | Energy (eV) | Crystal's energy per atom (eV) | γ (J/m²) |
| --- | --- | --- | --- | --- |
| 96 | 13.78 | −336.2253 | −3.550101 | 0.1746 |
| 144 | 20.97 | −507.1818 | −3.550101 | 0.1536 |

Once relaxed it has Br outermost on top and Br and Tl below. The atom that moved most is Fe 15, by 1.79 Å. The atoms are numbered in the order of VASP's output. In the table x and y lie in the face and z is the height above the slab's middle, all in Å. The move is from the atom's place in the crystal, and a positive outward move is away from the middle. Neighbours are counted out to the bonds' cutoffs.

| Atom | x | y | z | Move | Outward | Neighbours in the crystal, as cut and relaxed |
| --- | --- | --- | --- | --- | --- | --- |
| Cl 1 | 10.132 | 8.145 | −3.885 | 0.095 | −0.061 | 6, 6, 6 |
| Cl 2 | 5.311 | 4.712 | −3.012 | 0.101 | +0.027 | 5, 5, 5 |
| Cl 3 | 8.194 | 6.369 | −1.551 | held |  | 5, 5, 5 |
| Cl 4 | −0.932 | 13.755 | −1.544 | held |  | 5, 5, 5 |
| Cl 5 | 9.815 | 2.274 | 3.328 | 0.272 | +0.081 | 6, 6, 6 |
| Cl 6 | 0.470 | 13.634 | 4.994 | 1.107 | +0.786 | 5, 5, 4 |
| Cl 7 | 7.910 | 0.314 | 5.656 | 0.336 | +0.014 | 5, 3, 3 |
| Cl 8 | −1.187 | 7.719 | 5.692 | 0.303 | +0.044 | 5, 3, 3 |
| Sc 9 | 10.267 | 5.928 | −2.772 | 0.010 | +0.001 | 6, 6, 6 |
| Sc 10 | 1.129 | 13.234 | −2.750 | 0.019 | −0.008 | 6, 6, 6 |
| Sc 11 | 10.061 | 0.034 | 4.566 | 0.252 | +0.144 | 6, 6, 6 |
| Sc 12 | 0.936 | 7.303 | 4.616 | 0.262 | +0.181 | 6, 6, 6 |
| Fe 13 | 3.278 | 5.856 | −2.791 | 0.065 | +0.004 | 6, 6, 6 |
| Fe 14 | 8.369 | 13.226 | −2.799 | 0.051 | +0.015 | 6, 6, 6 |
| Fe 15 | −0.795 | 15.023 | 6.163 | 1.794 | +1.757 | 6, 6, 4 |
| Fe 16 | 8.404 | 7.618 | 6.120 | 1.739 | +1.713 | 6, 6, 4 |
| Br 17 | 8.323 | 9.495 | −6.959 | 1.608 | +0.069 | 5, 3, 4 |
| Br 18 | 2.918 | 2.226 | −7.022 | 1.361 | +0.132 | 5, 3, 4 |
| Br 19 | −1.104 | 8.842 | −6.254 | 0.863 | +0.369 | 5, 4, 4 |
| Br 20 | 8.171 | 1.464 | −6.351 | 0.854 | +0.492 | 5, 4, 4 |
| Br 21 | 3.544 | 6.576 | −5.396 | 0.151 | +0.117 | 6, 5, 5 |
| Br 22 | 8.602 | 13.911 | −5.416 | 0.144 | +0.141 | 6, 5, 5 |
| Br 23 | 8.739 | 4.858 | −4.705 | 0.227 | −0.061 | 6, 5, 6 |
| Br 24 | −0.339 | 12.207 | −4.717 | 0.176 | −0.035 | 6, 5, 6 |
| Br 25 | 12.379 | 5.274 | −4.299 | 0.281 | +0.244 | 5, 5, 5 |
| Br 26 | 3.264 | 12.593 | −4.271 | 0.247 | +0.222 | 5, 5, 5 |
| Br 27 | 4.992 | 0.928 | −3.994 | 0.111 | −0.043 | 6, 6, 6 |
| Br 28 | 1.929 | 3.669 | −3.513 | 0.089 | −0.013 | 6, 6, 5 |
| Br 29 | 7.036 | 10.985 | −3.484 | 0.123 | −0.027 | 6, 6, 5 |
| Br 30 | 10.541 | 11.957 | −3.079 | 0.115 | +0.101 | 5, 5, 5 |
| Br 31 | 1.062 | 7.136 | −2.576 | held |  | 5, 5, 5 |
| Br 32 | 6.185 | 14.493 | −2.570 | held |  | 5, 5, 5 |
| Br 33 | 13.596 | 0.629 | −2.054 | held |  | 6, 6, 6 |
| Br 34 | 4.474 | 7.986 | −2.051 | held |  | 6, 6, 6 |
| Br 35 | 10.544 | 3.536 | −1.542 | held |  | 6, 6, 6 |
| Br 36 | 1.364 | 10.865 | −1.524 | held |  | 6, 6, 6 |
| Br 37 | 2.519 | 14.372 | −0.808 | held |  | 6, 6, 6 |
| Br 38 | 11.653 | 7.022 | −0.785 | held |  | 6, 6, 6 |
| Br 39 | 2.933 | 5.106 | −0.309 | held |  | 6, 6, 6 |
| Br 40 | 8.072 | 12.472 | −0.302 | held |  | 6, 6, 6 |
| Br 41 | 6.741 | 3.364 | 0.302 | held |  | 5, 5, 5 |
| Br 42 | −2.390 | 10.723 | 0.303 | held |  | 5, 5, 5 |
| Br 43 | −0.462 | 2.502 | 1.307 | held |  | 5, 5, 5 |
| Br 44 | 4.734 | 9.850 | 1.333 | held |  | 5, 5, 5 |
| Br 45 | 3.468 | 0.739 | 1.912 | held |  | 6, 6, 5 |
| Br 46 | 8.610 | 8.053 | 1.917 | held |  | 6, 6, 5 |
| Br 47 | 4.935 | 13.556 | 2.427 | held |  | 6, 6, 6 |
| Br 48 | −0.219 | 6.191 | 2.440 | held |  | 6, 6, 6 |
| Br 49 | 8.447 | 14.395 | 3.304 | 0.294 | +0.167 | 5, 5, 6 |
| Br 50 | 3.297 | 6.974 | 3.314 | 0.269 | +0.172 | 5, 5, 6 |
| Br 51 | 0.732 | 9.734 | 3.287 | 0.228 | +0.131 | 6, 6, 6 |
| Br 52 | −2.920 | 11.800 | 3.933 | 1.172 | +0.266 | 6, 6, 4 |
| Br 53 | 6.246 | 4.376 | 3.957 | 1.205 | +0.276 | 6, 6, 4 |
| Br 54 | 9.769 | 6.083 | 4.930 | 1.018 | +0.715 | 5, 5, 5 |
| Br 55 | 1.253 | 1.093 | 5.073 | 0.517 | +0.457 | 5, 4, 4 |
| Br 56 | 6.438 | 8.352 | 5.046 | 0.552 | +0.424 | 5, 4, 4 |
| Br 57 | 9.683 | 9.485 | 6.651 | 1.515 | +1.513 | 6, 4, 3 |
| Br 58 | 4.474 | 2.159 | 6.822 | 1.682 | +1.681 | 6, 4, 3 |
| Br 59 | 6.367 | 12.376 | 5.742 | 0.210 | +0.092 | 6, 4, 4 |
| Br 60 | 1.182 | 4.962 | 5.756 | 0.208 | +0.088 | 6, 4, 4 |
| Br 61 | 2.274 | 8.652 | 6.462 | 0.311 | +0.078 | 6, 4, 4 |
| Br 62 | 11.356 | 1.368 | 6.450 | 0.385 | +0.042 | 6, 4, 4 |
| Br 63 | −1.585 | 13.748 | 7.981 | 1.230 | +1.098 | 6, 3, 3 |
| Br 64 | 7.645 | 6.395 | 7.980 | 1.187 | +1.089 | 6, 3, 3 |
| Tl 65 | 1.861 | 14.305 | −6.712 | 0.313 | −0.072 | 8, 4, 5 |
| Tl 66 | 10.783 | 7.056 | −6.669 | 0.498 | −0.077 | 8, 4, 5 |
| Tl 67 | 1.108 | 4.724 | −6.242 | 0.655 | −0.208 | 8, 5, 4 |
| Tl 68 | 6.330 | 11.938 | −6.255 | 0.788 | −0.194 | 8, 5, 4 |
| Tl 69 | 5.469 | 3.753 | −5.959 | 1.261 | +0.009 | 8, 5, 6 |
| Tl 70 | 10.820 | 11.221 | −6.155 | 1.523 | +0.236 | 8, 5, 6 |
| Tl 71 | 1.767 | 9.419 | −4.766 | 0.495 | +0.213 | 8, 7, 7 |
| Tl 72 | 10.927 | 2.091 | −4.775 | 0.511 | +0.235 | 8, 7, 7 |
| Tl 73 | −2.338 | 15.045 | −4.348 | 0.427 | −0.048 | 9, 8, 8 |
| Tl 74 | 6.820 | 7.629 | −4.260 | 0.428 | −0.113 | 9, 8, 8 |
| Tl 75 | −1.489 | 9.565 | −2.515 | 0.332 | −0.318 | 8, 8, 8 |
| Tl 76 | 7.683 | 2.333 | −2.480 | 0.303 | −0.296 | 8, 8, 8 |
| Tl 77 | −0.396 | 4.508 | −1.152 | held |  | 9, 9, 9 |
| Tl 78 | 4.757 | 11.834 | −1.133 | held |  | 9, 9, 9 |
| Tl 79 | 9.286 | 9.501 | −1.038 | held |  | 8, 8, 8 |
| Tl 80 | 4.124 | 2.158 | −1.038 | held |  | 8, 8, 8 |
| Tl 81 | 2.126 | 8.259 | 0.409 | held |  | 8, 8, 8 |
| Tl 82 | 11.212 | 0.919 | 0.447 | held |  | 8, 8, 8 |
| Tl 83 | −3.366 | 13.924 | 0.741 | held |  | 8, 8, 8 |
| Tl 84 | 5.789 | 6.585 | 0.743 | held |  | 8, 8, 8 |
| Tl 85 | 0.245 | 12.306 | 1.243 | held |  | 8, 8, 7 |
| Tl 86 | 9.398 | 4.859 | 1.274 | held |  | 8, 8, 7 |
| Tl 87 | 2.194 | 3.679 | 2.639 | held |  | 8, 8, 7 |
| Tl 88 | 7.373 | 11.029 | 2.652 | held |  | 8, 8, 7 |
| Tl 89 | 11.640 | 8.641 | 2.924 | 0.302 | +0.128 | 9, 9, 8 |
| Tl 90 | 6.464 | 1.239 | 2.946 | 0.302 | +0.126 | 9, 9, 8 |
| Tl 91 | 12.711 | 3.431 | 4.308 | 0.238 | −0.053 | 8, 7, 8 |
| Tl 92 | 3.679 | 10.775 | 4.395 | 0.312 | −0.021 | 8, 7, 7 |
| Tl 93 | 9.597 | 13.254 | 6.166 | 0.358 | +0.125 | 9, 7, 7 |
| Tl 94 | 4.448 | 5.843 | 6.177 | 0.351 | +0.118 | 9, 7, 7 |
| Tl 95 | 8.234 | 3.396 | 6.167 | 1.080 | +0.013 | 8, 6, 7 |
| Tl 96 | −0.860 | 10.852 | 6.078 | 1.004 | −0.077 | 8, 6, 7 |

These are the cut slab's bonds that have an atom within 2 Å of the outermost ones, with the same pairs of atoms after relaxing.

| Bond | Count | Mean and range as cut (Å) | Relaxed (Å) |
| --- | --- | --- | --- |
| Fe–Br | 13 | 2.578 (2.50 to 2.63) | 3.024 (2.32 to 4.46) |
| Sc–Br | 2 | 2.663 (2.66) | 2.648 (2.65) |
| Tl–Br | 63 | 3.416 (3.18 to 4.00) | 3.565 (2.99 to 5.00) |
| Fe–Cl | 1 | 2.339 (2.34) | 2.213 (2.21) |
| Tl–Cl | 7 | 3.334 (3.30 to 3.36) | 3.295 (3.06 to 3.88) |

No surface stress is taken from this slab, since a held atom is under more than 0.5 eV/Å or has lost a neighbour.

By Tersoff and Hamann's rule, an STM's current follows the density of the states between the Fermi level and the bias, at the tip. The tip is set to follow the density that those states have on average 2.5 Å above the outermost atom, or 8 times their largest near 5 Å if that is more. From VASP's partial densities the program returned:

| States | Window on the slab's zero (eV) | Levels in it | Density followed (e/Å³) | Lowest and highest tip (Å) | Corrugation (Å) |
| --- | --- | --- | --- | --- | --- |
| filled | −3.23 to −2.72 | 89 | 5.23e−06 | −0.44 and 3.39 | 3.83 |

The tip is kept between −2.0 and 5 Å. An image that rests on few levels depends on the k-mesh. A crystal with a gap would have to be doped, or be a thin film on a conductor, to be imaged.

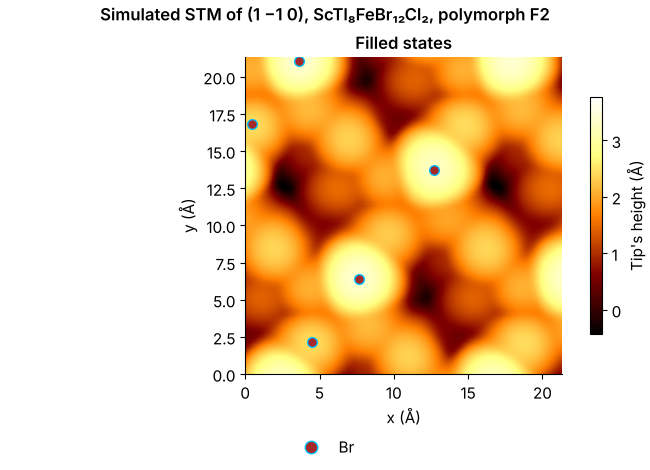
The (1 −1 0) slab's upper side in a simulated constant-current STM, from its filled states within 0.5 eV of the gap. Heights are from the outermost atom, and the atoms within 1.2 Å of that are marked up to x = 13 Å.

### What the slabs give

| Face | DFT (J/m²) | PET-OMat (J/m²) | Ratio | 2γ in DFT (meV/Å²) |
| --- | --- | --- | --- | --- |
| (001) | 0.243 | 0.195 | 1.25 | 30.4 |
| (011) | 0.257 | 0.205 | 1.25 | 32.0 |
| (1 −1 0) | 0.273 | 0.175 | 1.57 | 34.1 |

The errors of (001) in J/m² are 0.030 for further relaxation, 0.051 for the thickness and 0.000 for the mesh, which combine as √(0.030² + 0.051² + 0.000²) = 0.059. The errors of (011) in J/m² are 0.021 for further relaxation, 0.036 for the thickness and 0.000 for the mesh, which combine as √(0.021² + 0.036² + 0.000²) = 0.042. The errors of (1 −1 0) in J/m² are 0.020 for further relaxation, 0.021 for the thickness and 0.000 for the mesh, which combine as √(0.020² + 0.021² + 0.000²) = 0.029. The mesh's was found on (011), and is taken for every face. The error bars cover further relaxation, the thickness and the mesh. They don't cover any difference between the slab's and the crystal's filling of the orbitals or the functional's own error.

The least work that parts the crystal along (001) is that of making two faces, 2γ = 0.487 J/m², or less once the slab is fully relaxed.

### Other orderings of this polymorph

Each of these is ranked in the same way, and the faces below are calculated in DFT. Its indices refer to its own conventional cell, so they needn't name the same plane.

#### F2-1

It stands for 39% of the weight, and its P-1 cell has a = 9.290, b = 12.099 and c = 14.270 Å, α = 70.5°, β = 89.9° and γ = 89.9°. In PET-OMat its faces have (1 −1 0) 0.185, (110) 0.193, (101) 0.197, (1 0 −1) 0.197, (111) 0.200, (0 1 −1) 0.201, (010) 0.201, (001) 0.204, (100) 0.205, (011) 0.208, (321) 0.227 and (021) 0.276 J/m².

##### The (1 −1 0) face of F2-1

The slab has 96 atoms in 2 repeats of the crystal, and as cut is 14.5 Å thick between its outermost atoms, with 14.9 Å of vacuum. Its surface cell is 14.270 by 15.268 Å at 105.4°, with an area of 210.04 Å², and its k-mesh is 2×2×1. The cut breaks 31 Tl–Br bonds, 1 Fe–Br bond and 3 Tl–Cl bonds in each surface cell. For speed the projectors are applied in real space, here and in the crystal's run. Its two sides differ, so a dipole correction is applied, and the energy is the mean of the two. The 33 atoms nearest the middle are held.

The crystal itself is calculated first, in a cell with the same surface vectors and a 2×2×3 mesh, so that errors of the mesh cancel. VASP printed:

```
  FREE ENERGIE OF THE ION-ELECTRON SYSTEM (eV)
  ---------------------------------------------------
  free  energy   TOTEN  =     -1288.45113871 eV

  energy  without entropy=    -1288.45113871  energy(sigma->0) =    -1288.45113871

 POSITION                                       TOTAL-FORCE (eV/Angst)
 -----------------------------------------------------------------------------------
     10.19601     -0.93647      6.18255        -0.013191     -0.010504      0.012151
      8.17347      7.21924      5.22580        -0.014236      0.009528     -0.013218
      0.06595     -1.96431      3.74136         0.013191      0.010504     -0.012151
     -1.97017      4.59870      4.69810         0.014236     -0.009528      0.013218
     12.26610     -1.45039      4.96195        -0.000000     -0.000000      0.000000
     10.23677      5.90897      4.96195        -0.000000     -0.000000      0.000000
      5.13098     -1.45039      4.96195        -0.000000     -0.000000      0.000000
      3.10165      5.90897      4.96195        -0.000000     -0.000000      0.000000
     -0.19556     11.17168      4.20812        -0.000802     -0.032697      0.020137
      6.84211     12.12531      2.97275        -0.007985      0.012211     -0.015900
     12.03879      0.90911      3.71130         0.002350      0.005228      0.017990
      9.99917     11.03713      0.32672         0.001492      0.020138      0.004356
     12.49340     -3.80989      6.21260        -0.002350     -0.005228     -0.017990
     10.45758      6.65398      2.39900        -0.001492     -0.020138     -0.004356
      6.39886      0.64626      5.71578         0.000802      0.032697     -0.020137
     -0.63881     -0.30737      6.95116         0.007985     -0.012211      0.015900
      6.73977      8.38726      1.84180        -0.002945     -0.020992      0.015756
     -0.55326      9.30385      0.88392         0.002945      0.020992     -0.015756
      0.94010      6.33796      6.15765        -0.048017     -0.000123      0.039842
      2.97492     -0.17913      5.15356        -0.045053      0.035190     -0.012475
      8.85915      3.73432      4.25308        -0.004664     -0.011616      0.021225
      1.85043      4.73602      3.05824        -0.004750      0.002737     -0.036137
      2.79462      8.18502      3.70314         0.000390      0.013261      0.027609
      4.81848      3.65372      0.24703        -0.003069      0.031728      0.004608
      3.40869      3.63292      6.22077        -0.000390     -0.013261     -0.027609
      5.42669     -0.68133      2.47869         0.003069     -0.031728     -0.004608
      5.26320      5.47998      3.76626         0.048017      0.000123     -0.039842
      7.28703     -2.72166      4.77035         0.045053     -0.035190      0.012475
     -2.65584      8.08361      5.67083         0.004664      0.011616     -0.021225
      4.35287      7.08192      6.86567         0.004750     -0.002737      0.036137
      1.51613      1.10501      1.90918        -0.004243     -0.010345      0.023931
      8.72903      1.86738      0.81654         0.004243      0.010345     -0.023931
      7.69392      5.02416      1.24810         0.019421      0.005656      0.001610
      5.67612      9.44123      4.84261         0.018422      0.004604      0.004688
      8.69845     -0.02636      3.38258         0.016797      0.008479     -0.004884
      1.56351     -2.87443      6.54133        -0.016797     -0.008479      0.004884
      2.11346     10.83829      1.77387         0.000016      0.030217     -0.034157
      9.31281      9.62990      3.25475        -0.001567     -0.030884      0.040632
      4.07305      6.85282      0.95185        -0.000016     -0.030217      0.034157
     11.16073      2.18804      6.66916         0.001567      0.030884     -0.040632
     -1.50740     12.66695      1.47762        -0.019421     -0.005656     -0.001610
      0.52719      2.37670      5.08129        -0.018422     -0.004604     -0.004688
     -0.47115      7.14127      3.22670        -0.016042      0.004198     -0.007947
      6.67445      4.67666      6.69721         0.016042     -0.004198      0.007947
     11.30514      3.48874      1.74872        -0.000259      0.033510     -0.038345
      4.17586      2.29246      3.23979        -0.001465     -0.025306      0.035423
     13.21026     -0.51636      0.97699         0.000259     -0.033510      0.038345
      6.08609     -5.19325      6.68412         0.001465      0.025306     -0.035423
 -----------------------------------------------------------------------------------
    total drift:                                0.001798     -0.001475      0.000000
```

Its 48 atoms have −1288.4511 eV, or −26.84273 eV each, and its largest force is 0.062 eV/Å. Those leftover forces are taken off the slab's, and the work that they do is added back to its energy, so that only the face moves the atoms.

The slab's point 1, which is its lowest:

```
       N       E                     dE             d eps       ncg     rms          rms(c)
DAV:   1    -0.257049406289E+04   -0.25705E+04   -0.16752E+01 14880   0.199E+01    0.681E+00
DAV:   2    -0.257023139381E+04    0.26267E+00   -0.34426E+00 17580   0.163E+01    0.338E+00
DAV:   3    -0.257017618844E+04    0.55205E-01   -0.61552E-01 18720   0.360E+00    0.299E+00
DAV:   4    -0.257014992596E+04    0.26262E-01   -0.13814E-01 17115   0.294E+00    0.234E+00
DAV:   5    -0.257012722615E+04    0.22700E-01   -0.14906E-01 17505   0.178E+00    0.105E+00
DAV:   6    -0.257013130066E+04   -0.40745E-02   -0.60991E-02 17565   0.111E+00    0.619E-01
DAV:   7    -0.257013017096E+04    0.11297E-02   -0.61088E-03 17985   0.298E-01    0.405E-01
DAV:   8    -0.257012863315E+04    0.15378E-02   -0.18642E-03 18135   0.236E-01    0.201E-01
DAV:   9    -0.257012807044E+04    0.56271E-03   -0.20371E-03 17595   0.280E-01    0.617E-02
DAV:  10    -0.257012840031E+04   -0.32988E-03   -0.81014E-04 17205   0.119E-01    0.538E-02
DAV:  11    -0.257012890603E+04   -0.50571E-03   -0.37862E-04 14040   0.727E-02    0.421E-02
DAV:  12    -0.257013047264E+04   -0.15666E-02   -0.45134E-04 11805   0.915E-02    0.265E-02
DAV:  13    -0.257013124364E+04   -0.77100E-03   -0.51553E-04 14100   0.643E-02    0.216E-02
DAV:  14    -0.257013157530E+04   -0.33166E-03   -0.95993E-05  9360   0.394E-02    0.159E-02
DAV:  15    -0.257013262802E+04   -0.10527E-02   -0.30858E-04 12015   0.508E-02    0.120E-02
DAV:  16    -0.257013305149E+04   -0.42347E-03   -0.12059E-04  9945   0.384E-02    0.105E-02
DAV:  17    -0.257013329354E+04   -0.24205E-03   -0.44970E-05  8205   0.381E-02    0.673E-03
DAV:  18    -0.257013368432E+04   -0.39079E-03   -0.17488E-04 11505   0.373E-02    0.467E-03
DAV:  19    -0.257013381644E+04   -0.13212E-03   -0.33790E-05  7965   0.296E-02    0.407E-03
DAV:  20    -0.257013391567E+04   -0.99235E-04   -0.42318E-05  8025   0.303E-02    0.344E-03
DAV:  21    -0.257013397773E+04   -0.62055E-04   -0.21573E-05  7620   0.311E-02    0.262E-03
DAV:  22    -0.257013401792E+04   -0.40189E-04   -0.21845E-05  7575   0.292E-02    0.172E-03
DAV:  23    -0.257013403816E+04   -0.20242E-04   -0.13641E-05  7320   0.304E-02
   1 F= -.25701340E+04 E0= -.25701340E+04  d E =-.252220E-33  mag=    -0.0000

  FREE ENERGIE OF THE ION-ELECTRON SYSTEM (eV)
  ---------------------------------------------------
  free  energy   TOTEN  =     -2570.13403816 eV

  energy  without entropy=    -2570.13403816  energy(sigma->0) =    -2570.13403816

 dipolmoment           0.000000      0.000000      0.241546 electrons x Angstroem

 POSITION                                       TOTAL-FORCE (eV/Angst)
 -----------------------------------------------------------------------------------
     10.22769     12.70389     10.88725         0.037832      0.024613     -0.013360
     12.31242      4.60395     11.91285         0.046117     -0.041738      0.002544
      8.17347      7.21924     12.42877         0.052585      0.072660     -0.104191
      6.13736     13.78225     13.38552        -0.123607      0.027523     -0.035496
     10.37907      7.03817     18.35548         0.035417     -0.092547     -0.007572
      8.20655     13.33066     19.18198        -0.028617     -0.055532     -0.018170
      8.22250      1.37842     19.72940        -0.046805      0.036308     -0.066890
      6.01003      7.83390     20.51734         0.043062      0.060778     -0.147895
     10.23677      5.90897     12.16492         0.047941     -0.118055     -0.287887
      8.20744     13.26833     12.16492        -0.074557     -0.080878      0.007298
      8.17916      7.37780     19.53896        -0.007032      0.013024      0.106225
     10.27610      0.04089     19.58380         0.018152      0.011648      0.134217
      3.10165      5.90897     12.16492        -0.106221     -0.050963      0.117534
      1.07233     13.26833     12.16492         0.139567      0.091024     -0.170222
      1.40225      8.13337     19.34186         0.040142     -0.000068     -0.053705
      3.04917      0.01428     19.37894        -0.043697     -0.010261      0.266426
      5.31577      3.63895      7.52046        -0.096736      0.104504      0.151220
     10.35635      2.14931      7.83350         0.089992     -0.000565      0.083086
     -1.13752      9.95628      8.05915         0.167955      0.033131      0.205749
      6.85620      8.22423      8.72306        -0.079641     -0.060596      0.119019
      0.72736      1.42297      8.54533        -0.004808     -0.017890      0.105775
     10.57656      6.58706      9.58795         0.076280      0.038492      0.059936
      1.35709     13.98649      9.59081        -0.010989     -0.078796      0.209841
      6.77293     12.16502     10.18077         0.017935      0.031664      0.062509
      1.77803      4.85164     10.26330        -0.021872     -0.093995     -0.092606
      2.83704      8.18742     10.91890        -0.022995      0.148205     -0.091815
     12.01475      0.90993     10.96045         0.048355      0.025712     -0.040575
      5.24120      5.47394     10.99125         0.105200     -0.050434     -0.146290
     -0.23560     11.13363     11.43118         0.140430      0.084791      0.011792
      8.81331      3.73471     11.47650        -0.001604     -0.028764      0.043606
      3.23541     11.99529     11.91695        -0.116548      0.013403     -0.033733
     -1.08373     14.53960     12.35652        -0.052952     -0.022871     -0.217525
     11.61439      8.08361     12.87380         0.020876      0.085460     -0.004067
      6.39886      0.64626     12.91875        -0.054293     -0.060036     -0.130135
      0.94010      6.33796     13.36061        -0.109373      0.075596      0.104576
      8.43475     10.90883     13.41557         0.017927     -0.056436     -0.151305
      3.40869      3.63292     13.42373        -0.073453      0.039053     -0.053029
      4.35287      7.08192     14.06864         0.023226      0.085152      0.112815
      9.57277     14.41135     14.15413         0.040512     -0.033413     -0.042929
      0.77661     12.49927     14.64819         0.016609      0.058839     -0.139767
     10.01596      5.16396     14.72787         0.025191      0.028968      0.080716
      4.68717     10.71293     15.21770        -0.026945     -0.040246     -0.027269
     -0.53647      3.43068     15.28508         0.142435      0.027206     -0.249229
      6.75656      2.51409     16.24296         0.059868      0.003155      0.028698
     -2.52573      9.95056     16.31034         0.068160     -0.031874      0.171140
     10.47437      0.78081     16.80016        -0.015571     -0.009592      0.257700
      1.38483      8.16422     16.87985        -0.019939      0.033685      0.335355
      7.04857      6.14799     17.39406        -0.033573      0.055899     -0.025588
     -2.15694     13.63962     17.40419        -0.185441     -0.221177     -0.519316
      2.71402      2.30335     18.19345        -0.110898      0.468176     -0.255395
      7.92074      9.72743     18.08757        -0.111771     -0.001830      0.000891
      1.19057     14.43209     18.22509         0.514646     -0.100484     -0.348578
     -0.64697      4.88043     18.61889         0.036926      0.047814      0.008821
      4.77850     12.66422     18.64540        -0.012551     -0.027317      0.034837
      2.70514      6.27855     19.94320        -0.046081     -0.009580     -0.045626
     -0.74283      8.57680     20.17514        -0.002056     -0.058508     -0.061215
     11.72807      2.10014     20.27836        -0.033813      0.065169     -0.161416
      2.65983     10.02659     19.99299        -0.003565     -0.065201     -0.122247
      0.89847      0.22676     20.49812        -0.514324      0.162856      0.239655
      8.41370      5.11078     20.81120         0.107247     -0.012549     -0.162503
     -0.68466     12.53660     20.51141         0.135612     -0.484301      0.163947
      4.19662      1.25556     21.19922         0.289423      0.255673      0.340920
      9.46660      8.79776     21.36488        -0.032392     -0.038608     -0.101402
      5.92436     13.93828     22.03746        -0.062443     -0.058040     -0.169391
      4.25461      6.57784      8.17980         0.136331     -0.127928      0.043157
      8.35294     14.46349      8.01140        -0.004408      0.136216      0.123201
      8.10869      4.68154      8.43683         0.018071     -0.010225     -0.002380
     -1.70139     13.07170      8.93508        -0.029520     -0.041296      0.042826
     12.78763      3.79394      8.83231        -0.075190     -0.114060      0.039383
      1.82216     10.74139      8.99366        -0.220634      0.032940      0.045484
     -0.56910      7.59322     10.43282        -0.090278      0.024816      0.004679
      4.01473      2.37250     10.03640        -0.030459      0.086017     -0.097566
      9.32912      9.54540     10.04438        -0.059582     -0.084109      0.053873
      8.69755      0.14887     10.63956         0.099045     -0.002163      0.009191
      5.76096      9.38463     11.89690         0.072875     -0.002956     -0.023793
      0.52719      2.37670     12.28426        -0.022125      0.018325      0.083904
     -2.49515     11.84430     13.74430        -0.120163      0.013593      0.035157
     11.16073      2.18804     13.87212        -0.027415      0.020931      0.068960
      2.02744      9.52547     13.88709         0.078234      0.076785     -0.095792
      6.67445      4.67666     13.90018         0.058075     -0.054104      0.093153
      4.08984      0.97965     15.35301        -0.012188      0.045769      0.157961
      9.16840      8.32919     15.37815        -0.035101     -0.046851      0.095889
      3.65205     13.86971     15.64926         0.092799      0.091780      0.110282
     -1.49061      6.79378     15.87878        -0.094787     -0.188399      0.097250
      7.26328     12.33430     16.14988         0.008640      0.111826      0.066297
      2.13025      4.96512     16.17503        -0.160369     -0.153836      0.040492
     13.66300      1.25797     17.62635         0.045977      0.017009      0.074877
      0.13304     11.38076     17.62689        -0.035406      0.027092      0.122310
      9.69175      3.79260     17.87507        -0.077768     -0.043725      0.095149
      4.78993      8.56385     17.50263         0.108728     -0.008730      0.083144
      5.79931      3.46300     19.14912         0.054186     -0.104041     -0.030204
     10.71673     11.16501     19.32345         0.028204      0.006871     -0.060574
     11.65821      5.86522     20.90680        -0.025146     -0.004544     -0.155617
      6.64564     10.91651     20.93226         0.035540      0.045309     -0.094382
      1.08675      3.33935     20.82905        -0.024614     -0.045316     -0.149385
      2.61486     13.69936     21.08902        -0.010012      0.079971     -0.145434
 -----------------------------------------------------------------------------------
    total drift:                               -0.069783      0.033811      0.001743

 magnetization (x)

# of ion       s       p       d       f       tot
--------------------------------------------------
    1        0.000   0.001   0.000   0.000   0.001
    2       -0.000  -0.000   0.000   0.000  -0.001
    3       -0.000  -0.001   0.000   0.000  -0.001
    4        0.000   0.001   0.000   0.000   0.001
    5        0.000   0.001   0.000   0.000   0.001
    6       -0.000  -0.001   0.000   0.000  -0.001
    7       -0.000  -0.001   0.000   0.000  -0.001
    8        0.000   0.001   0.000   0.000   0.001
    9        0.000   0.000   0.000   0.000   0.000
   10       -0.000  -0.000   0.000   0.000   0.000
   11        0.000   0.000   0.000   0.000   0.000
   12        0.000   0.000   0.000   0.000   0.000
   13       -0.019  -0.009  -3.997   0.000  -4.024
   14        0.019   0.009   4.003  -0.000   4.030
   15        0.021   0.041   3.922  -0.000   3.984
   16       -0.018  -0.012  -3.988   0.000  -4.017
   17       -0.000  -0.002  -0.000   0.000  -0.002
   18       -0.000  -0.001  -0.000   0.000  -0.002
   19        0.000   0.005   0.000   0.000   0.005
   20       -0.000  -0.003  -0.000   0.000  -0.003
   21       -0.000  -0.002  -0.000   0.000  -0.002
   22       -0.000  -0.000  -0.000   0.000  -0.000
   23        0.003   0.081  -0.000   0.000   0.084
   24        0.000   0.002   0.000   0.000   0.002
   25       -0.004  -0.097   0.000   0.000  -0.101
   26       -0.004  -0.075   0.000   0.000  -0.079
   27        0.000   0.000   0.000   0.000   0.000
   28       -0.004  -0.106   0.000   0.000  -0.110
   29        0.003   0.087  -0.000   0.000   0.090
   30       -0.000  -0.001  -0.000   0.000  -0.001
   31        0.004   0.103  -0.000   0.000   0.107
   32        0.004   0.101  -0.000   0.000   0.105
   33        0.000  -0.001   0.000   0.000  -0.001
   34        0.004   0.103  -0.000   0.000   0.106
   35       -0.004  -0.099   0.000   0.000  -0.103
   36        0.000   0.000   0.000   0.000   0.000
   37       -0.004  -0.084   0.000   0.000  -0.087
   38       -0.004  -0.092   0.000   0.000  -0.096
   39       -0.000   0.001  -0.000   0.000   0.001
   40        0.004   0.082  -0.000   0.000   0.085
   41       -0.000   0.000  -0.000   0.000   0.000
   42       -0.000  -0.000  -0.000   0.000  -0.001
   43       -0.000  -0.002  -0.000   0.000  -0.002
   44        0.000   0.000  -0.000   0.000   0.000
   45       -0.000  -0.000  -0.000   0.000  -0.000
   46       -0.000   0.000   0.000   0.000   0.000
   47        0.004   0.100   0.000   0.000   0.104
   48       -0.000  -0.001  -0.000   0.000  -0.001
   49       -0.004  -0.085   0.000   0.000  -0.089
   50       -0.004  -0.064  -0.000   0.000  -0.068
   51       -0.000  -0.000  -0.000   0.000  -0.001
   52       -0.004  -0.083  -0.000   0.000  -0.087
   53       -0.000   0.003  -0.000   0.000   0.003
   54        0.000   0.004   0.000   0.000   0.004
   55        0.004   0.153   0.000   0.000   0.157
   56        0.004   0.150   0.000   0.000   0.154
   57       -0.000  -0.001  -0.000   0.000  -0.001
   58        0.005   0.168  -0.000   0.000   0.172
   59       -0.004  -0.120   0.000   0.000  -0.124
   60        0.000   0.001   0.000   0.000   0.001
   61       -0.004  -0.105   0.000   0.000  -0.109
   62       -0.004  -0.108   0.000   0.000  -0.112
   63        0.000   0.001   0.000   0.000   0.001
   64       -0.000  -0.000  -0.000   0.000  -0.000
   65       -0.001  -0.000  -0.000  -0.000  -0.001
   66       -0.000  -0.000  -0.000  -0.000  -0.000
   67       -0.000  -0.000  -0.000  -0.000  -0.000
   68        0.001  -0.000   0.000   0.000   0.001
   69       -0.002  -0.000  -0.000  -0.000  -0.002
   70       -0.002  -0.002  -0.000  -0.000  -0.004
   71       -0.001   0.000   0.000   0.000  -0.000
   72        0.000  -0.000   0.000  -0.000  -0.000
   73       -0.000  -0.000  -0.000  -0.000  -0.000
   74        0.001   0.000   0.000   0.000   0.002
   75        0.000   0.001   0.000   0.000   0.001
   76        0.001   0.001   0.000   0.000   0.002
   77        0.002   0.000  -0.000  -0.000   0.002
   78        0.000   0.000   0.000   0.000   0.000
   79        0.003   0.001   0.000   0.000   0.004
   80       -0.002  -0.000  -0.000  -0.000  -0.002
   81       -0.003  -0.001  -0.000  -0.000  -0.005
   82       -0.000  -0.000  -0.000  -0.000  -0.000
   83        0.000  -0.001  -0.000  -0.000  -0.001
   84       -0.000  -0.001  -0.000  -0.000  -0.001
   85        0.000  -0.000  -0.000  -0.000  -0.000
   86       -0.001  -0.002  -0.000  -0.000  -0.003
   87       -0.002  -0.000  -0.000  -0.000  -0.002
   88        0.003   0.001   0.000   0.000   0.005
   89        0.000  -0.000   0.000   0.000  -0.000
   90       -0.001  -0.001  -0.000   0.000  -0.002
   91       -0.001   0.000  -0.000  -0.000  -0.001
   92       -0.001  -0.000   0.000   0.000  -0.001
   93        0.002   0.001   0.000   0.000   0.003
   94        0.000   0.000   0.000   0.000   0.001
   95        0.001  -0.001   0.000   0.000   0.000
   96       -0.000  -0.000   0.000   0.000  -0.000
--------------------------------------------------
tot         -0.010   0.037  -0.058  -0.000  -0.031
```

The slab's point 2:

```
       N       E                     dE             d eps       ncg     rms          rms(c)
DAV:   1    -0.241058550216E+04   -0.24106E+04   -0.14022E+04 16380   0.432E+02    0.952E+01
DAV:   2    -0.254657977348E+04   -0.13599E+03   -0.10694E+03 18600   0.159E+02    0.340E+01
DAV:   3    -0.256666334352E+04   -0.20084E+02   -0.23175E+02 18960   0.796E+01    0.294E+01
DAV:   4    -0.256805083641E+04   -0.13875E+01   -0.45287E+01 18585   0.354E+01    0.261E+01
DAV:   5    -0.256898568286E+04   -0.93485E+00   -0.60214E+00 18840   0.106E+01    0.231E+01
DAV:   6    -0.256966103393E+04   -0.67535E+00   -0.16593E+00 18435   0.815E+00    0.168E+01
DAV:   7    -0.256987376357E+04   -0.21273E+00   -0.19695E+00 18435   0.825E+00    0.861E+00
DAV:   8    -0.256995315902E+04   -0.79395E-01   -0.51116E-01 18885   0.283E+00    0.432E+00
DAV:   9    -0.256995689666E+04   -0.37376E-02   -0.18696E-01 19080   0.208E+00    0.169E+00
DAV:  10    -0.256996856909E+04   -0.11672E-01   -0.48529E-02 17280   0.875E-01    0.133E+00
DAV:  11    -0.256997447281E+04   -0.59037E-02   -0.18545E-02 18270   0.974E-01    0.741E-01
DAV:  12    -0.256997699712E+04   -0.25243E-02   -0.20435E-02 18585   0.671E-01    0.436E-01
DAV:  13    -0.256997851973E+04   -0.15226E-02   -0.34090E-03 18120   0.441E-01    0.241E-01
DAV:  14    -0.256997913927E+04   -0.61955E-03   -0.19437E-03 17715   0.316E-01    0.136E-01
DAV:  15    -0.256997949998E+04   -0.36070E-03   -0.12091E-03 16500   0.218E-01    0.689E-02
DAV:  16    -0.256997995733E+04   -0.45736E-03   -0.15979E-04 11715   0.823E-02    0.432E-02
DAV:  17    -0.256998073953E+04   -0.78220E-03   -0.31497E-04 13335   0.871E-02    0.222E-02
DAV:  18    -0.256998119991E+04   -0.46038E-03   -0.22421E-04 12840   0.485E-02    0.167E-02
DAV:  19    -0.256998171035E+04   -0.51044E-03   -0.48847E-05  8250   0.435E-02    0.149E-02
DAV:  20    -0.256998237131E+04   -0.66095E-03   -0.12555E-04  9900   0.435E-02    0.811E-03
DAV:  21    -0.256998293947E+04   -0.56816E-03   -0.10681E-04  9720   0.432E-02    0.650E-03
DAV:  22    -0.256998335301E+04   -0.41354E-03   -0.66827E-05  8535   0.394E-02    0.528E-03
DAV:  23    -0.256998372019E+04   -0.36718E-03   -0.10584E-04  9210   0.375E-02    0.500E-03
DAV:  24    -0.256998389635E+04   -0.17617E-03   -0.51028E-05  8325   0.336E-02    0.353E-03
DAV:  25    -0.256998403478E+04   -0.13842E-03   -0.48086E-05  8295   0.329E-02    0.255E-03
DAV:  26    -0.256998409050E+04   -0.55727E-04   -0.16999E-05  7350   0.313E-02    0.197E-03
DAV:  27    -0.256998413429E+04   -0.43792E-04   -0.19631E-05  7440   0.301E-02    0.138E-03
DAV:  28    -0.256998415077E+04   -0.16473E-04   -0.12361E-05  7320   0.281E-02
   1 F= -.25699842E+04 E0= -.25699842E+04  d E =-.153531E-29  mag=    -0.0000

  FREE ENERGIE OF THE ION-ELECTRON SYSTEM (eV)
  ---------------------------------------------------
  free  energy   TOTEN  =     -2569.98415077 eV

  energy  without entropy=    -2569.98415077  energy(sigma->0) =    -2569.98415077

 dipolmoment           0.000000      0.000000      0.119290 electrons x Angstroem
```

For each point the relaxation's driver returned the following. Its force is the largest on a free atom, after the crystal's are taken off.

| Point | Energy (eV) | Work added back (eV) | Largest force (eV/Å) | Surface energy (J/m²) | Expected further fall (J/m²) | Electronic cycles |
| --- | --- | --- | --- | --- | --- | --- |
| 1 | −2570.1340 | −0.0122 | 0.571 | 0.2577 | 0.0357 | 23 |
| 2 | −2569.9842 | 0.0183 | 0.823 | 0.2646 | 0.0467 | 28 |

At the lowest point, γ = (E_slab + W − N e_crystal)/2A = (−2570.1340 + (−0.0122) − 96 × (−26.84273))/(2 × 210.04) = 0.01608 eV/Å², or 0.258 J/m². The later steps didn't lower it. PET-OMat gave 0.185. The largest force on a held atom is 0.34 eV/Å. The relaxation was stopped before it finished, and a further step is expected to gain 0.036 J/m², so this is an upper bound.

To test the thickness, the same cut is relaxed in PET-OMat with more repeats and a deeper skin of free atoms, in the cut's own symmetry. It returned:

| Atoms | Thickness (Å) | Energy (eV) | Crystal's energy per atom (eV) | γ (J/m²) |
| --- | --- | --- | --- | --- |
| 96 | 14.48 | −336.1821 | −3.552450 | 0.1851 |
| 144 | 21.67 | −506.9893 | −3.552450 | 0.1741 |

Once relaxed it has Br outermost on top and Br and Tl below. The atom that moved most is Br 18, by 1.66 Å. The atoms are numbered in the order of VASP's output. In the table x and y lie in the face and z is the height above the slab's middle, all in Å. The move is from the atom's place in the crystal, and a positive outward move is away from the middle. Neighbours are counted out to the bonds' cutoffs.

| Atom | x | y | z | Move | Outward | Neighbours in the crystal, as cut and relaxed |
| --- | --- | --- | --- | --- | --- | --- |
| Cl 1 | 10.228 | 12.704 | −3.801 | 0.091 | +0.057 | 5, 5, 5 |
| Cl 2 | 12.312 | 4.604 | −2.775 | 0.018 | −0.012 | 5, 5, 5 |
| Cl 3 | 8.173 | 7.219 | −2.259 | held |  | 5, 5, 5 |
| Cl 4 | 6.137 | 13.782 | −1.303 | held |  | 5, 5, 5 |
| Cl 5 | 10.379 | 7.038 | 3.667 | 0.278 | +0.213 | 5, 5, 5 |
| Cl 6 | 8.207 | 13.331 | 4.494 | 0.150 | +0.083 | 5, 5, 5 |
| Cl 7 | 8.223 | 1.378 | 5.041 | 0.112 | +0.102 | 5, 4, 4 |
| Cl 8 | 6.010 | 7.834 | 5.829 | 0.176 | −0.066 | 5, 3, 3 |
| Sc 9 | 10.237 | 5.909 | −2.523 | held |  | 6, 6, 6 |
| Sc 10 | 8.207 | 13.268 | −2.523 | held |  | 6, 6, 6 |
| Sc 11 | 8.179 | 7.378 | 4.851 | 0.182 | +0.176 | 6, 6, 6 |
| Sc 12 | 10.276 | 0.041 | 4.896 | 0.222 | +0.221 | 6, 6, 6 |
| Fe 13 | 3.102 | 5.909 | −2.523 | held |  | 6, 6, 6 |
| Fe 14 | 1.072 | 13.268 | −2.523 | held |  | 6, 6, 6 |
| Fe 15 | 1.402 | 8.133 | 4.654 | 0.802 | −0.021 | 6, 5, 4 |
| Fe 16 | 3.049 | 0.014 | 4.691 | 0.074 | +0.016 | 6, 6, 6 |
| Br 17 | 5.316 | 3.639 | −7.168 | 0.502 | −0.070 | 6, 3, 3 |
| Br 18 | 10.356 | 2.149 | −6.855 | 1.662 | +0.186 | 5, 3, 4 |
| Br 19 | −1.138 | 9.956 | −6.629 | 0.876 | +0.028 | 5, 3, 3 |
| Br 20 | 6.856 | 8.224 | −5.965 | 0.379 | +0.322 | 5, 4, 4 |
| Br 21 | 0.727 | 1.423 | −6.143 | 1.022 | +0.567 | 5, 4, 5 |
| Br 22 | 10.577 | 6.587 | −5.100 | 0.137 | +0.014 | 6, 5, 5 |
| Br 23 | 1.357 | 13.986 | −5.097 | 0.105 | +0.091 | 6, 5, 5 |
| Br 24 | 6.773 | 12.165 | −4.507 | 0.080 | −0.005 | 6, 5, 5 |
| Br 25 | 1.778 | 4.852 | −4.425 | 0.136 | −0.002 | 6, 5, 6 |
| Br 26 | 2.837 | 8.187 | −3.769 | 0.044 | −0.013 | 6, 6, 6 |
| Br 27 | 12.015 | 0.910 | −3.728 | 0.052 | −0.046 | 6, 6, 6 |
| Br 28 | 5.241 | 5.474 | −3.697 | 0.032 | −0.022 | 6, 6, 6 |
| Br 29 | −0.236 | 11.134 | −3.257 | 0.059 | −0.020 | 6, 6, 6 |
| Br 30 | 8.813 | 3.735 | −3.212 | 0.050 | −0.020 | 6, 6, 5 |
| Br 31 | 3.235 | 11.995 | −2.771 | 0.057 | +0.056 | 6, 6, 6 |
| Br 32 | −1.084 | 14.540 | −2.332 | held |  | 6, 6, 6 |
| Br 33 | 11.614 | 8.084 | −1.814 | held |  | 6, 6, 6 |
| Br 34 | 6.399 | 0.646 | −1.769 | held |  | 6, 6, 6 |
| Br 35 | 0.940 | 6.338 | −1.327 | held |  | 6, 6, 6 |
| Br 36 | 8.435 | 10.909 | −1.272 | held |  | 6, 6, 6 |
| Br 37 | 3.409 | 3.633 | −1.264 | held |  | 6, 6, 6 |
| Br 38 | 4.353 | 7.082 | −0.619 | held |  | 6, 6, 6 |
| Br 39 | 9.573 | 14.411 | −0.534 | held |  | 6, 6, 6 |
| Br 40 | 0.777 | 12.499 | −0.040 | held |  | 6, 6, 6 |
| Br 41 | 10.016 | 5.164 | 0.040 | held |  | 6, 6, 6 |
| Br 42 | 4.687 | 10.713 | 0.530 | held |  | 5, 5, 5 |
| Br 43 | −0.536 | 3.431 | 0.597 | held |  | 5, 5, 5 |
| Br 44 | 6.757 | 2.514 | 1.555 | held |  | 5, 5, 5 |
| Br 45 | −2.526 | 9.951 | 1.622 | held |  | 5, 5, 5 |
| Br 46 | 10.474 | 0.781 | 2.112 | held |  | 6, 6, 6 |
| Br 47 | 1.385 | 8.164 | 2.192 | held |  | 6, 6, 6 |
| Br 48 | 7.049 | 6.148 | 2.706 | 0.217 | +0.020 | 6, 6, 6 |
| Br 49 | −2.157 | 13.640 | 2.716 | 0.087 | −0.055 | 6, 6, 6 |
| Br 50 | 2.714 | 2.303 | 3.505 | 0.132 | +0.089 | 6, 6, 6 |
| Br 51 | 7.921 | 9.727 | 3.400 | 0.085 | −0.025 | 6, 6, 6 |
| Br 52 | 1.191 | 14.432 | 3.537 | 0.125 | +0.058 | 6, 6, 6 |
| Br 53 | −0.647 | 4.880 | 3.931 | 0.628 | +0.010 | 6, 6, 6 |
| Br 54 | 4.779 | 12.664 | 3.957 | 0.093 | −0.009 | 6, 6, 6 |
| Br 55 | 2.705 | 6.279 | 5.255 | 0.954 | +0.772 | 6, 5, 5 |
| Br 56 | −0.743 | 8.577 | 5.487 | 0.706 | +0.620 | 6, 5, 4 |
| Br 57 | 11.728 | 2.100 | 5.590 | 0.253 | +0.206 | 6, 4, 5 |
| Br 58 | 2.660 | 10.027 | 5.305 | 0.627 | −0.124 | 6, 4, 5 |
| Br 59 | 0.898 | 0.227 | 5.810 | 0.252 | −0.061 | 6, 4, 4 |
| Br 60 | 8.414 | 5.111 | 6.123 | 0.215 | +0.197 | 6, 4, 4 |
| Br 61 | −0.685 | 12.537 | 5.823 | 0.135 | −0.111 | 6, 4, 4 |
| Br 62 | 4.197 | 1.256 | 6.511 | 0.192 | −0.068 | 6, 4, 4 |
| Br 63 | 9.467 | 8.798 | 6.677 | 0.288 | +0.013 | 6, 4, 4 |
| Br 64 | 5.924 | 13.938 | 7.349 | 0.141 | +0.111 | 6, 3, 3 |
| Tl 65 | 4.255 | 6.578 | −6.508 | 0.330 | −0.025 | 8, 5, 5 |
| Tl 66 | 8.353 | 14.463 | −6.677 | 0.857 | +0.169 | 8, 4, 5 |
| Tl 67 | 8.109 | 4.682 | −6.251 | 0.538 | +0.014 | 9, 6, 6 |
| Tl 68 | −1.701 | 13.072 | −5.753 | 0.516 | −0.254 | 9, 6, 6 |
| Tl 69 | 12.788 | 3.794 | −5.856 | 1.518 | +0.119 | 8, 5, 6 |
| Tl 70 | 1.822 | 10.741 | −5.694 | 0.307 | −0.017 | 8, 5, 5 |
| Tl 71 | −0.569 | 7.593 | −4.255 | 0.462 | −0.003 | 9, 8, 8 |
| Tl 72 | 4.015 | 2.373 | −4.652 | 0.444 | +0.406 | 8, 8, 8 |
| Tl 73 | 9.329 | 9.545 | −4.644 | 0.422 | +0.413 | 8, 7, 7 |
| Tl 74 | 4.639 | 14.868 | −4.048 | 0.183 | −0.054 | 9, 8, 8 |
| Tl 75 | 5.761 | 9.385 | −2.791 | 0.180 | +0.149 | 9, 9, 9 |
| Tl 76 | 0.527 | 2.377 | −2.404 | held |  | 9, 9, 9 |
| Tl 77 | −2.495 | 11.844 | −0.944 | held |  | 9, 9, 9 |
| Tl 78 | 11.161 | 2.188 | −0.816 | held |  | 8, 8, 8 |
| Tl 79 | 2.027 | 9.525 | −0.801 | held |  | 8, 8, 8 |
| Tl 80 | 6.674 | 4.677 | −0.788 | held |  | 9, 9, 9 |
| Tl 81 | 4.090 | 0.980 | 0.665 | held |  | 8, 8, 8 |
| Tl 82 | 9.168 | 8.329 | 0.690 | held |  | 8, 8, 8 |
| Tl 83 | 3.652 | 13.870 | 0.961 | held |  | 9, 9, 9 |
| Tl 84 | −1.491 | 6.794 | 1.191 | held |  | 9, 9, 8 |
| Tl 85 | 7.263 | 12.334 | 1.462 | held |  | 8, 8, 8 |
| Tl 86 | 2.130 | 4.965 | 1.487 | held |  | 8, 8, 8 |
| Tl 87 | 13.663 | 1.258 | 2.938 | 0.153 | −0.002 | 9, 9, 9 |
| Tl 88 | 0.133 | 11.381 | 2.939 | 0.243 | −0.014 | 8, 8, 8 |
| Tl 89 | 9.692 | 3.793 | 3.187 | 0.425 | +0.219 | 8, 8, 9 |
| Tl 90 | 4.790 | 8.564 | 2.815 | 0.402 | −0.281 | 9, 9, 9 |
| Tl 91 | 5.799 | 3.463 | 4.461 | 0.177 | −0.095 | 9, 8, 8 |
| Tl 92 | 10.717 | 11.165 | 4.635 | 0.173 | −0.159 | 9, 8, 8 |
| Tl 93 | 11.658 | 5.865 | 6.219 | 0.174 | −0.036 | 9, 6, 6 |
| Tl 94 | 6.646 | 10.917 | 6.244 | 0.507 | −0.138 | 8, 6, 7 |
| Tl 95 | 1.087 | 3.339 | 6.141 | 1.039 | −0.256 | 8, 5, 6 |
| Tl 96 | 2.615 | 13.699 | 6.401 | 0.178 | −0.009 | 9, 7, 7 |

These are the cut slab's bonds that have an atom within 2 Å of the outermost ones, with the same pairs of atoms after relaxing.

| Bond | Count | Mean and range as cut (Å) | Relaxed (Å) |
| --- | --- | --- | --- |
| Fe–Br | 4 | 2.550 (2.51 to 2.62) | 2.438 (2.34 to 2.49) |
| Sc–Br | 4 | 2.675 (2.67 to 2.68) | 2.619 (2.60 to 2.65) |
| Tl–Br | 68 | 3.444 (3.18 to 4.16) | 3.484 (3.10 to 4.77) |
| Sc–Cl | 1 | 2.457 (2.46) | 2.423 (2.42) |
| Tl–Cl | 8 | 3.314 (3.30 to 3.36) | 3.284 (3.07 to 3.86) |

Over the orderings F2-121 and F2-1, which stand for 91% of the weight at 300 K, the lowest face in DFT averages 0.25 J/m², with a spread of 0.01. The weighted mean is (0.513 × 0.243 + 0.394 × 0.258)/0.907 = 0.250 J/m².

### Result

Of the 3 faces calculated in r²SCAN+rVV10+U, the lowest is (001) at 0.24 ± 0.06 J/m², with Tl and Br outermost. Its cut breaks 16 Tl–Br bonds and 2 Tl–Cl bonds in each surface cell. Making two such faces takes at most 2γ = 0.49 J/m², or 30 meV/Å². Next come (011) at 0.26 ± 0.04 and (1 −1 0) at 0.27 ± 0.03 J/m². Within the error bars (001) ties with (011) and (1 −1 0). PET-OMat gives 0.19, 0.21 and 0.17 for these. The error bars cover further relaxation, the thickness and the mesh. They don't cover any difference between the slab's and the crystal's filling of the orbitals or the functional's own error. In PET-OMat the 11 faces run from 0.17 to 0.22 J/m².

By PET-OMat's energies the equilibrium crystal has the most area on (1 −1 0) (17% of its area), (1 0 −1) (13%) and (011) (13%), with a mean of 0.19 J/m².

### Limits

The faces are clean, in vacuum and at 0 K, and have the crystal's own composition. A rearrangement that one shake missed, a reconstruction in a larger cell, another termination or adsorbed molecules could lower them. The relaxation of (001) ended with forces of up to 0.28 eV/Å. Its next step was expected to gain 0.030 J/m², and later ones could gain more. The relaxation of (011) ended with forces of up to 0.29 eV/Å. Its next step was expected to gain 0.021 J/m², and later ones could gain more. The relaxation of (1 −1 0) ended with forces of up to 0.33 eV/Å. Its next step was expected to gain 0.020 J/m², and later ones could gain more. (1 −1 0) has one DFT point, at PET-OMat's geometry. The two sides of (001) differ, so its energy is their mean. The two sides of (011) differ, so its energy is their mean. The two sides of (1 −1 0) differ, so its energy is their mean. PET-OMat's γ is far from DFT's, so its ranking, its choice of cuts and the shape are unreliable, and no error bar covers that. Spin–orbit coupling is left out, though it is strong in Tl. The middle of the (1 −1 0) slab holds an electric field, so its γ may change with the thickness by more than PET-OMat's test shows. PET-OMat's test of the thickness didn't settle on (011), so that part of its error bar is unsure.

The magnetic study finds opposed spins lower than parallel ones in the ordering of this polymorph that it tried. The orderings also differ in spin order: the spins start parallel in F2-121, and opposed in F2-1. Their differences, and any mean or spread, include that effect.

## Band edges against the vacuum of ScTl₈FeBr₁₂Cl₂, polymorph F2

### Set-up

The slabs are cut from F2-121, the ordering of polymorph F2 that stands for the most weight at 300 K, 51%. All the spins start parallel. No other order or filling of the orbitals was tried in the slabs. U is 2.5 eV on Fe, as calculated for polymorph F1. The crystal's cell and atoms were relaxed without U, and are kept. The slabs are those of the surface energies, with the same indices.

A crystal's levels have no zero of their own, so a slab ties them to the vacuum. A thin slab's own levels are moved by its faces and by confinement, so the crystal's edges are carried into it instead, by the potential at the cores of the atoms in its middle. The ionisation energy runs from the valence top to the vacuum, and the electron affinity from the conduction bottom. Both depend on the face, through its dipole.

### The crystal

In r²SCAN+rVV10+U on a 2×2×2 mesh, VASP printed the potential at each atom's core, and the levels at the k-points of the two edges:

```
 average (electrostatic) potential at core
       1-152.1128       2-152.3625       3-152.2354       4-152.1207       5-107.4815
       6-107.4820       7 -97.9707       8 -98.0377       9 -68.7604      10 -68.6019
      11 -68.7541      12 -68.6017      13 -68.7159      14 -68.9469      15 -68.8468
      16 -68.9498      17 -68.6008      18 -68.7261      19 -68.0831      20 -68.1224
      21 -68.5927      22 -68.6205      23 -68.7245      24 -68.9610      25 -68.8884
      26 -68.9670      27 -68.9181      28 -68.7510      29 -68.6282      30 -68.7276
      31 -68.0472      32 -68.0696      33 -57.2540      34 -57.1768      35 -57.0665
      36 -57.0601      37 -57.1987      38 -57.1437      39 -57.1588      40 -57.1993
      41 -57.2457      42 -57.1555      43 -57.1004      44 -57.0697      45 -57.2064
      46 -57.0980      47 -57.1497      48 -57.1512

 spin component 2
 k-point     4 :       0.5000    0.5000    0.0000
  band No.  band energies     occupation 
    238       0.1086      1.00000
    239       0.3310      1.00000
    240       0.3759      1.00000
    241       1.7781      0.00000
    242       1.8137      0.00000
    243       1.8467      0.00000

 spin component 2
 k-point     1 :       0.0000    0.0000    0.0000
  band No.  band energies     occupation 
    238       0.0723      1.00000
    239       0.1111      1.00000
    240       0.2435      1.00000
    241       1.7737      0.00000
    242       1.7981      0.00000
    243       1.8112      0.00000
```

The highest filled level is 0.376 eV and the lowest empty one 1.774, on the crystal's own zero. The gap on this mesh is 1.398 eV.

### The (001) face

The slab has 48 atoms in 1 repeat of the crystal, and as cut is 13.5 Å thick. No thicker one was run in DFT.

This is VASP's electrostatic energy of an electron, averaged over planes, on the slab's own zero. Each pair is a height above the slab's middle in Å and the energy in eV.

```
−13.71 2.824; −13.21 2.824; −12.71 2.824; −12.21 2.825; −11.71 2.825; −11.21 2.826; −10.71 2.827; −10.21 2.828; −9.71 2.828; −9.21 2.825; −8.71 2.810; −8.21 2.737; −7.71 2.397; −7.21 1.248; −6.71 −0.225; −6.21 −0.872; −5.71 −2.025; −5.21 −2.890; −4.71 −1.381; −4.21 −2.645; −3.71 −8.308; −3.21 −8.634; −2.71 −2.661; −2.21 −1.100; −1.71 −2.344; −1.21 −2.048; −0.71 −1.618; −0.21 −3.405; 0.29 −3.174; 0.79 −1.226; 1.29 −1.737; 1.79 −2.633; 2.29 −1.045; 2.79 −3.547; 3.29 −8.670; 3.79 −7.617; 4.29 −2.160; 4.79 −1.732; 5.29 −2.466; 5.79 −1.323; 6.29 −0.402; 6.79 −0.147; 7.29 1.161; 7.79 2.388; 8.29 2.793; 8.79 2.881; 9.29 2.900; 9.79 2.903; 10.29 2.903; 10.79 2.903; 11.29 2.902; 11.79 2.901; 12.29 2.900; 12.79 2.900; 13.29 2.900; 13.79 2.899
```

The vacuum level, read 1.5 Å from the cell's edge, is 2.824 eV below the slab and 2.900 above it. It changes by 0.001 eV over the next 0.7 Å inward.

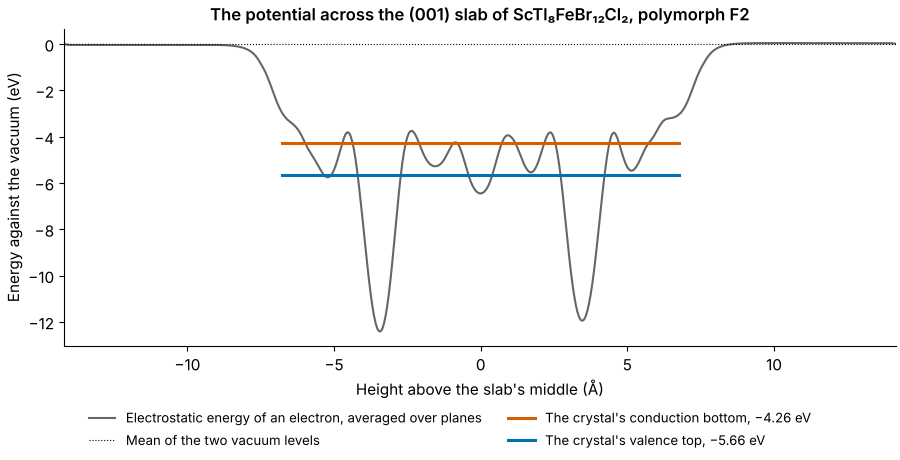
The potential across the (001) slab in r²SCAN+rVV10+U, with the crystal's band edges placed on it.

VASP printed the potential at each atom's core, and the levels at the k-points of the slab's highest filled one and its lowest empty one:

```
 average (electrostatic) potential at core
       1-155.1991       2-155.4405       3-155.2884       4-155.3841       5-110.7488
       6-110.7326       7-101.3678       8-101.2976       9 -71.4254      10 -71.6078
      11 -71.9737      12 -72.0600      13 -71.8392      14 -72.3470      15 -72.3497
      16 -71.7282      17 -72.0648      18 -72.0036      19 -71.7074      20 -71.2106
      21 -71.1527      22 -71.7570      23 -71.9064      24 -71.8972      25 -71.9530
      26 -72.1706      27 -72.0519      28 -72.0856      29 -71.4990      30 -71.8120
      31 -71.7434      32 -71.1885      33 -60.8385      34 -60.8628      35 -60.3539
      36 -60.7818      37 -60.3650      38 -60.5053      39 -60.3969      40 -60.2269
      41 -60.3067      42 -60.4356      43 -60.5200      44 -60.2295      45 -60.6292
      46 -60.4321      47 -60.8260      48 -60.6473

 spin component 1
 k-point     4 :       0.3333    0.5000    0.0000
  band No.  band energies     occupation 
    248      -3.1846      1.00000
    249      -3.0463      1.00000
    250      -2.9730      1.00000
    251       0.1728      0.00000
    252       0.2017      0.00000
    253       0.2711      0.00000

 spin component 2
 k-point     1 :       0.0000    0.0000    0.0000
  band No.  band energies     occupation 
    238      -3.2640      1.00000
    239      -3.1349      1.00000
    240      -3.0398      1.00000
    241      -1.5407      0.00000
    242      -1.5134      0.00000
    243      -1.4512      0.00000
```

The potential at each atom's core, in eV, is compared with that at the same site of the crystal. The atoms marked as inner give the shift between the two zeros, and the others show how far the face's influence reaches.

| Atom | Height (Å) | In the slab | In the crystal | Shift | Inner |
| --- | --- | --- | --- | --- | --- |
| Tl 33 | −6.59 | −60.839 | −57.060 | −3.778 |  |
| Tl 34 | −6.58 | −60.863 | −57.156 | −3.707 |  |
| Br 9 | −6.41 | −71.425 | −68.047 | −3.378 |  |
| Br 10 | −5.50 | −71.608 | −68.628 | −2.980 |  |
| Br 11 | −5.32 | −71.974 | −68.726 | −3.248 |  |
| Br 12 | −5.21 | −72.060 | −68.754 | −3.306 |  |
| Cl 1 | −5.13 | −155.199 | −152.113 | −3.086 |  |
| Tl 35 | −3.87 | −60.354 | −57.150 | −3.204 |  |
| Br 13 | −3.63 | −71.839 | −68.847 | −2.992 |  |
| Sc 5 | −3.52 | −110.749 | −107.481 | −3.267 |  |
| Tl 38 | −3.48 | −60.505 | −57.206 | −3.299 |  |
| Tl 36 | −3.43 | −60.782 | −57.199 | −3.582 |  |
| Br 14 | −3.42 | −72.347 | −68.947 | −3.400 |  |
| Fe 7 | −3.40 | −101.368 | −97.971 | −3.397 |  |
| Br 15 | −3.40 | −72.350 | −68.950 | −3.400 |  |
| Cl 2 | −3.36 | −155.440 | −152.363 | −3.078 |  |
| Tl 37 | −3.06 | −60.365 | −57.144 | −3.221 |  |
| Br 16 | −1.72 | −71.728 | −68.602 | −3.126 | yes |
| Br 17 | −1.70 | −72.065 | −68.760 | −3.304 | yes |
| Br 18 | −1.47 | −72.004 | −68.716 | −3.288 | yes |
| Br 19 | −1.40 | −71.707 | −68.621 | −3.087 | yes |
| Br 20 | −0.05 | −71.211 | −68.083 | −3.127 | yes |
| Tl 39 | −0.05 | −60.397 | −57.254 | −3.143 | yes |
| Tl 40 | 0.01 | −60.227 | −57.070 | −3.157 | yes |
| Tl 41 | 0.02 | −60.307 | −57.066 | −3.240 | yes |
| Tl 42 | 0.02 | −60.436 | −57.177 | −3.259 | yes |
| Br 21 | 0.03 | −71.153 | −68.070 | −3.083 | yes |
| Br 22 | 1.36 | −71.757 | −68.601 | −3.156 | yes |
| Br 23 | 1.50 | −71.906 | −68.728 | −3.179 | yes |
| Br 24 | 1.77 | −71.897 | −68.751 | −3.146 | yes |
| Cl 3 | 1.80 | −155.288 | −152.121 | −3.168 | yes |
| Tl 44 | 3.02 | −60.230 | −57.151 | −3.078 |  |
| Br 25 | 3.33 | −71.953 | −68.888 | −3.065 |  |
| Sc 6 | 3.41 | −110.733 | −107.482 | −3.251 |  |
| Br 26 | 3.43 | −72.171 | −68.961 | −3.210 |  |
| Tl 46 | 3.44 | −60.432 | −57.199 | −3.233 |  |
| Tl 43 | 3.46 | −60.520 | −57.159 | −3.361 |  |
| Fe 8 | 3.48 | −101.298 | −98.038 | −3.260 |  |
| Br 28 | 3.58 | −72.086 | −68.967 | −3.119 |  |
| Br 27 | 3.64 | −72.052 | −68.918 | −3.134 |  |
| Tl 45 | 3.88 | −60.629 | −57.098 | −3.531 |  |
| Cl 4 | 5.05 | −155.384 | −152.235 | −3.149 |  |
| Br 29 | 5.28 | −71.499 | −68.593 | −2.906 |  |
| Br 31 | 5.37 | −71.743 | −68.602 | −3.142 |  |
| Br 30 | 5.46 | −71.812 | −68.725 | −3.087 |  |
| Br 32 | 6.55 | −71.189 | −68.122 | −3.066 |  |
| Tl 48 | 6.64 | −60.647 | −57.100 | −3.547 |  |
| Tl 47 | 6.79 | −60.826 | −57.246 | −3.580 |  |

The 14 inner atoms' mean shift is −3.176 eV, with a scatter of 0.066 about a slope that, if it went on, would drop 0.09 eV from the middle to a side.

So the crystal's valence top lies at 0.376 + (−3.176) = −2.800 eV on the slab's zero. The ionisation energy is 2.862 − (−2.800) = 5.662 eV, as the mean of 5.62 below and 5.70 above. The electron affinity is that less the gap, 5.662 − 1.398 = 4.264 eV.

At each point of the relaxation the driver returned the mean vacuum level and the held cores' mean potential, in eV.

| Point | Vacuum | Cores | Difference |
| --- | --- | --- | --- |
| 1 | 2.862 | −74.434 | 77.296 |
| 2 | 2.861 | −74.421 | 77.282 |
| 3 | 2.930 | −74.536 | 77.466 |

For both energies the error in eV is 0.066 for the inner cores' scatter, 0.086 for the field inside, 0.014 for the last step of the relaxation and 0.000 for the mesh, which combine as √(0.066² + 0.086² + 0.014² + 0.000²) = 0.109, with the mesh's taken from (011). The slab's highest filled level lies 0.17 eV below the crystal's valence top. Within the atoms' spheres it is 72% Br p and 25% Tl s, with 4% on the 29% of the atoms that lie within 2.5 Å of the outermost. The slab's lowest empty level lies 0.14 eV below the crystal's conduction bottom. Within the atoms' spheres it is 92% Fe d and 6% Br p, with 2% on the 29% of the atoms that lie within 2.5 Å of the outermost.

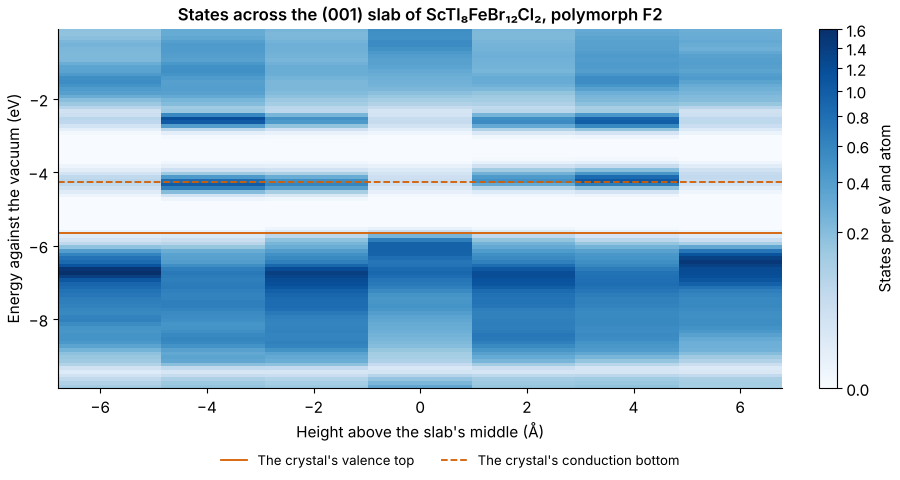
The density of states in slices across the (001) slab in r²SCAN+rVV10+U, counting only what lies within the atoms' spheres, with each atom shared between its two nearest slices. It comes from a 3×2×1 mesh with each level broadened by a Gaussian of 0.1 eV, so edges are blurred and a wide band can show false dips. The colour scale is stretched at its low end, so that faint states show.

These are the states per eV and atom near the edges, by slices of height in Å. Energies are in eV from the crystal's valence top.

| Energy | −6.8 to −4.9 | −4.9 to −2.9 | −2.9 to −1.0 | −1.0 to 1.0 | 1.0 to 2.9 | 2.9 to 4.9 | 4.9 to 6.8 |
| --- | --- | --- | --- | --- | --- | --- | --- |
| −2.37 | 0.635 | 0.508 | 0.619 | 0.329 | 0.654 | 0.568 | 0.521 |
| −2.17 | 0.567 | 0.546 | 0.707 | 0.404 | 0.632 | 0.553 | 0.519 |
| −1.97 | 0.630 | 0.652 | 0.832 | 0.475 | 0.737 | 0.619 | 0.569 |
| −1.77 | 0.676 | 0.620 | 0.847 | 0.452 | 0.754 | 0.636 | 0.572 |
| −1.57 | 0.772 | 0.643 | 0.963 | 0.547 | 0.848 | 0.714 | 0.653 |
| −1.37 | 0.905 | 0.683 | 1.169 | 0.709 | 1.097 | 0.820 | 0.946 |
| −1.17 | 1.370 | 0.681 | 1.310 | 0.817 | 1.197 | 0.792 | 1.170 |
| −0.97 | 1.513 | 0.654 | 1.207 | 0.850 | 1.049 | 0.684 | 1.226 |
| −0.77 | 0.859 | 0.407 | 0.656 | 0.738 | 0.643 | 0.515 | 1.480 |
| −0.57 | 0.610 | 0.364 | 0.500 | 0.925 | 0.507 | 0.447 | 1.109 |
| −0.37 | 0.177 | 0.156 | 0.291 | 0.937 | 0.316 | 0.257 | 0.329 |
| −0.17 | 0.027 | 0.040 | 0.176 | 0.665 | 0.168 | 0.074 | 0.038 |
| 0.03 | 0.002 | 0.002 | 0.012 | 0.041 | 0.010 | 0.003 | 0.001 |
| 0.23 | 0.000 | 0.000 | 0.000 | 0.000 | 0.000 | 0.000 | 0.000 |
| 0.43 | 0.000 | 0.000 | 0.000 | 0.000 | 0.000 | 0.000 | 0.000 |
| 0.63 | 0.000 | 0.000 | 0.000 | 0.000 | 0.000 | 0.000 | 0.000 |
| 0.83 | 0.000 | 0.000 | 0.000 | 0.000 | 0.000 | 0.000 | 0.000 |
| 1.03 | 0.001 | 0.025 | 0.014 | 0.000 | 0.000 | 0.001 | 0.000 |
| 1.23 | 0.030 | 0.658 | 0.380 | 0.013 | 0.086 | 0.186 | 0.006 |
| 1.43 | 0.075 | 0.821 | 0.516 | 0.039 | 0.502 | 1.050 | 0.050 |
| 1.63 | 0.025 | 0.141 | 0.105 | 0.023 | 0.263 | 0.453 | 0.052 |
| 1.83 | 0.001 | 0.005 | 0.005 | 0.003 | 0.030 | 0.045 | 0.008 |
| 2.03 | 0.000 | 0.000 | 0.000 | 0.000 | 0.000 | 0.000 | 0.000 |
| 2.23 | 0.000 | 0.000 | 0.000 | 0.000 | 0.000 | 0.000 | 0.000 |
| 2.43 | 0.000 | 0.000 | 0.000 | 0.000 | 0.000 | 0.000 | 0.000 |
| 2.63 | 0.000 | 0.000 | 0.000 | 0.000 | 0.001 | 0.001 | 0.000 |
| 2.83 | 0.005 | 0.072 | 0.030 | 0.007 | 0.093 | 0.168 | 0.012 |
| 3.03 | 0.063 | 1.039 | 0.430 | 0.050 | 0.541 | 0.971 | 0.064 |
| 3.23 | 0.036 | 0.575 | 0.239 | 0.024 | 0.252 | 0.445 | 0.033 |
| 3.43 | 0.079 | 0.129 | 0.072 | 0.049 | 0.060 | 0.112 | 0.079 |
| 3.63 | 0.192 | 0.245 | 0.144 | 0.118 | 0.123 | 0.220 | 0.202 |
| 3.83 | 0.377 | 0.372 | 0.212 | 0.186 | 0.168 | 0.279 | 0.238 |

### The (011) face

The slab has 48 atoms in 1 repeat of the crystal, and as cut is 10.4 Å thick. No thicker one was run in DFT.

This is VASP's electrostatic energy of an electron, averaged over planes, on the slab's own zero. Each pair is a height above the slab's middle in Å and the energy in eV.

```
−12.16 2.403; −11.66 2.403; −11.16 2.403; −10.66 2.404; −10.16 2.404; −9.66 2.405; −9.16 2.405; −8.66 2.405; −8.16 2.405; −7.66 2.400; −7.16 2.379; −6.66 2.276; −6.16 1.799; −5.66 −0.421; −5.16 −3.956; −4.66 −4.550; −4.16 −2.511; −3.66 −2.766; −3.16 −4.407; −2.66 −4.935; −2.16 −4.394; −1.66 −3.098; −1.16 −1.641; −0.66 −2.814; −0.16 −5.686; 0.34 −6.196; 0.84 −2.581; 1.34 −1.100; 1.84 −3.454; 2.34 −4.943; 2.84 −5.475; 3.34 −4.202; 3.84 −2.392; 4.34 −0.836; 4.84 −0.548; 5.34 0.316; 5.84 1.905; 6.34 2.783; 6.84 2.952; 7.34 2.986; 7.84 2.992; 8.34 2.993; 8.84 2.993; 9.34 2.993; 9.84 2.992; 10.34 2.992; 10.84 2.991; 11.34 2.991; 11.84 2.991; 12.34 2.990
```

The vacuum level, read 1.5 Å from the cell's edge, is 2.403 eV below the slab and 2.991 above it. It changes by 0.001 eV over the next 0.7 Å inward.

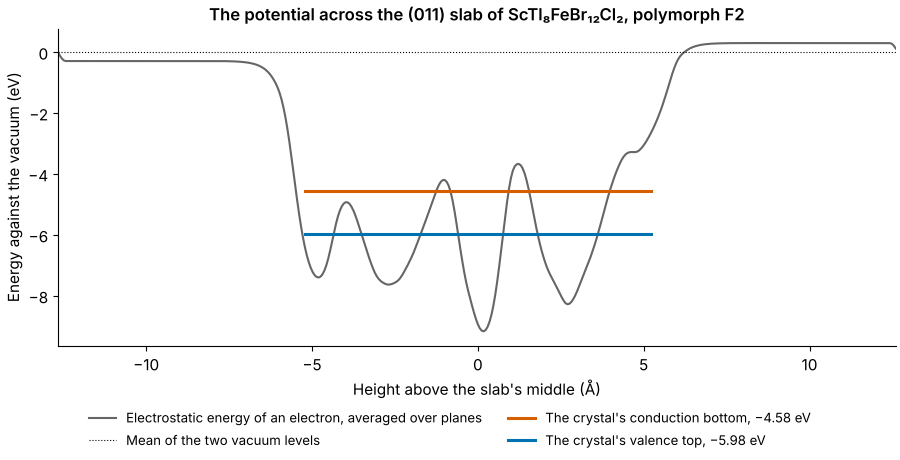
The potential across the (011) slab in r²SCAN+rVV10+U, with the crystal's band edges placed on it. The step at the cell's edge is the dipole correction.

VASP printed the potential at each atom's core, and the levels at the k-points of the slab's highest filled one and its lowest empty one:

```
 average (electrostatic) potential at core
       1-155.9463       2-155.6527       3-155.6391       4-155.9292       5-111.0850
       6-111.0890       7-101.9295       8-101.9557       9 -71.9399      10 -71.9474
      11 -72.5284      12 -72.4680      13 -72.6527      14 -72.6515      15 -72.6075
      16 -72.5962      17 -72.5652      18 -72.5593      19 -72.6299      20 -72.6338
      21 -72.4740      22 -71.8962      23 -71.8717      24 -72.4812      25 -72.0844
      26 -72.0519      27 -72.1988      28 -72.2138      29 -72.1546      30 -72.0766
      31 -71.7749      32 -71.7857      33 -61.3774      34 -61.3808      35 -61.3261
      36 -61.3503      37 -61.0940      38 -61.1018      39 -60.8401      40 -60.8533
      41 -60.7766      42 -60.7794      43 -60.7646      44 -60.8472      45 -61.0166
      46 -61.0759      47 -61.2029      48 -61.2170

 spin component 2
 k-point     4 :       0.3333    0.5000    0.0000
  band No.  band energies     occupation 
    238      -3.7996      1.00000
    239      -3.6641      1.00000
    240      -3.6036      1.00000
    241      -2.1221      0.00000
    242      -2.0825      0.00000
    243      -2.0717      0.00000

 spin component 2
 k-point     1 :       0.0000    0.0000    0.0000
  band No.  band energies     occupation 
    238      -3.8010      1.00000
    239      -3.7575      1.00000
    240      -3.6809      1.00000
    241      -2.1401      0.00000
    242      -2.0954      0.00000
    243      -2.0700      0.00000
```

The potential at each atom's core, in eV, is compared with that at the same site of the crystal. The atoms marked as inner give the shift between the two zeros, and the others show how far the face's influence reaches.

| Atom | Height (Å) | In the slab | In the crystal | Shift | Inner |
| --- | --- | --- | --- | --- | --- |
| Br 10 | −5.08 | −71.947 | −68.047 | −3.900 |  |
| Br 9 | −5.03 | −71.940 | −68.083 | −3.857 |  |
| Br 11 | −4.88 | −72.528 | −68.754 | −3.774 |  |
| Tl 34 | −4.86 | −61.381 | −57.060 | −4.321 |  |
| Tl 33 | −4.83 | −61.377 | −57.070 | −4.308 |  |
| Br 12 | −4.83 | −72.468 | −68.751 | −3.717 |  |
| Tl 35 | −4.53 | −61.326 | −57.159 | −4.167 |  |
| Tl 36 | −4.53 | −61.350 | −57.150 | −4.201 |  |
| Br 13 | −3.45 | −72.653 | −68.950 | −3.703 |  |
| Br 14 | −3.43 | −72.651 | −68.967 | −3.684 |  |
| Br 15 | −3.04 | −72.608 | −68.716 | −3.892 |  |
| Br 16 | −3.00 | −72.596 | −68.725 | −3.872 |  |
| Fe 7 | −2.63 | −101.930 | −97.971 | −3.959 |  |
| Tl 37 | −2.63 | −61.094 | −57.156 | −3.938 |  |
| Tl 38 | −2.61 | −61.102 | −57.177 | −3.925 |  |
| Fe 8 | −2.56 | −101.956 | −98.038 | −3.918 |  |
| Br 17 | −2.01 | −72.565 | −68.726 | −3.839 |  |
| Br 18 | −1.99 | −72.559 | −68.728 | −3.832 |  |
| Br 19 | −1.64 | −72.630 | −68.961 | −3.669 | yes |
| Br 20 | −1.64 | −72.634 | −68.947 | −3.687 | yes |
| Tl 39 | −0.64 | −60.840 | −57.199 | −3.641 | yes |
| Tl 40 | −0.63 | −60.853 | −57.206 | −3.647 | yes |
| Cl 1 | −0.30 | −155.946 | −152.235 | −3.711 | yes |
| Br 21 | −0.18 | −72.474 | −68.760 | −3.714 | yes |
| Tl 41 | 0.06 | −60.777 | −57.066 | −3.710 | yes |
| Tl 42 | 0.07 | −60.779 | −57.100 | −3.679 | yes |
| Br 22 | 0.10 | −71.896 | −68.122 | −3.774 | yes |
| Br 23 | 0.12 | −71.872 | −68.070 | −3.802 | yes |
| Cl 2 | 0.41 | −155.653 | −152.121 | −3.532 | yes |
| Cl 3 | 0.41 | −155.639 | −152.113 | −3.526 | yes |
| Tl 43 | 0.84 | −60.765 | −57.151 | −3.613 | yes |
| Tl 44 | 0.88 | −60.847 | −57.199 | −3.648 | yes |
| Br 24 | 1.88 | −72.481 | −68.918 | −3.563 | yes |
| Cl 4 | 1.91 | −155.929 | −152.363 | −3.567 | yes |
| Br 25 | 2.30 | −72.084 | −68.621 | −3.464 |  |
| Br 26 | 2.32 | −72.052 | −68.602 | −3.450 |  |
| Tl 45 | 2.61 | −61.017 | −57.246 | −3.771 |  |
| Tl 46 | 2.70 | −61.076 | −57.254 | −3.822 |  |
| Sc 5 | 2.75 | −111.085 | −107.481 | −3.603 |  |
| Sc 6 | 2.78 | −111.089 | −107.482 | −3.607 |  |
| Br 27 | 3.18 | −72.199 | −68.628 | −3.571 |  |
| Br 28 | 3.19 | −72.214 | −68.601 | −3.613 |  |
| Br 29 | 3.71 | −72.155 | −68.888 | −3.266 |  |
| Br 30 | 3.74 | −72.077 | −68.847 | −3.230 |  |
| Tl 47 | 4.35 | −61.203 | −57.144 | −4.059 |  |
| Tl 48 | 4.46 | −61.217 | −57.098 | −4.119 |  |
| Br 31 | 5.14 | −71.775 | −68.602 | −3.173 |  |
| Br 32 | 5.16 | −71.786 | −68.593 | −3.193 |  |

The 16 inner atoms' mean shift is −3.655 eV, with a scatter of 0.070 about a slope that, if it went on, would drop 0.19 eV from the middle to a side.

So the crystal's valence top lies at 0.376 + (−3.655) = −3.279 eV on the slab's zero. The ionisation energy is 2.697 − (−3.279) = 5.976 eV, as the mean of 5.68 below and 6.27 above. The electron affinity is that less the gap, 5.976 − 1.398 = 4.578 eV.

To test the mesh, the slab's starting geometry is run on 3×2×1 and on 4×3×1. The cores' potentials and the planar averages, on each in turn:

```
 average (electrostatic) potential at core
       1-155.9463       2-155.6527       3-155.6391       4-155.9292       5-111.0850
       6-111.0890       7-101.9295       8-101.9557       9 -71.9399      10 -71.9474
      11 -72.5284      12 -72.4680      13 -72.6527      14 -72.6515      15 -72.6075
      16 -72.5962      17 -72.5652      18 -72.5593      19 -72.6299      20 -72.6338
      21 -72.4740      22 -71.8962      23 -71.8717      24 -72.4812      25 -72.0844
      26 -72.0519      27 -72.1988      28 -72.2138      29 -72.1546      30 -72.0766
      31 -71.7749      32 -71.7857      33 -61.3774      34 -61.3808      35 -61.3261
      36 -61.3503      37 -61.0940      38 -61.1018      39 -60.8401      40 -60.8533
      41 -60.7766      42 -60.7794      43 -60.7646      44 -60.8472      45 -61.0166
      46 -61.0759      47 -61.2029      48 -61.2170

−11.16 2.403; −9.66 2.405; −8.16 2.405; −6.66 2.276; −5.16 −3.956; −3.66 −2.766; −2.16 −4.394; −0.66 −2.814; 0.84 −2.581; 2.34 −4.943; 3.84 −2.392; 5.34 0.316; 6.84 2.952; 8.34 2.993; 9.84 2.992; 11.34 2.991

 average (electrostatic) potential at core
       1-155.9456       2-155.6523       3-155.6387       4-155.9292       5-111.0849
       6-111.0889       7-101.9294       8-101.9555       9 -71.9401      10 -71.9476
      11 -72.5284      12 -72.4680      13 -72.6528      14 -72.6515      15 -72.6076
      16 -72.5962      17 -72.5651      18 -72.5593      19 -72.6300      20 -72.6338
      21 -72.4738      22 -71.8961      23 -71.8716      24 -72.4813      25 -72.0844
      26 -72.0519      27 -72.1989      28 -72.2140      29 -72.1547      30 -72.0768
      31 -71.7751      32 -71.7860      33 -61.3774      34 -61.3807      35 -61.3260
      36 -61.3503      37 -61.0939      38 -61.1018      39 -60.8401      40 -60.8532
      41 -60.7766      42 -60.7794      43 -60.7646      44 -60.8472      45 -61.0167
      46 -61.0759      47 -61.2029      48 -61.2170

−11.16 2.403; −9.66 2.405; −8.16 2.405; −6.66 2.276; −5.16 −3.956; −3.66 −2.766; −2.16 −4.394; −0.66 −2.814; 0.84 −2.581; 2.34 −4.943; 3.84 −2.392; 5.34 0.316; 6.84 2.952; 8.34 2.993; 9.84 2.992; 11.34 2.991
```

The vacuum level less the inner cores' mean is 2.697 − (−88.876) = 91.573 eV on the first, and 2.697 − (−88.876) = 91.573 on the second.

At each point of the relaxation the driver returned the mean vacuum level and the held cores' mean potential, in eV.

| Point | Vacuum | Cores | Difference |
| --- | --- | --- | --- |
| 1 | 2.697 | −88.876 | 91.573 |
| 2 | 2.685 | −88.879 | 91.564 |
| 3 | 2.721 | −88.980 | 91.701 |
| 4 | 2.667 | −88.855 | 91.522 |
| 5 | 2.726 | −88.984 | 91.710 |
| 6 | 2.664 | −88.886 | 91.550 |
| 7 | 2.723 | −88.961 | 91.684 |
| 8 | 2.680 | −88.898 | 91.578 |

For both energies the error in eV is 0.070 for the inner cores' scatter, 0.185 for the field inside, 0.009 for the last step of the relaxation and 0.000 for the mesh, which combine as √(0.070² + 0.185² + 0.009² + 0.000²) = 0.198. The slab's highest filled level lies 0.32 eV below the crystal's valence top. Within the atoms' spheres it is 67% Br p, 27% Tl s and 3% Cl p, with 26% on the 54% of the atoms that lie within 2.5 Å of the outermost. The slab's lowest empty level lies 0.26 eV below the crystal's conduction bottom. Within the atoms' spheres it is 82% Fe d and 15% Br p, with 46% on the 54% of the atoms that lie within 2.5 Å of the outermost.

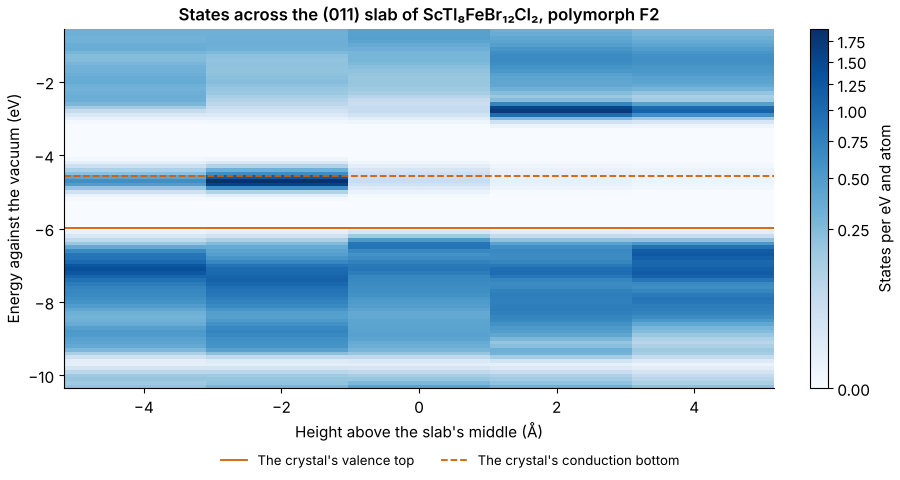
The density of states in slices across the (011) slab in r²SCAN+rVV10+U, counting only what lies within the atoms' spheres, with each atom shared between its two nearest slices. It comes from a 3×2×1 mesh with each level broadened by a Gaussian of 0.1 eV, so edges are blurred and a wide band can show false dips. The colour scale is stretched at its low end, so that faint states show.

These are the states per eV and atom near the edges, by slices of height in Å. Energies are in eV from the crystal's valence top.

| Energy | −5.2 to −3.1 | −3.1 to −1.0 | −1.0 to 1.0 | 1.0 to 3.1 | 3.1 to 5.2 |
| --- | --- | --- | --- | --- | --- |
| −2.32 | 0.321 | 0.464 | 0.377 | 0.765 | 0.742 |
| −2.12 | 0.489 | 0.659 | 0.479 | 0.780 | 0.801 |
| −1.92 | 0.610 | 0.787 | 0.529 | 0.771 | 0.891 |
| −1.72 | 0.689 | 0.895 | 0.614 | 0.750 | 0.714 |
| −1.52 | 0.804 | 1.048 | 0.643 | 0.641 | 0.647 |
| −1.32 | 1.068 | 1.089 | 0.705 | 0.852 | 1.110 |
| −1.12 | 1.410 | 1.004 | 0.847 | 0.958 | 1.145 |
| −0.92 | 1.029 | 0.693 | 0.756 | 0.712 | 1.050 |
| −0.72 | 0.854 | 0.467 | 0.576 | 0.643 | 1.248 |
| −0.52 | 0.375 | 0.360 | 0.882 | 0.607 | 0.916 |
| −0.32 | 0.071 | 0.125 | 0.511 | 0.209 | 0.212 |
| −0.12 | 0.003 | 0.005 | 0.024 | 0.008 | 0.007 |
| 0.08 | 0.000 | 0.000 | 0.000 | 0.000 | 0.000 |
| 0.28 | 0.000 | 0.000 | 0.000 | 0.000 | 0.000 |
| 0.48 | 0.000 | 0.000 | 0.000 | 0.000 | 0.000 |
| 0.68 | 0.000 | 0.000 | 0.000 | 0.000 | 0.000 |
| 0.88 | 0.002 | 0.008 | 0.000 | 0.000 | 0.000 |
| 1.08 | 0.188 | 0.613 | 0.012 | 0.001 | 0.000 |
| 1.28 | 0.604 | 1.906 | 0.049 | 0.004 | 0.002 |
| 1.48 | 0.225 | 0.619 | 0.038 | 0.004 | 0.003 |
| 1.68 | 0.039 | 0.106 | 0.007 | 0.001 | 0.000 |
| 1.88 | 0.000 | 0.001 | 0.000 | 0.000 | 0.000 |
| 2.08 | 0.000 | 0.000 | 0.000 | 0.000 | 0.000 |
| 2.28 | 0.000 | 0.000 | 0.000 | 0.000 | 0.000 |
| 2.48 | 0.000 | 0.000 | 0.000 | 0.000 | 0.000 |
| 2.68 | 0.000 | 0.000 | 0.000 | 0.000 | 0.000 |
| 2.88 | 0.000 | 0.000 | 0.001 | 0.032 | 0.020 |
| 3.08 | 0.017 | 0.014 | 0.031 | 0.981 | 0.616 |
| 3.28 | 0.151 | 0.056 | 0.061 | 1.563 | 0.986 |
| 3.48 | 0.332 | 0.104 | 0.057 | 0.236 | 0.152 |
| 3.68 | 0.330 | 0.170 | 0.139 | 0.235 | 0.194 |
| 3.88 | 0.320 | 0.209 | 0.180 | 0.391 | 0.377 |

### The (1 −1 0) face

The slab has 96 atoms in 2 repeats of the crystal, and as cut is 13.8 Å thick. No thicker one was run in DFT.

This is VASP's electrostatic energy of an electron, averaged over planes, on the slab's own zero. Each pair is a height above the slab's middle in Å and the energy in eV.

```
−13.84 2.469; −13.34 2.469; −12.84 2.469; −12.34 2.469; −11.84 2.470; −11.34 2.470; −10.84 2.470; −10.34 2.470; −9.84 2.469; −9.34 2.463; −8.84 2.434; −8.34 2.305; −7.84 1.734; −7.34 −0.118; −6.84 −2.341; −6.34 −3.096; −5.84 −2.884; −5.34 −2.470; −4.84 −3.216; −4.34 −3.841; −3.84 −4.049; −3.34 −4.297; −2.84 −5.866; −2.34 −4.881; −1.84 −4.755; −1.34 −4.456; −0.84 −3.079; −0.34 −2.676; 0.16 −2.325; 0.66 −2.213; 1.16 −1.946; 1.66 −1.916; 2.16 −1.829; 2.66 −1.985; 3.16 −2.573; 3.66 −2.371; 4.16 −1.561; 4.66 −2.766; 5.16 −3.417; 5.66 −4.337; 6.16 −4.101; 6.66 −1.828; 7.16 0.939; 7.66 2.213; 8.16 2.672; 8.66 3.525; 9.16 4.079; 9.66 4.180; 10.16 4.199; 10.66 4.203; 11.16 4.203; 11.66 4.203; 12.16 4.203; 12.66 4.203; 13.16 4.203; 13.66 4.203
```

The vacuum level, read 1.5 Å from the cell's edge, is 2.469 eV below the slab and 4.203 above it. It changes by 0.000 eV over the next 0.7 Å inward.

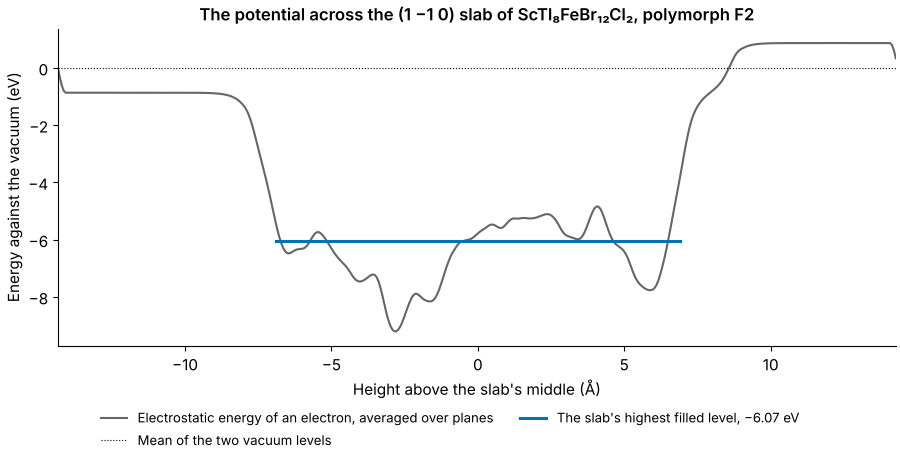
The potential across the (1 −1 0) slab in r²SCAN+rVV10+U, with the slab's own highest filled level. The step at the cell's edge is the dipole correction.

VASP printed the potential at each atom's core, and the levels at the k-points of the slab's highest filled one and its lowest empty one:

```
 average (electrostatic) potential at core
       1-156.0320       2-156.0720       3-155.6967       4-155.7227       5-155.0135
       6-155.0732       7-154.5790       8-154.5573       9-111.1419      10-111.2106
      11-110.1310      12-110.1238      13-101.8935      14-101.8449      15-100.2921
      16-100.3009      17 -71.6672      18 -71.5663      19 -71.6131      20 -71.5533
      21 -72.6786      22 -72.6648      23 -72.2931      24 -72.3133      25 -72.1952
      26 -72.2629      27 -72.6768      28 -72.6038      29 -72.5794      30 -72.5852
      31 -72.5601      32 -72.5646      33 -72.5234      34 -72.5551      35 -72.4841
      36 -72.5516      37 -72.2180      38 -72.2070      39 -72.5847      40 -72.5717
      41 -71.5949      42 -71.5238      43 -71.4605      44 -71.4707      45 -71.1539
      46 -71.1231      47 -71.4004      48 -71.3887      49 -71.3889      50 -71.3747
      51 -71.6211      52 -70.7218      53 -70.7017      54 -71.6535      55 -71.5902
      56 -71.6182      57 -71.4317      58 -71.3891      59 -71.1404      60 -71.1922
      61 -71.0215      62 -71.0375      63 -71.4409      64 -71.4698      65 -61.1172
      66 -61.0374      67 -61.2312      68 -61.2709      69 -61.1624      70 -61.1330
      71 -61.2405      72 -61.1661      73 -61.1827      74 -61.1301      75 -60.8623
      76 -60.8530      77 -60.6930      78 -60.6871      79 -60.5727      80 -60.5761
      81 -60.5394      82 -60.5460      83 -60.4945      84 -60.4841      85 -60.5462
      86 -60.6178      87 -60.2691      88 -60.2994      89 -59.9407      90 -59.9117
      91 -60.2911      92 -60.2711      93 -59.9441      94 -59.9520      95 -59.9449
      96 -59.9571

 spin component 1
 k-point     1 :       0.0000    0.0000    0.0000
  band No.  band energies     occupation 
    498      -2.8868      1.00000
    499      -2.7500      1.00000
    500      -2.7299      1.00000
    501      -0.3220      0.00000
    502      -0.2768      0.00000
    503      -0.2157      0.00000

 spin component 2
 k-point     1 :       0.0000    0.0000    0.0000
  band No.  band energies     occupation 
    478      -2.8929      1.00000
    479      -2.7801      1.00000
    480      -2.7463      1.00000
    481      -2.0605      0.00000
    482      -2.0303      0.00000
    483      -2.0063      0.00000
```

The potential at each atom's core, in eV, is compared with that at the same site of the crystal. The atoms marked as inner give the shift between the two zeros, and the others show how far the face's influence reaches.

| Atom | Height (Å) | In the slab | In the crystal | Shift | Inner |
| --- | --- | --- | --- | --- | --- |
| Br 18 | −7.02 | −71.566 | −68.070 | −3.497 |  |
| Br 17 | −6.96 | −71.667 | −68.122 | −3.545 |  |
| Tl 65 | −6.71 | −61.117 | −57.098 | −4.019 |  |
| Tl 66 | −6.67 | −61.037 | −57.144 | −3.894 |  |
| Br 20 | −6.35 | −71.553 | −68.047 | −3.506 |  |
| Tl 68 | −6.26 | −61.271 | −57.156 | −4.115 |  |
| Br 19 | −6.25 | −71.613 | −68.083 | −3.530 |  |
| Tl 67 | −6.24 | −61.231 | −57.177 | −4.054 |  |
| Tl 70 | −6.15 | −61.133 | −57.199 | −3.934 |  |
| Tl 69 | −5.96 | −61.162 | −57.151 | −4.011 |  |
| Br 22 | −5.42 | −72.665 | −68.947 | −3.718 |  |
| Br 21 | −5.40 | −72.679 | −68.961 | −3.718 |  |
| Tl 72 | −4.78 | −61.166 | −57.150 | −4.016 |  |
| Tl 71 | −4.77 | −61.240 | −57.159 | −4.082 |  |
| Br 24 | −4.72 | −72.313 | −68.601 | −3.712 |  |
| Br 23 | −4.70 | −72.293 | −68.628 | −3.665 |  |
| Tl 73 | −4.35 | −61.183 | −57.066 | −4.116 |  |
| Br 25 | −4.30 | −72.195 | −68.602 | −3.593 |  |
| Br 26 | −4.27 | −72.263 | −68.593 | −3.670 |  |
| Tl 74 | −4.26 | −61.130 | −57.100 | −4.030 |  |
| Br 27 | −3.99 | −72.677 | −68.918 | −3.759 |  |
| Cl 1 | −3.88 | −156.032 | −152.363 | −3.669 |  |
| Br 28 | −3.51 | −72.604 | −68.728 | −3.876 |  |
| Br 29 | −3.48 | −72.579 | −68.726 | −3.853 |  |
| Br 30 | −3.08 | −72.585 | −68.760 | −3.825 |  |
| Cl 2 | −3.01 | −156.072 | −152.235 | −3.837 |  |
| Fe 14 | −2.80 | −101.845 | −97.971 | −3.874 |  |
| Fe 13 | −2.79 | −101.894 | −98.038 | −3.856 |  |
| Sc 9 | −2.77 | −111.142 | −107.481 | −3.660 |  |
| Sc 10 | −2.75 | −111.211 | −107.482 | −3.729 |  |
| Br 31 | −2.58 | −72.560 | −68.751 | −3.809 | yes |
| Br 32 | −2.57 | −72.565 | −68.754 | −3.811 | yes |
| Tl 75 | −2.51 | −60.862 | −57.254 | −3.608 |  |
| Tl 76 | −2.48 | −60.853 | −57.246 | −3.607 |  |
| Br 33 | −2.05 | −72.523 | −68.716 | −3.807 | yes |
| Br 34 | −2.05 | −72.555 | −68.725 | −3.831 | yes |
| Cl 3 | −1.55 | −155.697 | −152.113 | −3.584 | yes |
| Cl 4 | −1.54 | −155.723 | −152.121 | −3.602 | yes |
| Br 35 | −1.54 | −72.484 | −68.847 | −3.637 | yes |
| Br 36 | −1.52 | −72.552 | −68.888 | −3.663 | yes |
| Tl 77 | −1.15 | −60.693 | −57.070 | −3.623 | yes |
| Tl 78 | −1.13 | −60.687 | −57.060 | −3.627 | yes |
| Tl 79 | −1.04 | −60.573 | −57.206 | −3.366 | yes |
| Tl 80 | −1.04 | −60.576 | −57.199 | −3.377 | yes |
| Br 37 | −0.81 | −72.218 | −68.602 | −3.616 | yes |
| Br 38 | −0.78 | −72.207 | −68.621 | −3.586 | yes |
| Br 39 | −0.31 | −72.585 | −68.967 | −3.618 | yes |
| Br 40 | −0.30 | −72.572 | −68.950 | −3.622 | yes |
| Br 41 | 0.30 | −71.595 | −68.122 | −3.472 | yes |
| Br 42 | 0.30 | −71.524 | −68.070 | −3.454 | yes |
| Tl 81 | 0.41 | −60.539 | −57.098 | −3.441 | yes |
| Tl 82 | 0.45 | −60.546 | −57.144 | −3.402 | yes |
| Tl 83 | 0.74 | −60.495 | −57.177 | −3.318 | yes |
| Tl 84 | 0.74 | −60.484 | −57.156 | −3.329 | yes |
| Tl 85 | 1.24 | −60.546 | −57.151 | −3.395 | yes |
| Tl 86 | 1.27 | −60.618 | −57.199 | −3.419 | yes |
| Br 43 | 1.31 | −71.460 | −68.083 | −3.377 | yes |
| Br 44 | 1.33 | −71.471 | −68.047 | −3.423 | yes |
| Br 45 | 1.91 | −71.154 | −68.961 | −2.193 | yes |
| Br 46 | 1.92 | −71.123 | −68.947 | −2.176 | yes |
| Br 47 | 2.43 | −71.400 | −68.628 | −2.772 | yes |
| Br 48 | 2.44 | −71.389 | −68.601 | −2.788 | yes |
| Tl 87 | 2.64 | −60.269 | −57.159 | −3.110 | yes |
| Tl 88 | 2.65 | −60.299 | −57.150 | −3.150 | yes |
| Tl 89 | 2.92 | −59.941 | −57.066 | −2.874 |  |
| Tl 90 | 2.95 | −59.912 | −57.100 | −2.811 |  |
| Br 51 | 3.29 | −71.621 | −68.918 | −2.703 |  |
| Br 49 | 3.30 | −71.389 | −68.602 | −2.787 |  |
| Br 50 | 3.31 | −71.375 | −68.593 | −2.782 |  |
| Cl 5 | 3.33 | −155.013 | −152.363 | −2.651 |  |
| Br 52 | 3.93 | −70.722 | −68.728 | −1.994 |  |
| Br 53 | 3.96 | −70.702 | −68.726 | −1.976 |  |
| Tl 91 | 4.31 | −60.291 | −57.254 | −3.037 |  |
| Tl 92 | 4.40 | −60.271 | −57.246 | −3.025 |  |
| Sc 11 | 4.57 | −110.131 | −107.481 | −2.650 |  |
| Sc 12 | 4.62 | −110.124 | −107.482 | −2.642 |  |
| Br 54 | 4.93 | −71.653 | −68.760 | −2.893 |  |
| Cl 6 | 4.99 | −155.073 | −152.235 | −2.838 |  |
| Br 56 | 5.05 | −71.618 | −68.754 | −2.864 |  |
| Br 55 | 5.07 | −71.590 | −68.751 | −2.839 |  |
| Cl 7 | 5.66 | −154.579 | −152.113 | −2.466 |  |
| Cl 8 | 5.69 | −154.557 | −152.121 | −2.437 |  |
| Br 59 | 5.74 | −71.140 | −68.847 | −2.294 |  |
| Br 60 | 5.76 | −71.192 | −68.888 | −2.304 |  |
| Tl 96 | 6.08 | −59.957 | −57.199 | −2.758 |  |
| Fe 16 | 6.12 | −100.301 | −97.971 | −2.330 |  |
| Fe 15 | 6.16 | −100.292 | −98.038 | −2.254 |  |
| Tl 93 | 6.17 | −59.944 | −57.070 | −2.874 |  |
| Tl 95 | 6.17 | −59.945 | −57.206 | −2.738 |  |
| Tl 94 | 6.18 | −59.952 | −57.060 | −2.892 |  |
| Br 62 | 6.45 | −71.037 | −68.621 | −2.417 |  |
| Br 61 | 6.46 | −71.022 | −68.602 | −2.420 |  |
| Br 57 | 6.65 | −71.432 | −68.716 | −2.716 |  |
| Br 58 | 6.82 | −71.389 | −68.725 | −2.665 |  |
| Br 64 | 7.98 | −71.470 | −68.950 | −2.520 |  |
| Br 63 | 7.98 | −71.441 | −68.967 | −2.474 |  |

The 32 inner atoms' mean shift is −3.388 eV, with a scatter of 0.257 about a slope that, if it went on, would drop 1.33 eV from the middle to a side.

No band edges are taken from this face, since its two sides differ, and its middle holds a field of about 0.2 V/Å, in a slab 14 Å thick. Its own highest filled level lies 5.20 and 6.93 eV under the vacuum below and above.

### The alignment

| Face | Ionisation energy, r²SCAN+rVV10+U (eV) | Electron affinity (eV) |
| --- | --- | --- |
| (001) | 5.66 | 4.26 |
| (011) | 5.98 | 4.58 |

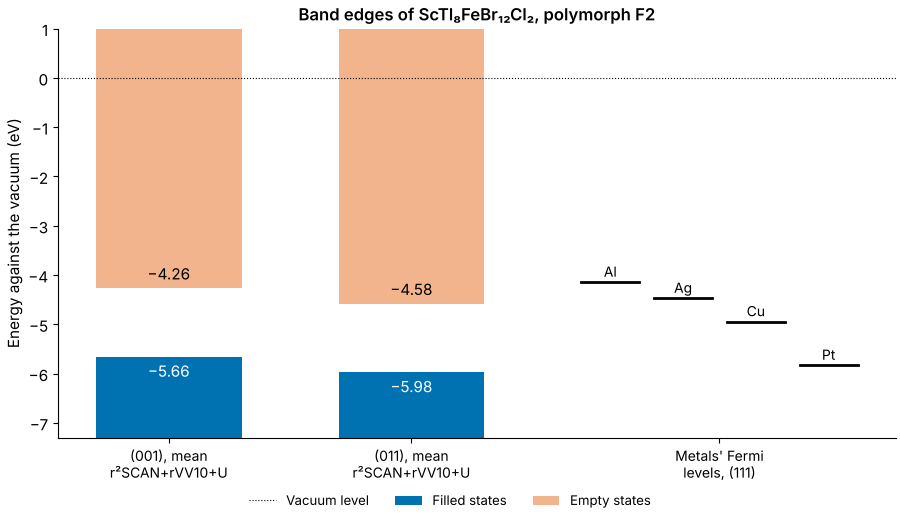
The band edges against the vacuum, face by face, beside the Fermi levels of metals as calculated in r²SCAN+rVV10. A mean is that of a slab's two unlike sides.

In r²SCAN+rVV10+U the (001) slab has no state as much as 0.15 eV inside the crystal's gap, on its k-mesh.

By the Schottky–Mott rule a metal of work function Φ has a barrier of Φ less the affinity for electrons, and of the ionisation energy less Φ for holes. A negative barrier means that carriers spill in. Real interfaces have states of their own, which draw the barriers toward a common value. The metals' work functions come from (111) slabs, calculated in r²SCAN+rVV10 by the same method. For each, the Fermi level and the planar average were:

```
Al, 9 layers, 20×20×1 mesh

 E-fermi :   4.0038     XC(G=0):  -7.6679     alpha+bet : -9.9940

−14.64 8.146; −13.14 8.146; −11.64 8.032; −10.14 3.371; −8.64 −3.695; −7.14 −11.490; −5.64 3.044; −4.14 −6.661; −2.64 −9.401; −1.14 3.188; 0.36 −9.142; 1.86 −6.858; 3.36 3.047; 4.86 −11.383; 6.36 −4.547; 7.86 2.814; 9.36 −13.411; 10.86 7.278; 12.36 8.130; 13.86 8.147; 15.36 8.145
```

So Al has 8.146 − (4.004) = 4.14 eV.

```
Ag, 9 layers, 20×20×1 mesh

 E-fermi :   3.0705     XC(G=0):  -8.9833     alpha+bet : -6.3007

−15.12 7.538; −13.62 7.537; −12.12 7.489; −10.62 5.384; −9.12 −10.134; −7.62 −4.396; −6.12 2.654; −4.62 −13.264; −3.12 0.235; −1.62 −0.237; −0.12 −13.071; 1.38 2.918; 2.88 −5.026; 4.38 −9.917; 5.88 3.656; 7.38 −9.875; 8.88 −4.741; 10.38 3.585; 11.88 7.450; 13.38 7.536; 14.88 7.538
```

So Ag has 7.538 − (3.070) = 4.47 eV.

```
Cu, 10 layers, 22×22×1 mesh

 E-fermi :   1.7365     XC(G=0):  -9.4817     alpha+bet : -7.3724

−14.81 6.679; −13.31 6.674; −11.81 6.627; −10.31 4.255; −8.81 −5.879; −7.31 −8.695; −5.81 −1.137; −4.31 0.255; −2.81 −7.567; −1.31 −7.301; 0.19 0.661; 1.69 −1.623; 3.19 −9.003; 4.69 −5.147; 6.19 1.355; 7.69 −3.765; 9.19 −9.046; 10.69 5.743; 12.19 6.656; 13.69 6.675; 15.19 6.680
```

So Cu has 6.679 − (1.736) = 4.94 eV.

```
Pt, 9 layers, 20×20×1 mesh

 E-fermi :   4.3449     XC(G=0): -10.1580     alpha+bet : -9.2344

−14.69 10.172; −13.19 10.170; −11.69 10.127; −10.19 6.765; −8.69 −10.223; −7.19 −10.721; −5.69 3.965; −4.19 −12.144; −2.69 −10.215; −1.19 3.995; 0.31 −12.902; 1.81 −9.117; 3.31 3.831; 4.81 −13.684; 6.31 −8.427; 7.81 4.113; 9.31 −14.334; 10.81 9.616; 12.31 10.164; 13.81 10.171; 15.31 10.172
```

So Pt has 10.172 − (4.345) = 5.83 eV.

The barriers are those on (001), as the mean of its two sides, in r²SCAN+rVV10+U, whose ionisation energy is 5.66 eV and affinity 4.26 eV. Another face's differ as its edges do.

| Metal | Φ on (111) (eV) | Barrier for electrons (eV) | Barrier for holes (eV) |
| --- | --- | --- | --- |
| Al | 4.14 | −0.12 | 1.52 |
| Ag | 4.47 | 0.20 | 1.19 |
| Cu | 4.94 | 0.68 | 0.72 |
| Pt | 5.83 | 1.56 | −0.17 |

### Other orderings of this polymorph

#### F2-1

It stands for 39% of the weight at 300 K. For its crystal VASP printed:

```
 average (electrostatic) potential at core
       1-152.0836       2-152.0856       3-152.0836       4-152.0856       5-107.4875
       6-107.4851       7 -97.9608       8 -97.9591       9 -68.7463      10 -68.5986
      11 -68.9109      12 -68.9081      13 -68.9109      14 -68.9081      15 -68.7463
      16 -68.5986      17 -68.0743      18 -68.0743      19 -68.7335      20 -68.7314
      21 -68.5978      22 -68.7450      23 -68.9483      24 -68.9484      25 -68.9483
      26 -68.9484      27 -68.7335      28 -68.7314      29 -68.5978      30 -68.7450
      31 -68.0733      32 -68.0733      33 -57.2067      34 -57.2127      35 -57.0614
      36 -57.0614      37 -57.1465      38 -57.1618      39 -57.1465      40 -57.1618
      41 -57.2067      42 -57.2127      43 -57.0604      44 -57.0604      45 -57.1604
      46 -57.1469      47 -57.1604      48 -57.1469

 spin component 2
 k-point     4 :       0.5000    0.5000    0.0000
  band No.  band energies     occupation 
    243       0.1106      1.00000
    244       0.2992      1.00000
    245       0.3288      1.00000
    246       1.8405      0.00000
    247       1.8561      0.00000
    248       1.9134      0.00000

 spin component 1
 k-point     5 :       0.0000    0.0000    0.5000
  band No.  band energies     occupation 
    243       0.0917      1.00000
    244       0.1145      1.00000
    245       0.1544      1.00000
    246       1.8249      0.00000
    247       1.8513      0.00000
    248       1.9174      0.00000
```

On this mesh its valence top is 0.329 eV, and its gap is 1.496 eV.

##### The (1 −1 0) face of F2-1

The slab has 96 atoms in 2 repeats of the crystal, and as cut is 14.5 Å thick. No thicker one was run in DFT.

This is VASP's electrostatic energy of an electron, averaged over planes, on the slab's own zero. Each pair is a height above the slab's middle in Å and the energy in eV.

```
−14.19 3.139; −13.69 3.139; −13.19 3.139; −12.69 3.139; −12.19 3.139; −11.69 3.140; −11.19 3.140; −10.69 3.140; −10.19 3.140; −9.69 3.138; −9.19 3.128; −8.69 3.083; −8.19 2.880; −7.69 1.958; −7.19 0.018; −6.69 −1.835; −6.19 −2.527; −5.69 −2.304; −5.19 −2.140; −4.69 −2.563; −4.19 −3.317; −3.69 −3.882; −3.19 −4.182; −2.69 −5.544; −2.19 −4.971; −1.69 −4.044; −1.19 −4.112; −0.69 −3.051; −0.19 −2.490; 0.31 −2.342; 0.81 −2.318; 1.31 −2.335; 1.81 −2.362; 2.31 −2.460; 2.81 −2.662; 3.31 −3.570; 3.81 −3.797; 4.31 −3.670; 4.81 −5.022; 5.31 −5.394; 5.81 −5.177; 6.31 −3.183; 6.81 −0.771; 7.31 1.341; 7.81 2.532; 8.31 3.171; 8.81 3.311; 9.31 3.340; 9.81 3.346; 10.31 3.347; 10.81 3.347; 11.31 3.347; 11.81 3.347; 12.31 3.346; 12.81 3.346; 13.31 3.346; 13.81 3.346; 14.31 3.346
```

The vacuum level, read 1.5 Å from the cell's edge, is 3.139 eV below the slab and 3.346 above it. It changes by 0.000 eV over the next 0.7 Å inward.

VASP printed the potential at each atom's core, and the levels at the k-points of the slab's highest filled one and its lowest empty one:

```
 average (electrostatic) potential at core
       1-155.5206       2-155.4460       3-155.4895       4-155.4721       5-155.3438
       6-155.2127       7-155.1658       8-155.0398       9-110.9001      10-110.8498
      11-110.5879      12-110.5579      13-101.3912      14-101.5118      15-101.3884
      16-100.8335      17 -71.1553      18 -71.2539      19 -71.0665      20 -71.1350
      21 -71.2523      22 -72.0854      23 -72.2815      24 -71.9289      25 -72.2134
      26 -72.4308      27 -72.2655      28 -72.2588      29 -72.3696      30 -71.9757
      31 -72.2049      32 -72.2634      33 -72.0974      34 -72.2355      35 -72.1744
      36 -72.1709      37 -72.3167      38 -72.2160      39 -71.9605      40 -72.4778
      41 -72.2483      42 -71.5195      43 -71.4253      44 -71.3211      45 -71.5637
      46 -71.9375      47 -72.9149      48 -71.8418      49 -71.9403      50 -72.1203
      51 -72.1310      52 -72.0023      53 -71.2681      54 -71.7962      55 -72.4884
      56 -72.5161      57 -71.5471      58 -72.4646      59 -71.7007      60 -71.7196
      61 -71.7886      62 -71.6520      63 -71.5831      64 -71.4554      65 -60.6312
      66 -60.7352      67 -60.5020      68 -60.7552      69 -60.7480      70 -60.9960
      71 -60.8307      72 -60.5914      73 -60.7345      74 -60.8194      75 -60.7028
      76 -60.7168      77 -60.5147      78 -60.4770      79 -60.6727      80 -60.4093
      81 -60.5410      82 -60.5632      83 -60.5372      84 -60.6705      85 -60.4489
      86 -60.7812      87 -60.2117      88 -60.5869      89 -60.5737      90 -60.6333
      91 -60.5162      92 -60.6095      93 -60.6923      94 -60.6514      95 -60.7463
      96 -60.5937

 spin component 1
 k-point     1 :       0.0000    0.0000    0.0000
  band No.  band energies     occupation 
    488      -3.1835      1.00000
    489      -3.1616      1.00000
    490      -3.0644      1.00000
    491      -1.5986      0.00000
    492      -1.5788      0.00000
    493      -1.5063      0.00000

 spin component 2
 k-point     4 :       0.5000    0.5000    0.0000
  band No.  band energies     occupation 
    488      -3.2018      1.00000
    489      -3.1704      1.00000
    490      -3.1404      1.00000
    491      -1.7157      0.00000
    492      -1.6922      0.00000
    493      -1.6754      0.00000
```

The potential at each atom's core, in eV, is compared with that at the same site of the crystal. The atoms marked as inner give the shift between the two zeros, and the others show how far the face's influence reaches.

| Atom | Height (Å) | In the slab | In the crystal | Shift | Inner |
| --- | --- | --- | --- | --- | --- |
| Br 17 | −7.17 | −71.155 | −68.948 | −2.207 |  |
| Br 18 | −6.85 | −71.254 | −68.073 | −3.181 |  |
| Tl 66 | −6.68 | −60.735 | −57.160 | −3.575 |  |
| Br 19 | −6.63 | −71.067 | −68.074 | −2.992 |  |
| Tl 65 | −6.51 | −60.631 | −57.147 | −3.485 |  |
| Tl 67 | −6.25 | −60.502 | −57.207 | −3.295 |  |
| Br 21 | −6.14 | −71.252 | −68.073 | −3.179 |  |
| Br 20 | −5.96 | −71.135 | −68.074 | −3.061 |  |
| Tl 69 | −5.86 | −60.748 | −57.160 | −3.588 |  |
| Tl 68 | −5.75 | −60.755 | −57.207 | −3.549 |  |
| Tl 70 | −5.69 | −60.996 | −57.147 | −3.849 |  |
| Br 22 | −5.10 | −72.085 | −68.908 | −3.177 |  |
| Br 23 | −5.10 | −72.281 | −68.948 | −3.333 |  |
| Tl 72 | −4.65 | −60.591 | −57.147 | −3.444 |  |
| Tl 73 | −4.64 | −60.734 | −57.162 | −3.573 |  |
| Br 24 | −4.51 | −71.929 | −68.599 | −3.330 |  |
| Br 25 | −4.42 | −72.213 | −68.745 | −3.468 |  |
| Tl 71 | −4.26 | −60.831 | −57.060 | −3.770 |  |
| Tl 74 | −4.05 | −60.819 | −57.061 | −3.758 |  |
| Cl 1 | −3.80 | −155.521 | −152.084 | −3.437 |  |
| Br 26 | −3.77 | −72.431 | −68.948 | −3.483 |  |
| Br 27 | −3.73 | −72.266 | −68.911 | −3.355 |  |
| Br 28 | −3.70 | −72.259 | −68.734 | −3.525 |  |
| Br 29 | −3.26 | −72.370 | −68.746 | −3.623 |  |
| Br 30 | −3.21 | −71.976 | −68.598 | −3.378 |  |
| Tl 75 | −2.79 | −60.703 | −57.213 | −3.490 |  |
| Cl 2 | −2.78 | −155.446 | −152.086 | −3.360 |  |
| Br 31 | −2.77 | −72.205 | −68.731 | −3.474 |  |
| Sc 9 | −2.52 | −110.900 | −107.485 | −3.415 | yes |
| Fe 13 | −2.52 | −101.391 | −97.959 | −3.432 | yes |
| Fe 14 | −2.52 | −101.512 | −97.961 | −3.551 | yes |
| Sc 10 | −2.52 | −110.850 | −107.487 | −3.362 | yes |
| Tl 76 | −2.40 | −60.717 | −57.213 | −3.504 | yes |
| Br 32 | −2.33 | −72.263 | −68.731 | −3.532 | yes |
| Cl 3 | −2.26 | −155.489 | −152.086 | −3.404 | yes |
| Br 33 | −1.81 | −72.097 | −68.598 | −3.500 | yes |
| Br 34 | −1.77 | −72.236 | −68.746 | −3.489 | yes |
| Br 35 | −1.33 | −72.174 | −68.734 | −3.441 | yes |
| Cl 4 | −1.30 | −155.472 | −152.084 | −3.389 | yes |
| Br 36 | −1.27 | −72.171 | −68.911 | −3.260 | yes |
| Br 37 | −1.26 | −72.317 | −68.948 | −3.368 | yes |
| Tl 77 | −0.94 | −60.515 | −57.061 | −3.453 | yes |
| Tl 78 | −0.82 | −60.477 | −57.162 | −3.315 | yes |
| Tl 79 | −0.80 | −60.673 | −57.147 | −3.526 | yes |
| Tl 80 | −0.79 | −60.409 | −57.060 | −3.349 | yes |
| Br 38 | −0.62 | −72.216 | −68.745 | −3.471 | yes |
| Br 39 | −0.53 | −71.960 | −68.599 | −3.362 | yes |
| Br 40 | −0.04 | −72.478 | −68.948 | −3.529 | yes |
| Br 41 | 0.04 | −72.248 | −68.908 | −3.340 | yes |
| Br 42 | 0.53 | −71.519 | −68.073 | −3.446 | yes |
| Br 43 | 0.60 | −71.425 | −68.074 | −3.351 | yes |
| Tl 81 | 0.66 | −60.541 | −57.147 | −3.394 | yes |
| Tl 82 | 0.69 | −60.563 | −57.160 | −3.403 | yes |
| Tl 83 | 0.96 | −60.537 | −57.207 | −3.331 | yes |
| Tl 84 | 1.19 | −60.670 | −57.207 | −3.464 | yes |
| Tl 85 | 1.46 | −60.449 | −57.160 | −3.288 | yes |
| Tl 86 | 1.49 | −60.781 | −57.147 | −3.635 | yes |
| Br 44 | 1.55 | −71.321 | −68.074 | −3.247 | yes |
| Br 45 | 1.62 | −71.564 | −68.073 | −3.490 | yes |
| Br 46 | 2.11 | −71.938 | −68.908 | −3.029 | yes |
| Br 47 | 2.19 | −72.915 | −68.948 | −3.966 | yes |
| Br 48 | 2.71 | −71.842 | −68.599 | −3.243 |  |
| Br 49 | 2.72 | −71.940 | −68.745 | −3.195 |  |
| Tl 90 | 2.81 | −60.633 | −57.061 | −3.572 |  |
| Tl 87 | 2.94 | −60.212 | −57.060 | −3.151 |  |
| Tl 88 | 2.94 | −60.587 | −57.147 | −3.440 |  |
| Tl 89 | 3.19 | −60.574 | −57.162 | −3.412 |  |
| Br 51 | 3.40 | −72.131 | −68.911 | −3.220 |  |
| Br 50 | 3.51 | −72.120 | −68.948 | −3.172 |  |
| Br 52 | 3.54 | −72.002 | −68.734 | −3.269 |  |
| Cl 5 | 3.67 | −155.344 | −152.084 | −3.260 |  |
| Br 53 | 3.93 | −71.268 | −68.746 | −2.522 |  |
| Br 54 | 3.96 | −71.796 | −68.598 | −3.198 |  |
| Tl 91 | 4.46 | −60.516 | −57.213 | −3.303 |  |
| Cl 6 | 4.49 | −155.213 | −152.086 | −3.127 |  |
| Tl 92 | 4.64 | −60.609 | −57.213 | −3.397 |  |
| Fe 15 | 4.65 | −101.388 | −97.961 | −3.428 |  |
| Fe 16 | 4.69 | −100.834 | −97.959 | −2.874 |  |
| Sc 11 | 4.85 | −110.588 | −107.487 | −3.100 |  |
| Sc 12 | 4.90 | −110.558 | −107.485 | −3.073 |  |
| Cl 7 | 5.04 | −155.166 | −152.086 | −3.080 |  |
| Br 55 | 5.26 | −72.488 | −68.731 | −3.757 |  |
| Br 58 | 5.30 | −72.465 | −68.746 | −3.718 |  |
| Br 56 | 5.49 | −72.516 | −68.731 | −3.785 |  |
| Br 57 | 5.59 | −71.547 | −68.598 | −2.949 |  |
| Br 59 | 5.81 | −71.701 | −68.734 | −2.967 |  |
| Br 61 | 5.82 | −71.789 | −68.948 | −2.840 |  |
| Cl 8 | 5.83 | −155.040 | −152.084 | −2.956 |  |
| Br 60 | 6.12 | −71.720 | −68.911 | −2.809 |  |
| Tl 95 | 6.14 | −60.746 | −57.147 | −3.599 |  |
| Tl 93 | 6.22 | −60.692 | −57.061 | −3.631 |  |
| Tl 94 | 6.24 | −60.651 | −57.162 | −3.490 |  |
| Tl 96 | 6.40 | −60.594 | −57.060 | −3.533 |  |
| Br 62 | 6.51 | −71.652 | −68.745 | −2.907 |  |
| Br 63 | 6.68 | −71.583 | −68.599 | −2.984 |  |
| Br 64 | 7.35 | −71.455 | −68.908 | −2.547 |  |

The 33 inner atoms' mean shift is −3.425 eV, with a scatter of 0.145 about a slope that, if it went on, would drop 0.03 eV from the middle to a side.

So the crystal's valence top lies at 0.329 + (−3.425) = −3.096 eV on the slab's zero. The ionisation energy is 3.242 − (−3.096) = 6.338 eV, as the mean of 6.23 below and 6.44 above. The electron affinity is that less the gap, 6.338 − 1.496 = 4.842 eV.

At each point of the relaxation the driver returned the mean vacuum level and the held cores' mean potential, in eV.

| Point | Vacuum | Cores | Difference |
| --- | --- | --- | --- |
| 1 | 3.243 | −77.418 | 80.661 |
| 2 | 3.202 | −77.302 | 80.504 |

For both energies the error in eV is 0.145 for the inner cores' scatter, 0.025 for the field inside and 0.157 for the last step of the relaxation, which combine as √(0.145² + 0.025² + 0.157²) = 0.215. The slab's highest filled level lies 0.03 eV above the crystal's valence top. Within the atoms' spheres it is 71% Br p and 25% Tl s, with 36% on the 32% of the atoms that lie within 2.5 Å of the outermost. The slab's lowest empty level lies 0.12 eV below the crystal's conduction bottom. Within the atoms' spheres it is 87% Fe d and 10% Br p, with 8% on the 32% of the atoms that lie within 2.5 Å of the outermost.

These are the states per eV and atom near the edges, by slices of height in Å. Energies are in eV from the crystal's valence top.

| Energy | −7.4 to −5.3 | −5.3 to −3.2 | −3.2 to −1.1 | −1.1 to 1.1 | 1.1 to 3.2 | 3.2 to 5.3 | 5.3 to 7.4 |
| --- | --- | --- | --- | --- | --- | --- | --- |
| −2.37 | 0.186 | 0.540 | 0.554 | 0.417 | 0.448 | 0.673 | 0.597 |
| −2.17 | 0.193 | 0.545 | 0.513 | 0.458 | 0.429 | 0.610 | 0.672 |
| −1.97 | 0.229 | 0.598 | 0.596 | 0.531 | 0.468 | 0.563 | 0.693 |
| −1.77 | 0.300 | 0.689 | 0.654 | 0.639 | 0.569 | 0.652 | 0.769 |
| −1.57 | 0.352 | 0.738 | 0.687 | 0.686 | 0.662 | 0.766 | 0.809 |
| −1.37 | 0.491 | 0.911 | 0.889 | 0.831 | 0.706 | 0.722 | 0.721 |
| −1.17 | 0.713 | 1.010 | 1.007 | 1.010 | 0.785 | 0.686 | 0.771 |
| −0.97 | 0.715 | 0.844 | 0.879 | 0.923 | 0.866 | 0.727 | 0.943 |
| −0.77 | 0.792 | 0.543 | 0.546 | 0.747 | 0.889 | 0.761 | 0.934 |
| −0.57 | 1.718 | 0.430 | 0.353 | 0.693 | 0.846 | 0.664 | 0.851 |
| −0.37 | 1.579 | 0.398 | 0.296 | 0.632 | 0.784 | 0.569 | 0.725 |
| −0.17 | 1.132 | 0.267 | 0.196 | 0.520 | 0.649 | 0.466 | 0.539 |
| 0.03 | 0.310 | 0.060 | 0.046 | 0.154 | 0.198 | 0.131 | 0.158 |
| 0.23 | 0.005 | 0.001 | 0.001 | 0.005 | 0.007 | 0.004 | 0.006 |
| 0.43 | 0.000 | 0.000 | 0.000 | 0.000 | 0.000 | 0.000 | 0.000 |
| 0.63 | 0.000 | 0.000 | 0.000 | 0.000 | 0.000 | 0.000 | 0.000 |
| 0.83 | 0.000 | 0.000 | 0.000 | 0.000 | 0.000 | 0.000 | 0.000 |
| 1.03 | 0.000 | 0.000 | 0.000 | 0.000 | 0.000 | 0.000 | 0.000 |
| 1.23 | 0.001 | 0.024 | 0.076 | 0.003 | 0.006 | 0.095 | 0.033 |
| 1.43 | 0.017 | 0.288 | 0.876 | 0.043 | 0.038 | 0.600 | 0.220 |
| 1.63 | 0.014 | 0.264 | 0.753 | 0.042 | 0.013 | 0.278 | 0.111 |
| 1.83 | 0.006 | 0.090 | 0.219 | 0.022 | 0.004 | 0.062 | 0.024 |
| 2.03 | 0.001 | 0.012 | 0.026 | 0.005 | 0.013 | 0.459 | 0.173 |
| 2.23 | 0.000 | 0.000 | 0.001 | 0.002 | 0.015 | 0.217 | 0.094 |
| 2.43 | 0.000 | 0.000 | 0.001 | 0.003 | 0.022 | 0.195 | 0.096 |
| 2.63 | 0.000 | 0.000 | 0.000 | 0.000 | 0.003 | 0.030 | 0.015 |
| 2.83 | 0.000 | 0.003 | 0.010 | 0.000 | 0.000 | 0.000 | 0.000 |
| 3.03 | 0.016 | 0.169 | 0.496 | 0.024 | 0.007 | 0.003 | 0.001 |
| 3.23 | 0.038 | 0.382 | 1.124 | 0.053 | 0.020 | 0.090 | 0.052 |
| 3.43 | 0.019 | 0.079 | 0.205 | 0.044 | 0.063 | 0.826 | 0.484 |
| 3.63 | 0.137 | 0.162 | 0.154 | 0.108 | 0.111 | 0.666 | 0.384 |
| 3.83 | 0.234 | 0.257 | 0.240 | 0.162 | 0.158 | 0.196 | 0.136 |

Over the lowest such faces of the orderings F2-121 and F2-1, which stand for 91% of the weight at 300 K, the ionisation energy averages 5.96 eV with a spread of 0.34, and the affinity 4.52 eV with a spread of 0.29. The weighted means are (0.513 × 5.662 + 0.394 × 6.338)/0.907 = 5.956 and (0.513 × 4.264 + 0.394 × 4.842)/0.907 = 4.515 eV.

### Result

On (001), the lowest of the faces that give band edges in DFT, the ionisation energy is 5.66 ± 0.11 eV and the electron affinity 4.26 ± 0.11 eV in r²SCAN+rVV10+U, with a gap of 1.40 eV. These are the means of its two unlike sides. The error in eV is 0.066 for the inner cores' scatter, 0.086 for the field inside, 0.014 for the last step of the relaxation and 0.000 for the mesh, which combine as √(0.066² + 0.086² + 0.014² + 0.000²) = 0.109, and leaves out the functional's own. In r²SCAN+rVV10+U they are 5.98 and 4.58 eV on (011).

By the Schottky–Mott rule, which ignores the interface's own states, the barrier for electrons from Al is none, and that for holes from Pt is none. Water's redox levels weren't simulated, so nothing is claimed about splitting it.

### Limits

The faces are clean and in vacuum. Water, adsorbates or another termination add dipoles, which would move these levels. Spin–orbit coupling is left out, and would move an edge that lies on a heavy element. An edge that lies in a shell with a U moves with that U, whose own error isn't in the bar, and multiplets are left out. (1 −1 0) gives no band edges, since its two sides differ, and its middle holds a field of about 0.2 V/Å, in a slab 14 Å thick. The relaxation of (001) is unfinished, so its slab's own levels may still move. The relaxation of (011) is unfinished, so its slab's own levels may still move. There is no hybrid correction, since its run on the slab didn't finish.

The magnetic study finds opposed spins lower than parallel ones in the ordering of this polymorph that it tried. The orderings also differ in spin order: the spins start parallel in F2-121, and opposed in F2-1. Their differences, and any mean or spread, include that effect.

Further known sources of error: an incomplete relaxation.

## Adsorption of small molecules on ScTl₈FeBr₁₂Cl₂, polymorph F2

### Set-up

The slabs are cut from F2-121, the ordering of polymorph F2 that stands for the most weight at 300 K, 51%. Its indices are those of the surface energies.

The adsorption energy is E = E_both − E_slab − E_molecule, which is negative where the molecule binds. It bears on how the crystal takes to air, and on its use as a sensor or a catalyst.

The face is (011), on its best cut, which breaks Tl–Br bonds. It is the upper side of the (011) slab, whose other side differs and isn't searched. It is in a slab of 48 atoms whose surface cell is 9.29 by 15.36 Å at 90.0°, with one molecule in it. The sites are searched in PET-MAD, an open machine-learned potential trained on r²SCAN, with the D3 dispersion correction added. D3 alone treats Fe as Cu. In each try the molecule is turned at random, lowered at a random place until it touches, and relaxed together with 16 of the slab's atoms. Those over 4 Å under the top are held. So are the magnetic atoms and their nearest neighbours, out to 1.15 times each one's shortest distance, where PET-OMat had relaxed them, since PET-MAD has no spin. Any binding to them is therefore unsure, in either direction. Water is also started split, as OH and H. A molecule counts as split if its own bonds have changed. After each try the molecule is taken away and the face relaxed again. If that lies over 0.05 eV under the clean face, the molecule has also set off a change of the face, and E_slab is the changed face's energy. A try doesn't count if it gains over 6 eV, if it only swaps an H with the slab, or if the molecule or a piece of it ends over 4.5 Å from the slab.

### The search

PET-MAD returned −172.6471 eV for the clean slab, and the following for the molecules alone.

| Molecule | Energy (eV) | Bonds (Å) |
| --- | --- | --- |
| H₂O | −15.3019 | O–H 0.96, O–H 0.96 |
| CO₂ | −24.7570 | C–O 1.16, C–O 1.16 |
| CO | −16.0395 | O–C 1.13 |
| NH₃ | −20.7768 | N–H 1.01, N–H 1.01, N–H 1.01 |

#### H₂O

The contacts are the shortest distance from each of the molecule's elements to the slab, and name the molecule's atom first. The height is its mean above the face's outermost atom.

| Started | Ended | Energy (eV) | E_slab (eV) | Adsorption energy (eV) | Its bonds (Å) | Closest contacts (Å) | Height (Å) | Face's largest move (Å) | Counts |
| --- | --- | --- | --- | --- | --- | --- | --- | --- | --- |
| split | whole | −188.5639 | −172.6471 | −0.615 | O–H 0.97, O–H 0.97 | H–Br 2.43, O–Tl 2.82 | −1.33 | 0.67 | yes |
| whole | whole | −188.5151 | −172.6471 | −0.566 | O–H 0.96, O–H 0.97 | H–Br 2.60, O–Tl 2.97 | −0.09 | 0.18 | yes |
| whole | whole | −188.4978 | −172.6471 | −0.549 | O–H 0.97, O–H 0.97 | H–Br 2.58, O–Tl 2.79 | −0.81 | 0.78 | yes |
| whole | whole | −188.4688 | −172.6471 | −0.520 | O–H 0.96, O–H 0.97 | O–Tl 2.80, H–Br 2.83 | 0.05 | 0.22 | yes |
| whole | whole | −188.4615 | −172.6471 | −0.512 | O–H 0.96, O–H 0.97 | H–Br 2.69, O–Tl 2.79 | 0.07 | 0.21 | yes |
| whole | whole | −188.4566 | −172.6471 | −0.508 | O–H 0.96, O–H 0.97 | O–Tl 2.80, H–Br 2.87 | 0.09 | 0.18 | yes |
| whole | whole | −188.4381 | −172.6471 | −0.489 | O–H 0.96, O–H 0.96 | O–Tl 2.76, H–Br 2.82 | −0.44 | 0.49 | yes |
| split | whole | −188.4380 | −172.6471 | −0.489 | O–H 0.96, O–H 0.96 | H–Br 2.75, O–Tl 2.75 | −0.39 | 0.51 | yes |
| split | whole | −188.4052 | −172.6471 | −0.456 | O–H 0.96, O–H 0.98 | H–Br 2.27, O–Tl 2.66 | 0.85 | 1.24 | yes |
| split | whole | −188.4004 | −172.6471 | −0.451 | O–H 0.96, O–H 0.98 | H–Br 2.27, O–Tl 2.67 | 0.93 | 1.27 | yes |
| split | whole | −188.3835 | −172.6471 | −0.434 | O–H 0.96, O–H 0.97 | H–Br 2.50, O–Tl 2.79 | 1.24 | 0.17 | yes |
| whole | whole | −188.3579 | −172.6471 | −0.409 | O–H 0.96, O–H 0.98 | H–Br 2.24, O–Tl 2.67 | 1.04 | 1.23 | yes |
| split | whole | −188.3122 | −172.6471 | −0.363 | O–H 0.97, O–H 0.97 | H–Br 2.79, O–Tl 2.85 | 0.24 | 0.33 | yes, though still falling |
| whole | whole | −188.3046 | −172.6471 | −0.356 | O–H 0.96, O–H 0.97 | H–Br 2.50, O–Tl 2.87 | 1.84 | 0.14 | yes |
| whole | whole | −188.3003 | −172.6471 | −0.351 | O–H 0.96, O–H 0.97 | H–Br 2.51, O–Tl 2.94 | 1.46 | 0.13 | yes |
| whole | whole | −188.2791 | −172.6471 | −0.330 | O–H 0.96, O–H 0.97 | H–Br 2.49, O–Tl 2.89 | 0.22 | 0.20 | yes |
| split | whole | −188.2480 | −172.6471 | −0.299 | O–H 0.96, O–H 0.97 | H–Br 2.49, O–Tl 2.88 | 1.84 | 0.44 | yes, though still falling |
| whole | whole | −188.2383 | −172.6471 | −0.289 | O–H 0.96, O–H 0.96 | H–Br 2.66, O–Br 3.62 | 1.77 | 0.11 | yes |
| whole | whole | −188.2366 | −172.6471 | −0.288 | O–H 0.96, O–H 0.96 | H–Br 2.63, O–Br 3.57 | 1.76 | 0.24 | yes |
| whole | whole | −188.1337 | −172.6471 | −0.185 | O–H 0.96, O–H 0.96 | H–Br 2.58, O–Br 3.53 | 1.20 | 0.18 | yes |
| whole | whole | −188.1320 | −172.6471 | −0.183 | O–H 0.96, O–H 0.96 | H–Br 2.51, O–Br 3.42 | 3.08 | 0.09 | yes |
| split | whole | −187.8523 | −172.6471 | 0.097 | O–H 0.97, O–H 0.99 | H–Br 2.13, O–Br 3.06 | 1.78 | 0.94 | yes, though still falling |
| split | whole | −187.6853 | −172.6471 | 0.264 | O–H 0.99, O–H 1.04 | H–Br 2.82, O–Tl 2.89 | −1.39 | 1.03 | yes, though still falling |
| split | split | −186.3850 | −172.6471 | 1.564 | O–H 0.96 | H–Br 1.47, O–Tl 2.32 | −1.52 | 1.55 | yes, though still falling |
| split | split | −185.9454 | −172.6471 | 2.004 | O–H 0.96 | H–Br 1.45, O–Tl 2.43 | −1.74 | 0.59 | yes |
| split | split | −185.8151 | −172.6471 | 2.134 | O–H 0.96 | H–Br 1.45, O–Tl 2.23 | −0.26 | 2.87 | yes |
| split | split | −185.7707 | −172.6471 | 2.178 | O–H 0.98 | H–Br 1.46, O–Tl 2.23 | 0.98 | 2.31 | yes, though still falling |
| split | split | −182.0763 | −172.6471 | 5.873 | O–H 1.00 | O–Br 2.08, H–Br 2.42 | −0.85 | 0.15 | yes, though still falling |

#### CO₂

| Started | Ended | Energy (eV) | E_slab (eV) | Adsorption energy (eV) | Its bonds (Å) | Closest contacts (Å) | Height (Å) | Face's largest move (Å) | Counts |
| --- | --- | --- | --- | --- | --- | --- | --- | --- | --- |
| whole | whole | −197.7504 | −172.6471 | −0.346 | C–O 1.16, C–O 1.16 | C–Br 3.36, O–Tl 3.40 | 0.27 | 0.24 | yes |
| whole | whole | −197.7201 | −172.6471 | −0.316 | C–O 1.16, C–O 1.16 | O–Tl 3.34, C–Br 3.51 | 0.66 | 0.16 | yes |
| whole | whole | −197.6439 | −172.6471 | −0.240 | C–O 1.16, C–O 1.16 | O–Tl 3.34, C–Br 3.55 | 3.02 | 0.15 | yes |
| whole | whole | −197.6434 | −172.6471 | −0.239 | C–O 1.16, C–O 1.16 | O–Tl 3.18, C–Br 3.58 | 0.39 | 0.17 | yes |
| whole | whole | −197.6387 | −172.6471 | −0.235 | C–O 1.16, C–O 1.16 | O–Tl 3.38, C–Br 3.39 | 0.96 | 0.20 | yes |
| whole | whole | −197.6345 | −172.6471 | −0.230 | C–O 1.16, C–O 1.16 | O–Br 3.63, C–Br 3.66 | 3.59 | 0.10 | yes |
| whole | whole | −197.6318 | −172.6471 | −0.228 | C–O 1.16, C–O 1.16 | C–Br 3.44, O–Br 3.64 | 2.59 | 0.24 | yes |
| whole | whole | −197.6236 | −172.6471 | −0.220 | C–O 1.16, C–O 1.16 | O–Tl 3.36, C–Br 3.71 | 2.87 | 0.22 | yes |
| whole | whole | −197.6233 | −172.6471 | −0.219 | C–O 1.16, C–O 1.16 | O–Tl 3.26, C–Tl 4.34 | 2.52 | 0.16 | yes |
| whole | whole | −197.6125 | −172.6471 | −0.208 | C–O 1.16, C–O 1.16 | O–Br 3.51, C–Br 3.77 | 1.43 | 0.11 | yes |
| whole | whole | −197.6063 | −172.6471 | −0.202 | C–O 1.16, C–O 1.16 | O–Tl 3.60, C–Br 3.62 | 2.13 | 0.15 | yes |
| whole | whole | −197.5970 | −172.6471 | −0.193 | C–O 1.16, C–O 1.16 | O–Tl 3.36, C–Br 3.57 | 1.75 | 0.10 | yes |
| whole | whole | −197.5904 | −172.6471 | −0.186 | C–O 1.16, C–O 1.16 | O–Br 3.60, C–Br 3.71 | 2.17 | 0.18 | yes |
| whole | whole | −197.5779 | −172.6471 | −0.174 | C–O 1.16, C–O 1.16 | O–Tl 3.62, C–Tl 4.51 | 3.31 | 0.24 | yes |

#### CO

| Started | Ended | Energy (eV) | E_slab (eV) | Adsorption energy (eV) | Its bonds (Å) | Closest contacts (Å) | Height (Å) | Face's largest move (Å) | Counts |
| --- | --- | --- | --- | --- | --- | --- | --- | --- | --- |
| whole | whole | −188.8989 | −172.6471 | −0.212 | O–C 1.12 | C–Tl 3.46, O–Br 3.81 | 0.72 | 0.17 | yes |
| whole | whole | −188.8848 | −172.6471 | −0.198 | O–C 1.12 | C–Br 3.52, O–Br 3.99 | 0.94 | 0.16 | yes |
| whole | whole | −188.8476 | −172.6471 | −0.161 | O–C 1.12 | C–Tl 3.21, O–Br 3.91 | 1.51 | 0.26 | yes |
| whole | whole | −188.8453 | −172.6471 | −0.159 | O–C 1.12 | C–Br 3.43, O–Br 3.74 | 0.32 | 0.33 | yes |
| whole | whole | −188.8153 | −172.6471 | −0.129 | O–C 1.12 | C–Br 3.34, O–Br 3.70 | 1.13 | 0.16 | yes |
| whole | whole | −188.8100 | −172.6471 | −0.124 | O–C 1.12 | C–Br 3.56, O–Br 3.65 | 1.33 | 0.11 | yes |
| whole | whole | −188.7983 | −172.6471 | −0.112 | O–C 1.13 | C–Br 3.37, O–Br 3.76 | 1.25 | 0.19 | yes |
| whole | whole | −188.7959 | −172.6471 | −0.109 | O–C 1.13 | C–Br 3.48, O–Br 3.74 | 2.95 | 0.11 | yes |
| whole | whole | −188.7899 | −172.6471 | −0.103 | O–C 1.13 | C–Br 3.91, O–Br 4.19 | 3.29 | 0.23 | yes |
| whole | whole | −188.7801 | −172.6471 | −0.094 | O–C 1.13 | C–Br 3.50, O–Br 3.87 | 2.18 | 0.15 | yes |
| whole | whole | −188.7754 | −172.6471 | −0.089 | O–C 1.13 | C–Br 3.47, O–Br 3.75 | 3.49 | 0.10 | yes |
| whole | whole | −188.7738 | −172.6471 | −0.087 | O–C 1.13 | C–Br 3.48, O–Br 3.85 | 2.13 | 0.10 | yes |
| whole | whole | −188.7598 | −172.6471 | −0.073 | O–C 1.13 | C–Br 3.71, O–Tl 3.79 | 2.80 | 0.27 | yes |
| whole | whole | −188.7189 | −172.6471 | −0.032 | O–C 1.12 | C–Tl 3.96, O–Tl 4.06 | 2.80 | 0.21 | yes |

#### NH₃

| Started | Ended | Energy (eV) | E_slab (eV) | Adsorption energy (eV) | Its bonds (Å) | Closest contacts (Å) | Height (Å) | Face's largest move (Å) | Counts |
| --- | --- | --- | --- | --- | --- | --- | --- | --- | --- |
| whole | whole | −194.0676 | −172.6471 | −0.644 | N–H 1.01, N–H 1.01, N–H 1.01 | H–Br 2.71, N–Tl 2.81 | 0.48 | 0.20 | yes |
| whole | whole | −193.9944 | −172.6471 | −0.571 | N–H 1.01, N–H 1.01, N–H 1.01 | H–Br 2.70, N–Tl 2.77 | 1.02 | 0.49 | yes |
| whole | whole | −193.9601 | −172.6471 | −0.536 | N–H 1.01, N–H 1.01, N–H 1.02 | H–Br 2.49, N–Tl 2.66 | 0.73 | 1.31 | yes |
| whole | whole | −193.9440 | −172.6471 | −0.520 | N–H 1.01, N–H 1.01, N–H 1.01 | N–Tl 2.79, H–Br 2.90 | 0.31 | 0.39 | yes |
| whole | whole | −193.9067 | −172.6471 | −0.483 | N–H 1.01, N–H 1.01, N–H 1.01 | N–Tl 2.80, H–Br 3.15 | 0.47 | 0.37 | yes |
| whole | whole | −193.8276 | −172.6471 | −0.404 | N–H 1.01, N–H 1.01, N–H 1.01 | N–Tl 2.84, H–Tl 3.25 | 1.33 | 0.60 | yes |
| whole | whole | −193.8051 | −172.6471 | −0.381 | N–H 1.01, N–H 1.01, N–H 1.01 | H–Br 2.88, N–Br 3.63 | 0.44 | 0.30 | yes |
| whole | whole | −193.7826 | −172.6471 | −0.359 | N–H 1.01, N–H 1.01, N–H 1.01 | H–Br 3.03, N–Tl 3.63 | 0.67 | 0.36 | yes |
| whole | whole | −193.7279 | −172.6471 | −0.304 | N–H 1.01, N–H 1.01, N–H 1.01 | H–Br 2.92, N–Br 3.44 | 1.22 | 0.32 | yes |
| whole | whole | −193.7023 | −172.6471 | −0.278 | N–H 1.01, N–H 1.01, N–H 1.01 | H–Br 3.00, N–Br 3.73 | 2.13 | 0.19 | yes |
| whole | whole | −193.6475 | −172.6471 | −0.224 | N–H 1.01, N–H 1.01, N–H 1.01 | H–Br 3.12, N–Br 3.70 | 2.69 | 0.17 | yes |
| whole | whole | −193.6383 | −172.6471 | −0.214 | N–H 1.01, N–H 1.01, N–H 1.01 | H–Br 2.94, N–Tl 3.58 | 2.36 | 0.16 | yes |
| whole | whole | −193.6344 | −172.6471 | −0.211 | N–H 1.01, N–H 1.01, N–H 1.01 | H–Br 2.87, N–Br 3.84 | 2.25 | 0.18 | yes |
| whole | whole | −193.5753 | −172.6471 | −0.151 | N–H 1.01, N–H 1.01, N–H 1.01 | H–Br 3.08, N–Br 3.63 | 3.39 | 0.13 | yes |

For the most strongly bound try, NH₃, E = −194.0676 − (−172.6471) − (−20.7768) = −0.644 eV.

### The check in DFT

These lowest tries are run as they are in r²SCAN+rVV10+U, with a dipole correction, a 600 eV cutoff and a 2×2×1 mesh. Forces remain, since DFT relaxes nothing here and the held atoms never moved. All the spins start parallel. No other order or filling of the orbitals was tried in the slabs. U is 2.5 eV on Fe, as calculated for polymorph F1. The crystal's cell and atoms were relaxed without U, and are kept. For the clean slab VASP printed:

```
       N       E                     dE             d eps       ncg     rms          rms(c)
DAV:   1    -0.128391870964E+04   -0.12839E+04   -0.85650E+00  7155   0.187E+01    0.416E+00
DAV:   2    -0.128389473815E+04    0.23971E-01   -0.17621E+00  9120   0.106E+01    0.250E+00
DAV:   3    -0.128384825307E+04    0.46485E-01   -0.14817E-01  8670   0.222E+00    0.210E+00
DAV:   4    -0.128380187626E+04    0.46377E-01   -0.10903E-01  8355   0.275E+00    0.124E+00
DAV:   5    -0.128379589715E+04    0.59791E-02   -0.12778E-01  8625   0.134E+00    0.546E-01
DAV:   6    -0.128379557466E+04    0.32249E-03   -0.38583E-02  8445   0.941E-01    0.364E-01
DAV:   7    -0.128379315221E+04    0.24225E-02   -0.46323E-03  8385   0.285E-01    0.240E-01
DAV:   8    -0.128379134478E+04    0.18074E-02   -0.18783E-03  7920   0.275E-01    0.111E-01
DAV:   9    -0.128379139348E+04   -0.48696E-04   -0.15269E-03  7530   0.173E-01    0.501E-02
DAV:  10    -0.128379217526E+04   -0.78179E-03   -0.63998E-04  6240   0.917E-02    0.396E-02
DAV:  11    -0.128379308709E+04   -0.91182E-03   -0.23274E-04  4935   0.102E-01    0.263E-02
DAV:  12    -0.128379454117E+04   -0.14541E-02   -0.72043E-04  6015   0.993E-02    0.221E-02
DAV:  13    -0.128379539571E+04   -0.85454E-03   -0.44689E-04  6090   0.669E-02    0.156E-02
DAV:  14    -0.128379599333E+04   -0.59762E-03   -0.10242E-04  4365   0.503E-02    0.105E-02
DAV:  15    -0.128379675240E+04   -0.75907E-03   -0.17329E-04  5250   0.590E-02    0.752E-03
DAV:  16    -0.128379727306E+04   -0.52065E-03   -0.11105E-04  4605   0.495E-02    0.724E-03
DAV:  17    -0.128379773727E+04   -0.46421E-03   -0.11601E-04  4740   0.472E-02    0.488E-03
DAV:  18    -0.128379797770E+04   -0.24043E-03   -0.59895E-05  4170   0.472E-02    0.402E-03
DAV:  19    -0.128379807534E+04   -0.97645E-04   -0.32013E-05  3825   0.443E-02    0.351E-03
DAV:  20    -0.128379812439E+04   -0.49044E-04   -0.23876E-05  3840   0.432E-02    0.221E-03
DAV:  21    -0.128379814649E+04   -0.22106E-04   -0.18134E-05  3750   0.396E-02
   1 F= -.12837981E+04 E0= -.12837981E+04  d E =-.204420E-32  mag=    10.0000

  FREE ENERGIE OF THE ION-ELECTRON SYSTEM (eV)
  ---------------------------------------------------
  free  energy   TOTEN  =     -1283.79814649 eV

  energy  without entropy=    -1283.79814649  energy(sigma->0) =    -1283.79814649

 dipolmoment           0.000000      0.000000      0.588257 electrons x Angstroem
```

With NH₃:

```
       N       E                     dE             d eps       ncg     rms          rms(c)
DAV:   1    -0.130487448501E+04   -0.13049E+04   -0.90361E+00  6900   0.189E+01    0.512E+00
DAV:   2    -0.130465601363E+04    0.21847E+00   -0.18715E+00  8880   0.145E+01    0.244E+00
DAV:   3    -0.130460313041E+04    0.52883E-01   -0.26984E-01  9120   0.334E+00    0.212E+00
DAV:   4    -0.130458056545E+04    0.22565E-01   -0.92740E-02  8835   0.294E+00    0.157E+00
DAV:   5    -0.130456226598E+04    0.18299E-01   -0.77629E-02  8790   0.180E+00    0.726E-01
DAV:   6    -0.130456413751E+04   -0.18715E-02   -0.43675E-02  8715   0.117E+00    0.409E-01
DAV:   7    -0.130456295469E+04    0.11828E-02   -0.34932E-03  8085   0.281E-01    0.289E-01
DAV:   8    -0.130456148255E+04    0.14721E-02   -0.95770E-04  7275   0.169E-01    0.177E-01
DAV:   9    -0.130456026156E+04    0.12210E-02   -0.20664E-03  8520   0.209E-01    0.464E-02
DAV:  10    -0.130456059455E+04   -0.33299E-03   -0.92288E-04  6465   0.110E-01    0.432E-02
DAV:  11    -0.130456135345E+04   -0.75890E-03   -0.40844E-04  5805   0.785E-02    0.418E-02
DAV:  12    -0.130456295111E+04   -0.15977E-02   -0.50267E-04  6030   0.931E-02    0.308E-02
DAV:  13    -0.130456421181E+04   -0.12607E-02   -0.55839E-04  5880   0.680E-02    0.185E-02
DAV:  14    -0.130456498837E+04   -0.77656E-03   -0.14357E-04  4560   0.612E-02    0.115E-02
DAV:  15    -0.130456578692E+04   -0.79855E-03   -0.18417E-04  4860   0.598E-02    0.994E-03
DAV:  16    -0.130456631457E+04   -0.52764E-03   -0.11018E-04  4545   0.618E-02    0.868E-03
DAV:  17    -0.130456676639E+04   -0.45182E-03   -0.92961E-05  4335   0.542E-02    0.715E-03
DAV:  18    -0.130456717973E+04   -0.41334E-03   -0.20327E-04  5085   0.599E-02    0.427E-03
DAV:  19    -0.130456725108E+04   -0.71358E-04   -0.26350E-05  3840   0.408E-02    0.327E-03
DAV:  20    -0.130456731442E+04   -0.63339E-04   -0.21697E-05  3750   0.400E-02    0.345E-03
DAV:  21    -0.130456734171E+04   -0.27287E-04   -0.15252E-05  3825   0.383E-02
   1 F= -.13045673E+04 E0= -.13045673E+04  d E =-.551529E-71  mag=    10.0000

  FREE ENERGIE OF THE ION-ELECTRON SYSTEM (eV)
  ---------------------------------------------------
  free  energy   TOTEN  =     -1304.56734171 eV

  energy  without entropy=    -1304.56734171  energy(sigma->0) =    -1304.56734171

 dipolmoment           0.000000      0.000000      0.403656 electrons x Angstroem

 POSITION                                       TOTAL-FORCE (eV/Angst)
 -----------------------------------------------------------------------------------
      7.40616      7.73212     18.66853         0.135765      0.058450      0.036071
      6.23169      8.31770     17.69662         0.008155      0.071428     -0.056199
      5.90650      8.01541     19.26417        -0.050352      0.073843      0.113280
      6.41887      7.67763     18.46151        -0.095820     -0.264219     -0.106342
      5.27766      0.33538     12.58019         0.014551      0.074881     -0.330895
      0.65020      4.32927     13.28222         0.083344     -0.040514     -0.032464
      5.32079     12.05136     13.28374         0.090345     -0.012891     -0.032669
      2.40436     10.93261     14.77135        -0.114163     -0.024890     -0.163803
      4.78116     11.38926     15.60306        -0.017909      0.051556      0.411069
      0.11615      3.76312     15.66704        -0.032031      0.056972      0.307394
      0.13399      8.58858     10.24313        -0.022540      0.035039      0.143887
      4.78443      0.88230     10.31494        -0.030243      0.102210      0.083331
      0.50092      3.20698      7.84668        -0.049573     -0.097437      0.092585
      5.15456     10.89439      7.80016        -0.046788     -0.088875      0.097853
      8.73391      9.42123      8.00079         0.010459     -0.084620      0.164748
      4.08855      1.70021      8.04841        -0.005999     -0.100599      0.174558
      2.51819      8.02694      9.42356        -0.200620      0.091992      0.005794
      7.15105      0.34793      9.44822        -0.190059      0.048237     -0.012016
      8.59167      6.19513      9.83221         0.027039      0.244253      0.020097
      3.94092     13.84690      9.87436         0.027641      0.218260      0.005864
      0.92807     11.10114     10.86420        -0.025275     -0.250846     -0.048637
      5.53989      3.41265     10.88878        -0.005353     -0.255905     -0.062870
      2.25898      1.47214     11.23437         0.132661     -0.101986     -0.311466
      6.93810      9.18151     11.23880         0.170436     -0.056923     -0.316943
      0.68734      7.98366     12.69290        -0.038660      0.121788     -0.399068
      8.65695     13.88241     12.98035        -0.052354     -0.097596     -0.074356
      3.99950      6.18151     12.99229        -0.044917     -0.069637     -0.108182
      6.89437      3.25200     14.75814        -0.136694     -0.056858     -0.158159
      5.61745      8.95747     15.13391         0.017486     -0.125252     -0.173587
      0.85403      1.29159     15.24913        -0.009273     -0.123076     -0.143581
      3.92849     13.88913     16.15440        -0.009812      0.068653     -0.167833
      8.59286      6.33565     16.00685        -0.010853      0.048136     -0.127994
      2.49563      4.43107     16.57211         0.101548      0.011416     -0.109327
      7.13262     12.04648     16.62218         0.049216      0.060775     -0.178140
      3.82557     10.58299     17.96399        -0.030959      0.052070     -0.106304
      8.48767      3.23062     18.04358        -0.036720      0.044313     -0.075227
      6.83064      3.80514      8.04787         0.055578     -0.049564      0.059654
      2.20290     11.52521      8.02047         0.058680     -0.044379      0.057263
      1.13148      0.36417      8.34508         0.124890      0.167410      0.147716
      5.76961      8.05566      8.34820         0.124536      0.162731      0.142997
      6.92266     12.43782     10.24569        -0.042623     -0.037684      0.087628
      2.28096      4.75920     10.26287        -0.071388     -0.035949      0.109679
      8.37256      1.60093     12.23957         0.045045      0.152931      0.093354
      3.73471      9.28245     12.24616         0.030187      0.076029      0.032730
      7.18375      6.16679     12.93876         0.104476     -0.062209      0.100024
      2.59059     13.87631     12.94133         0.070354     -0.021963      0.127081
      3.72594      3.06280     13.71998        -0.127099      0.040355      0.201650
      8.46376     10.78473     13.75675        -0.130398      0.015905      0.121888
      7.00519     15.17192     15.32665         0.016221     -0.080763      0.089166
      2.39869      7.40629     15.37257         0.038302     -0.019369      0.159302
      1.43825     12.42081     17.22107         0.053083     -0.015427      0.050441
      5.99437      5.12102     17.38167         0.038477      0.069796      0.058959
 -----------------------------------------------------------------------------------
    total drift:                                0.046089      0.000903      0.074515
```

For NH₃ alone:

```
  FREE ENERGIE OF THE ION-ELECTRON SYSTEM (eV)
  ---------------------------------------------------
  free  energy   TOTEN  =       -20.19720939 eV

  energy  without entropy=      -20.19720939  energy(sigma->0) =      -20.19720939
```

So E = −1304.5673 − (−1283.7981) − (−20.1972) = −0.572 eV, against PET-MAD's −0.644. The largest force on the molecule's atoms is 0.30 eV/Å.

With H₂O:

```
       N       E                     dE             d eps       ncg     rms          rms(c)
DAV:   1    -0.129986887501E+04   -0.12999E+04   -0.90379E+00  6900   0.194E+01    0.540E+00
DAV:   2    -0.129959133914E+04    0.27754E+00   -0.19175E+00  8985   0.154E+01    0.243E+00
DAV:   3    -0.129952815938E+04    0.63180E-01   -0.34291E-01  9015   0.408E+00    0.216E+00
DAV:   4    -0.129951676280E+04    0.11397E-01   -0.68548E-02  9075   0.207E+00    0.179E+00
DAV:   5    -0.129949106649E+04    0.25696E-01   -0.54598E-02  8340   0.142E+00    0.102E+00
DAV:   6    -0.129948846641E+04    0.26001E-02   -0.55580E-02  8865   0.193E+00    0.410E-01
DAV:   7    -0.129948733869E+04    0.11277E-02   -0.96143E-03  8745   0.530E-01    0.167E-01
DAV:   8    -0.129948711858E+04    0.22011E-03   -0.17403E-03  7815   0.209E-01    0.139E-01
DAV:   9    -0.129948652676E+04    0.59181E-03   -0.25669E-03  7830   0.236E-01    0.493E-02
DAV:  10    -0.129948657112E+04   -0.44357E-04   -0.83076E-04  6810   0.101E-01    0.539E-02
DAV:  11    -0.129948692140E+04   -0.35028E-03   -0.19190E-04  4800   0.605E-02    0.460E-02
DAV:  12    -0.129948871204E+04   -0.17906E-02   -0.57312E-04  5745   0.109E-01    0.215E-02
DAV:  13    -0.129948968007E+04   -0.96804E-03   -0.77681E-04  6345   0.745E-02    0.309E-02
DAV:  14    -0.129949011641E+04   -0.43634E-03   -0.87411E-05  4140   0.581E-02    0.209E-02
DAV:  15    -0.129949115033E+04   -0.10339E-02   -0.35161E-04  5910   0.674E-02    0.123E-02
DAV:  16    -0.129949154226E+04   -0.39193E-03   -0.75168E-05  4185   0.515E-02    0.110E-02
DAV:  17    -0.129949194179E+04   -0.39953E-03   -0.70327E-05  4035   0.518E-02    0.661E-03
DAV:  18    -0.129949238447E+04   -0.44268E-03   -0.13393E-04  4710   0.527E-02    0.533E-03
DAV:  19    -0.129949270355E+04   -0.31908E-03   -0.85624E-05  4185   0.528E-02    0.482E-03
DAV:  20    -0.129949286758E+04   -0.16403E-03   -0.50753E-05  4005   0.485E-02    0.344E-03
DAV:  21    -0.129949296159E+04   -0.94009E-04   -0.37463E-05  3795   0.460E-02    0.222E-03
DAV:  22    -0.129949298742E+04   -0.25833E-04   -0.23470E-05  3825   0.451E-02
   1 F= -.12994930E+04 E0= -.12994930E+04  d E =-.182861E-14  mag=    10.0000

  FREE ENERGIE OF THE ION-ELECTRON SYSTEM (eV)
  ---------------------------------------------------
  free  energy   TOTEN  =     -1299.49298742 eV

  energy  without entropy=    -1299.49298742  energy(sigma->0) =    -1299.49298742

 dipolmoment           0.000000      0.000000      0.555757 electrons x Angstroem

 POSITION                                       TOTAL-FORCE (eV/Angst)
 -----------------------------------------------------------------------------------
      8.99827      8.61820     16.63764        -0.059262     -0.016222      0.021626
      8.09128      9.85649     16.78865        -0.029740     -0.017026      0.028229
      9.01631      9.58431     16.70538         0.123160      0.060151     -0.090311
      5.27766      0.33538     12.58019         0.009021      0.093849     -0.336827
      0.65020      4.32927     13.28222         0.080164     -0.019531     -0.024630
      5.32079     12.05136     13.28374         0.080345      0.001748      0.000155
      2.40494     10.85376     14.68531        -0.135111     -0.065553     -0.170657
      4.70232     11.36598     15.59398        -0.006485      0.011090      0.351752
      0.23897      3.71077     15.64722        -0.073237      0.049226      0.377159
      0.13399      8.58858     10.24313        -0.017691      0.064773      0.197496
      4.78443      0.88230     10.31494        -0.045516      0.076499      0.039601
      0.50092      3.20698      7.84668        -0.047925     -0.095597      0.093880
      5.15456     10.89439      7.80016        -0.046562     -0.090508      0.096064
      8.73391      9.42123      8.00079         0.010516     -0.087044      0.157786
      4.08855      1.70021      8.04841        -0.001265     -0.098425      0.179132
      2.51819      8.02694      9.42356        -0.202108      0.077537     -0.006914
      7.15105      0.34793      9.44822        -0.183417      0.061396      0.002928
      8.59167      6.19513      9.83221         0.009869      0.210385      0.028957
      3.94092     13.84690      9.87436         0.043531      0.244794     -0.004001
      0.92807     11.10114     10.86420        -0.018698     -0.253787     -0.071506
      5.53989      3.41265     10.88878         0.004016     -0.248057     -0.042636
      2.25898      1.47214     11.23437         0.121152     -0.087221     -0.314067
      6.93810      9.18151     11.23880         0.179581     -0.084852     -0.341999
      0.68734      7.98366     12.69290        -0.018747      0.098018     -0.307783
      8.65695     13.88241     12.98035        -0.068955     -0.023535     -0.095320
      3.99950      6.18151     12.99229        -0.042384     -0.062814     -0.074753
      6.89900      3.26688     14.86341        -0.075704     -0.049508     -0.157101
      5.69922      8.95086     15.11577         0.007979     -0.092875     -0.151318
      0.91179      1.27630     15.16610         0.007020     -0.137384     -0.129305
      3.77402     13.78265     16.16587        -0.036965      0.093358     -0.177988
      8.66884      6.27003     16.10242        -0.016673      0.054329     -0.125558
      2.60243      4.38724     16.57967         0.058067      0.038945     -0.150930
      6.97883     12.12792     16.69727         0.099512      0.071305     -0.141002
      3.80158     10.36671     17.88883        -0.053959      0.021041     -0.105196
      8.64318      3.07269     18.04142        -0.068452      0.074244     -0.085649
      6.83064      3.80514      8.04787         0.060835     -0.045150      0.053193
      2.20290     11.52521      8.02047         0.054104     -0.049079      0.062456
      1.13148      0.36417      8.34508         0.127461      0.159518      0.144637
      5.76961      8.05566      8.34820         0.124822      0.169882      0.148219
      6.92266     12.43782     10.24569        -0.037321     -0.055099      0.103160
      2.28096      4.75920     10.26287        -0.066225     -0.021470      0.091297
      8.37256      1.60093     12.23957         0.032985      0.084222      0.101273
      3.73471      9.28245     12.24616         0.051342      0.079649     -0.017163
      7.18375      6.16679     12.93876         0.094740     -0.009850      0.099870
      2.59059     13.87631     12.94133         0.052033     -0.056475      0.179352
      3.72594      3.06280     13.71998        -0.076072      0.025167      0.153310
      8.46376     10.78473     13.75675        -0.100532     -0.064676      0.178352
      6.87427     15.05447     15.28639         0.000829     -0.069654      0.089897
      2.58444      7.48483     15.47730         0.014723      0.002683      0.071498
      1.22469     11.89655     17.30113         0.025642     -0.004165      0.029565
      6.22309      4.84934     17.44817         0.055559     -0.018251      0.041771
 -----------------------------------------------------------------------------------
    total drift:                                0.003080      0.024950      0.061100
```

For H₂O alone:

```
  FREE ENERGIE OF THE ION-ELECTRON SYSTEM (eV)
  ---------------------------------------------------
  free  energy   TOTEN  =       -15.06444121 eV

  energy  without entropy=      -15.06444121  energy(sigma->0) =      -15.06444121
```

So E = −1299.4930 − (−1283.7981) − (−15.0644) = −0.630 eV, against PET-MAD's −0.615. The largest force on the molecule's atoms is 0.16 eV/Å.

With CO₂:

```
       N       E                     dE             d eps       ncg     rms          rms(c)
DAV:   1    -0.130969149531E+04   -0.13097E+04   -0.90814E+00  7335   0.185E+01    0.521E+00
DAV:   2    -0.130943921247E+04    0.25228E+00   -0.17729E+00  9435   0.138E+01    0.245E+00
DAV:   3    -0.130938305246E+04    0.56160E-01   -0.27361E-01  9360   0.337E+00    0.212E+00
DAV:   4    -0.130936636752E+04    0.16685E-01   -0.78647E-02  9525   0.249E+00    0.165E+00
DAV:   5    -0.130934738695E+04    0.18981E-01   -0.56800E-02  8955   0.147E+00    0.785E-01
DAV:   6    -0.130934824352E+04   -0.85656E-03   -0.38410E-02  9315   0.112E+00    0.382E-01
DAV:   7    -0.130934740052E+04    0.84299E-03   -0.33889E-03  8430   0.302E-01    0.249E-01
DAV:   8    -0.130934642942E+04    0.97111E-03   -0.85439E-04  8040   0.192E-01    0.161E-01
DAV:   9    -0.130934538488E+04    0.10445E-02   -0.15143E-03  8205   0.171E-01    0.435E-02
DAV:  10    -0.130934577235E+04   -0.38747E-03   -0.90142E-04  7215   0.107E-01    0.424E-02
DAV:  11    -0.130934639795E+04   -0.62560E-03   -0.33456E-04  5850   0.641E-02    0.384E-02
DAV:  12    -0.130934765428E+04   -0.12563E-02   -0.30607E-04  5670   0.808E-02    0.264E-02
DAV:  13    -0.130934896104E+04   -0.13068E-02   -0.51818E-04  6465   0.672E-02    0.152E-02
DAV:  14    -0.130934954482E+04   -0.58377E-03   -0.14057E-04  5100   0.510E-02    0.116E-02
DAV:  15    -0.130935007993E+04   -0.53512E-03   -0.98097E-05  4500   0.498E-02    0.959E-03
DAV:  16    -0.130935066499E+04   -0.58506E-03   -0.17153E-04  5400   0.513E-02    0.697E-03
DAV:  17    -0.130935093309E+04   -0.26810E-03   -0.31435E-05  3900   0.443E-02    0.649E-03
DAV:  18    -0.130935133821E+04   -0.40512E-03   -0.15870E-04  5265   0.474E-02    0.369E-03
DAV:  19    -0.130935144250E+04   -0.10429E-03   -0.26621E-05  3960   0.421E-02    0.316E-03
DAV:  20    -0.130935151148E+04   -0.68978E-04   -0.25545E-05  3915   0.351E-02    0.268E-03
DAV:  21    -0.130935154530E+04   -0.33821E-04   -0.17742E-05  3900   0.387E-02
   1 F= -.13093515E+04 E0= -.13093515E+04  d E =-.858286E-21  mag=    10.0000

  FREE ENERGIE OF THE ION-ELECTRON SYSTEM (eV)
  ---------------------------------------------------
  free  energy   TOTEN  =     -1309.35154530 eV

  energy  without entropy=    -1309.35154530  energy(sigma->0) =    -1309.35154530

 dipolmoment           0.000000      0.000000      0.524796 electrons x Angstroem

 POSITION                                       TOTAL-FORCE (eV/Angst)
 -----------------------------------------------------------------------------------
      8.10082      8.69183     18.32256        -0.049411      0.028422     -0.028554
      7.23630      8.04745     18.74524        -0.234596     -0.187189      0.079455
      8.96912      9.34421     17.91812         0.284123      0.175224     -0.141850
      5.27766      0.33538     12.58019         0.021927      0.090773     -0.333734
      0.65020      4.32927     13.28222         0.082898     -0.058837     -0.048302
      5.32079     12.05136     13.28374         0.079939     -0.007476     -0.053384
      2.41714     10.90618     14.77692        -0.120892     -0.051432     -0.154971
      4.78614     11.39136     15.61252        -0.021853     -0.001423      0.332646
      0.17508      3.77045     15.65867        -0.021512      0.048514      0.298445
      0.13399      8.58858     10.24313        -0.015879      0.044241      0.196237
      4.78443      0.88230     10.31494        -0.030605      0.084623      0.079134
      0.50092      3.20698      7.84668        -0.048128     -0.098143      0.092664
      5.15456     10.89439      7.80016        -0.046813     -0.088687      0.096018
      8.73391      9.42123      8.00079         0.011736     -0.084793      0.159013
      4.08855      1.70021      8.04841        -0.003475     -0.100005      0.177420
      2.51819      8.02694      9.42356        -0.194766      0.086229     -0.000722
      7.15105      0.34793      9.44822        -0.179077      0.060151      0.000602
      8.59167      6.19513      9.83221         0.020564      0.225422      0.019540
      3.94092     13.84690      9.87436         0.034557      0.233525      0.002612
      0.92807     11.10114     10.86420        -0.019862     -0.246001     -0.057420
      5.53989      3.41265     10.88878         0.000596     -0.253646     -0.049577
      2.25898      1.47214     11.23437         0.109799     -0.095788     -0.305435
      6.93810      9.18151     11.23880         0.172359     -0.061943     -0.328014
      0.68734      7.98366     12.69290         0.003306      0.108407     -0.354190
      8.65695     13.88241     12.98035        -0.063974     -0.051651     -0.079981
      3.99950      6.18151     12.99229        -0.059187     -0.052111     -0.061475
      6.87382      3.32779     14.83240        -0.118287     -0.076981     -0.109145
      5.68380      8.96413     15.13808        -0.018979     -0.096207     -0.109238
      0.83388      1.29605     15.23777        -0.003402     -0.118048     -0.130413
      3.88973     13.87773     16.14480        -0.025253      0.065237     -0.159521
      8.68443      6.34930     15.99164        -0.008628      0.071740     -0.091870
      2.55615      4.39055     16.57672         0.088680      0.071464     -0.134900
      7.12325     12.11864     16.58831         0.114250      0.048611     -0.112334
      3.88281     10.56333     17.95997        -0.050994      0.037271     -0.088700
      8.53631      3.25430     18.05667        -0.072480      0.061781     -0.070761
      6.83064      3.80514      8.04787         0.059189     -0.044367      0.054851
      2.20290     11.52521      8.02047         0.055977     -0.047384      0.058670
      1.13148      0.36417      8.34508         0.126810      0.162041      0.142839
      5.76961      8.05566      8.34820         0.125875      0.165530      0.145259
      6.92266     12.43782     10.24569        -0.040049     -0.048743      0.098126
      2.28096      4.75920     10.26287        -0.066546     -0.021011      0.100578
      8.37256      1.60093     12.23957         0.023734      0.108488      0.108580
      3.73471      9.28245     12.24616         0.038435      0.078883      0.043424
      7.18375      6.16679     12.93876         0.092629     -0.013184      0.069565
      2.59059     13.87631     12.94133         0.072652     -0.049353      0.145895
      3.72594      3.06280     13.71998        -0.103059      0.040874      0.171958
      8.46376     10.78473     13.75675        -0.123602     -0.006874      0.143183
      6.96966     15.13892     15.33833         0.006639     -0.080462      0.051351
      2.51818      7.47465     15.46957         0.019215     -0.014895      0.079242
      1.43802     12.29275     17.29935         0.037502     -0.035827      0.038888
      6.18298      5.12058     17.37389         0.057919     -0.004993      0.018297
 -----------------------------------------------------------------------------------
    total drift:                               -0.007303      0.009630      0.073145
```

For CO₂ alone:

```
  FREE ENERGIE OF THE ION-ELECTRON SYSTEM (eV)
  ---------------------------------------------------
  free  energy   TOTEN  =       -25.19075556 eV

  energy  without entropy=      -25.19075556  energy(sigma->0) =      -25.19075556
```

So E = −1309.3515 − (−1283.7981) − (−25.1908) = −0.363 eV, against PET-MAD's −0.346. The largest force on the molecule's atoms is 0.36 eV/Å.

### Result

| Molecule | PET-MAD (eV) | DFT at that geometry, where checked (eV) | Closest contacts (Å) |
| --- | --- | --- | --- |
| NH₃ | −0.64 | −0.57 | H–Br 2.71, N–Tl 2.81 |
| H₂O | −0.61 | −0.63 | H–Br 2.43, O–Tl 2.82 |
| CO₂ | −0.35 | −0.36 | C–Br 3.36, O–Tl 3.40 |
| CO | −0.21 |  | C–Tl 3.46, O–Br 3.81 |
| H₂O, split | 1.56 or lower |  | H–Br 1.47, O–Tl 2.32 |

DFT differs from PET-MAD by +0.07, −0.02 and −0.02 eV. The largest in size, 0.07 eV, is taken as PET-MAD's error bar for the molecules that were checked.

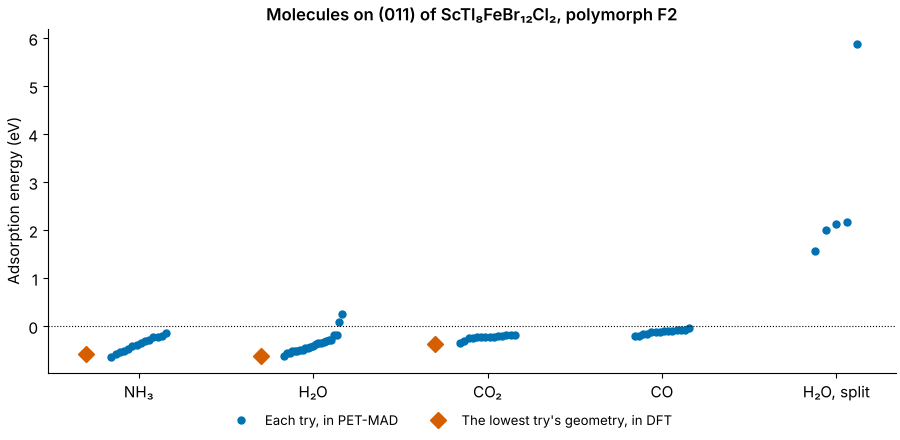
The adsorption energy at the end of each try that counts. Below zero the molecule is bound.

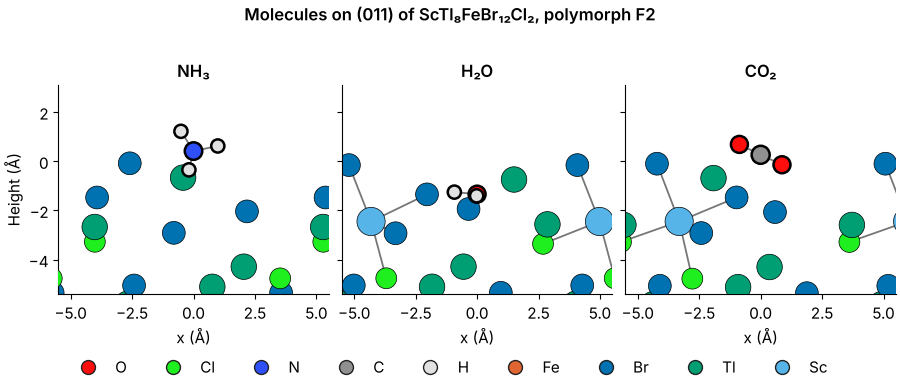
The geometries of the most strongly bound molecules in PET-MAD, seen along y, with a slice of the slab 7.2 Å deep. The molecule's atoms have heavy outlines and are drawn in front, and heights are from the face's outermost atom, which can lie outside the slice.

### Limits

These are static energies at 0 K for one molecule in each cell, with no zero-point energy or entropy. No barrier to splitting was calculated, and a search from random starts can miss the lowest site. Molecules with a spin, such as O₂, were left out, as PET-MAD has none. CO₂ was only started straight, and its lowest try stayed nearly so. Bent and bonded to the face, it might bind far more strongly. The lowest try of H₂O, split hadn't finished relaxing, so its energy is an upper bound in PET-MAD. Under H₂O, split, an atom of the face moves 1.6 Å. Spin–orbit coupling is left out, though it is strong in Tl.

The magnetic study finds opposed spins lower than parallel ones in the ordering of this polymorph that it tried.
